# Simulated properties of K4TlSb6AuO18, polymorph F1 (part 5 of 6)

The nominal charges in K4TlSb6AuO18 are K +1, Tl +1, Sb +5, Au +1 and O -2. A structure search gave the polymorphs and their orderings their names. “The learned potential” is the interatomic potential of that search. PET-MAD and PET-OMat are open learned potentials, and are named wherever they're used. Our DFT code, like VASP, is a plane-wave DFT code. These logs supplement a report on the compound, whose other calculations supply the inputs that aren't derived here.

## NMR shieldings of K4TlSb6AuO18, polymorph F1

A magnetic field drives currents in the electrons, whose own field at a nucleus is −σB. The shielding tensor σ has principal values σ₁₁ ≤ σ₂₂ ≤ σ₃₃. Their mean is the isotropic shielding, which places a line under fast spinning. The span σ₃₃ − σ₁₁ and the skew, 3(mean − σ₂₂)/span, give the shape of a powder's line at rest. A spectrum shows shifts and not shieldings, δ = σ(reference) − σ, so each reference here is calculated too.

VASP finds the currents by linear response with gauge-including projectors (GIPAW), at a cutoff of 600 eV and with scalar relativity. It has that response neither for hybrids nor with the kinetic-energy density, so the functional is r²SCAN-L, the form of r²SCAN that takes the density's Laplacian in its place, on the structures as r²SCAN+rVV10 relaxed them. Its gaps are too narrow, which tends to stretch the differences between sites. The k-meshes are moved off Γ, which makes them converge faster, and each crystal is run on two. Their difference is the error bar, which leaves out the functional's error, vibrations and spin–orbit coupling. That last omission matters at and beside Sb, Au, Tl.

VASP lists each atom's tensor without and with the field of the sample's own magnetisation. The first is used here, and that field is added for a sphere from the valence electrons' susceptibility, since spherical cores add nothing to another nucleus's isotropic shielding. VASP has two approximations to that susceptibility, and this is the one called vGv, whereas its own second column takes pGv. The tensors are then averaged over the crystal's symmetry, of which VASP may use only a part.

Orderings of polymorph F1: F1-14, P1, 60 atoms, standing for orderings with 64% of the polymorph's weight at 300 K; F1-3, P1, 60 atoms, standing for orderings with 26% of the polymorph's weight at 300 K. Taken as metals: Au.

For reference, KSbO3, KSb5O13, TlSbO4, TlSbO3 and Au are relaxed in the same way and put through the same calculation. They made up the lowest mixture of competing phases at 0 K in the learned potential of the structure search. DFT may favour another mixture, so a sample that split could hold other phases, with other spectra.

### K4TlSb6AuO18, polymorph F1, ordering F1-14

Within 0.02 Å its space group is P1, and its cell of 60 atoms has these vectors in Å, which fix x, y and z: a₁ = (9.2862, 0.0000, 0.0000); a₂ = (4.6291, 8.0786, 0.0000); a₃ = (2.8584, -0.1033, 12.4031). Each atom's number in VASP's tables for this cell (a supercell has its own), its site and its fractional coordinates are:

```
  1 O1    0.12370 0.87016 0.83416
  2 O2    0.83814 0.20199 0.83174
  3 O3    0.79123 0.92038 0.83025
  4 O4    0.86969 0.12661 0.34699
  5 O5    0.80606 0.45829 0.34890
  6 O6    0.53871 0.39374 0.35258
  7 O7    0.04677 0.12798 0.65077
  8 O8    0.10842 0.79425 0.65477
  9 O9    0.77261 0.06328 0.64893
 10 O10   0.71559 0.53143 0.16743
 11 O11   0.99964 0.19721 0.16456
 12 O12   0.66035 0.25178 0.16966
 13 O13   0.45366 0.20260 0.83554
 14 O14   0.17350 0.53463 0.83428
 15 O15   0.12088 0.25865 0.83593
 16 O16   0.19916 0.46351 0.35244
 17 O17   0.13728 0.79437 0.33921
 18 O18   0.87088 0.73099 0.34654
 19 O19   0.37374 0.46206 0.65055
 20 O20   0.44102 0.12729 0.65103
 21 O21   0.10683 0.39463 0.65054
 22 O22   0.05072 0.86261 0.15943
 23 O23   0.33271 0.52448 0.16876
 24 O24   0.99942 0.57478 0.16675
 25 O25   0.78968 0.54186 0.82833
 26 O26   0.50498 0.86753 0.83353
 27 O27   0.46117 0.58391 0.82924
 28 O28   0.53405 0.79366 0.34698
 29 O29   0.46758 0.12490 0.35267
 30 O30   0.21007 0.05416 0.34135
 31 O31   0.70187 0.80118 0.65275
 32 O32   0.78033 0.45703 0.64824
 33 O33   0.43858 0.72873 0.64840
 34 O34   0.38736 0.19680 0.16807
 35 O35   0.67045 0.86347 0.16601
 36 O36   0.33447 0.91642 0.15819
 37 K1    0.03836 0.31899 0.46215
 38 K2    0.67423 0.33076 0.53551
 39 K3    0.00714 0.66005 0.53857
 40 K4    0.18120 0.31054 0.02892
 41 K5    0.36054 0.66490 0.46073
 42 K6    0.34739 0.99258 0.53559
 43 K7    0.66426 0.11010 0.00466
 44 K8    0.70233 0.99529 0.46249
 45 Sb1   0.43021 0.32594 0.26413
 46 Sb2   0.94493 0.00089 0.73904
 47 Sb3   0.76676 0.32670 0.25448
 48 Sb4   0.60842 0.00191 0.74494
 49 Sb5   0.76532 0.65884 0.25756
 50 Sb6   0.27822 0.32889 0.74229
 51 Sb7   0.09992 0.65389 0.25211
 52 Sb8   0.94675 0.32832 0.74705
 53 Sb9   0.09560 0.99655 0.25261
 54 Sb10  0.61497 0.65830 0.73642
 55 Sb11  0.43966 0.99145 0.25272
 56 Sb12  0.28133 0.65804 0.74551
 57 Au1   0.09037 0.86793 0.99662
 58 Au2   0.41314 0.89045 0.99503
 59 Tl1   0.56583 0.52172 0.01759
 60 Tl2   0.87105 0.67710 0.95983
```

| Site | Atoms in the cell | Neighbours (within 1.2 times either atom's nearest, as they are or scaled by covalent radii, with no atom but hydrogen between; a cation among anions lists only those) |
| --- | --- | --- |
| O1 | 1 | 1 Au at 2.02 Å; 2 Sb at 2.04–2.07 Å |
| O2 | 1 | 2 Sb at 1.99 Å; 1 K at 2.75 Å |
| O3 | 1 | 2 Sb at 2.00–2.02 Å; 1 Tl at 2.55 Å; 1 K at 2.65 Å |
| O4 | 1 | 2 Sb at 1.99–2.01 Å; 2 K at 2.56–2.87 Å |
| O5 | 1 | 2 Sb at 2.01 Å; 2 K at 2.58–2.85 Å |
| O6 | 1 | 2 Sb at 1.99–2.02 Å; 2 K at 2.56–2.77 Å |
| O7 | 1 | 2 Sb at 1.98–2.02 Å; 2 K at 2.57–2.83 Å |
| O8 | 1 | 2 Sb at 1.99–2.01 Å; 2 K at 2.61–2.87 Å |
| O9 | 1 | 2 Sb at 1.99–2.01 Å; 2 K at 2.59–2.81 Å |
| O10 | 1 | 2 Sb at 2.00–2.00 Å; 1 Tl at 2.63 Å |
| O11 | 1 | 2 Sb at 1.97–2.01 Å; 1 K at 2.65 Å |
| O12 | 1 | 2 Sb at 1.99–2.01 Å; 1 K at 2.58 Å; 1 Tl at 2.90 Å |
| O13 | 1 | 2 Sb at 1.98–2.03 Å; 2 K at 2.94–3.00 Å |
| O14 | 1 | 2 Sb at 1.99–2.02 Å; 1 Tl at 2.63 Å; 1 K at 3.06 Å |
| O15 | 1 | 2 Sb at 1.98–2.00 Å; 1 K at 2.78 Å |
| O16 | 1 | 2 Sb at 2.00–2.01 Å; 2 K at 2.58–2.81 Å |
| O17 | 1 | 2 Sb at 1.99–2.00 Å; 1 K at 2.59 Å; 1 K at 2.99 Å |
| O18 | 1 | 2 Sb at 2.00 Å; 2 K at 2.56–2.87 Å |
| O19 | 1 | 2 Sb at 1.99–2.00 Å; 2 K at 2.56–2.89 Å |
| O20 | 1 | 2 Sb at 1.99–2.00 Å; 2 K at 2.56–2.86 Å |
| O21 | 1 | 2 Sb at 2.00–2.01 Å; 2 K at 2.56–2.85 Å |
| O22 | 1 | 1 Au at 2.02 Å; 2 Sb at 2.05–2.06 Å |
| O23 | 1 | 2 Sb at 1.97–2.02 Å; 1 Tl at 2.54 Å |
| O24 | 1 | 2 Sb at 1.97–2.01 Å; 1 K at 2.72 Å; 1 Tl at 3.00 Å |
| O25 | 1 | 2 Sb at 2.00 Å; 2 Tl at 2.63–2.86 Å |
| O26 | 1 | 1 Au at 2.03 Å; 2 Sb at 2.04–2.08 Å |
| O27 | 1 | 2 Sb at 1.97–1.99 Å; 1 Tl at 2.69 Å |
| O28 | 1 | 2 Sb at 2.00 Å; 2 K at 2.58–2.84 Å |
| O29 | 1 | 2 Sb at 2.00–2.01 Å; 2 K at 2.56–2.79 Å |
| O30 | 1 | 2 Sb at 1.98–1.99 Å; 2 K at 2.60–2.91 Å |
| O31 | 1 | 2 Sb at 1.99–2.00 Å; 2 K at 2.59–2.87 Å |
| O32 | 1 | 2 Sb at 1.98–2.03 Å; 2 K at 2.56–2.83 Å |
| O33 | 1 | 2 Sb at 1.99–2.02 Å; 2 K at 2.56–2.84 Å |
| O34 | 1 | 2 Sb at 1.98–2.03 Å; 2 K at 2.65–2.73 Å |
| O35 | 1 | 2 Sb at 1.98–2.02 Å; 1 K at 2.90 Å; 1 Tl at 2.99 Å |
| O36 | 1 | 1 Au at 2.04 Å; 2 Sb at 2.07 Å |
| K1 | 1 | 6 O at 2.58–2.85 Å |
| K2 | 1 | 6 O at 2.56–2.87 Å |
| K3 | 1 | 6 O at 2.56–2.99 Å |
| K4 | 1 | 6 O at 2.65–3.06 Å |
| K5 | 1 | 6 O at 2.56–2.89 Å |
| K6 | 1 | 6 O at 2.56–2.91 Å |
| K7 | 1 | 6 O at 2.58–3.00 Å |
| K8 | 1 | 6 O at 2.56–2.87 Å |
| Sb1 | 1 | 6 O at 1.99–2.03 Å |
| Sb2 | 1 | 6 O at 1.98–2.07 Å |
| Sb3 | 1 | 6 O at 1.99–2.02 Å |
| Sb4 | 1 | 6 O at 1.98–2.04 Å |
| Sb5 | 1 | 6 O at 2.00–2.02 Å |
| Sb6 | 1 | 6 O at 2.00–2.03 Å |
| Sb7 | 1 | 6 O at 1.97–2.06 Å |
| Sb8 | 1 | 6 O at 1.98–2.03 Å |
| Sb9 | 1 | 6 O at 1.97–2.07 Å |
| Sb10 | 1 | 6 O at 1.98–2.08 Å |
| Sb11 | 1 | 6 O at 1.98–2.07 Å |
| Sb12 | 1 | 6 O at 1.97–2.04 Å |
| Au1 | 1 | 2 O at 2.02 Å |
| Au2 | 1 | 2 O at 2.03–2.04 Å |
| Tl1 | 1 | 5 O at 2.54–2.90 Å |
| Tl2 | 1 | 3 O at 2.55–2.63 Å; 2 O at 2.99–3.00 Å |

The main mesh makes the crystal repeat after at least 12.7 Å, with 4 k-points. On it r²SCAN-L's least direct gap is 2.56 eV. VASP's susceptibility, in 10⁻⁶ cm³ per mole of cells, and its tensors, in ppm, are:

```
Approximate magnetic susceptibility, vGv (10^-6 cm^3/mole)
     1       -564.343005         -3.188616          0.247456
     2         -2.503270       -557.978068         -0.950064
     3          0.936102         -0.002076       -562.856558

CSA tensor (J. Mason, Solid State Nucl. Magn. Reson. 2, 285 (1993))
  for chemical shielding  (including the isotropic core contribution)
  BDIR labels direction of applied magnetic field (i.e. B0)
  For BDIR==1, B0 along x-axis, etc.
  Induced field listed along cartesian directions for each BDIR
 ------------------------------------------------------------------------------------------
                 EXCLUDING G=0 CONTRIBUTION              INCLUDING G=0 CONTRIBUTION
 ------------------------------------------------------------------------------------------
  ion  BDIR            X           Y           Z                X           Y           Z
          (   iso_shield        span        skew ) (   iso_shield        span        skew )
 ------------------------------------------------------------------------------------------
    1     1      82.2433    -85.3262     75.3379          92.4300    -85.2669     75.3223
          2     -89.4935    191.3396     40.1510         -89.4530    201.4017     40.1660
          3      41.0626     28.9728     44.5431          41.0441     28.9852     54.6919
          (     106.0420    268.5790     -0.0108 ) (     116.1745    268.4442     -0.0112 )
    2     1     -43.7679     79.1603   -106.6147         -33.5812     79.2196   -106.6303
          2      76.7201     52.6869     58.5859          76.7606     62.7490     58.6008
          3    -104.6419     54.5236     29.2005        -104.6604     54.5359     39.3493
          (      12.7065    266.7226     -0.9343 ) (      22.8390    266.7899     -0.9339 )
    3     1      50.9220      2.1086     -3.1479          61.1087      2.1679     -3.1636
          2      -1.3370    -58.4809   -104.2068          -1.2965    -48.4188   -104.1918
          3      -8.0991   -115.8814     26.2320          -8.1175   -115.8691     36.3808
          (       6.2244    236.3323     -0.5621 ) (      16.3569    236.3458     -0.5627 )
    4     1     -39.8870    -62.9763    -93.0860         -29.7004    -62.9171    -93.1016
          2     -70.3421     64.4556    -59.4918         -70.3017     74.5177    -59.4768
          3     -97.9412    -56.4803     55.6294         -97.9597    -56.4680     65.7782
          (      26.7327    259.8758     -0.7764 ) (      36.8652    259.8366     -0.7759 )
    5     1     -52.6789     60.5043     98.4127         -42.4922     60.5636     98.3971
          2      61.7566     17.2311    -61.5101          61.7971     27.2932    -61.4951
          3     100.0624    -64.2088     43.4256         100.0440    -64.1965     53.5744
          (       2.6593    269.4035     -0.5546 ) (      12.7918    269.3798     -0.5547 )
    6     1      77.9859      2.2803      2.7858          88.1725      2.3396      2.7702
          2      -0.7180    -88.4472    106.2732          -0.6776    -78.3851    106.2882
          3       1.1168    105.0486     55.2188           1.0983    105.0610     65.3676
          (      14.9191    255.6639     -0.7385 ) (      25.0517    255.7363     -0.7389 )
    7     1     -31.5396     61.3603   -106.9101         -21.3529     61.4196   -106.9257
          2      66.5879     50.5515     54.8037          66.6284     60.6136     54.8186
          3    -106.8765     54.5379     47.6836        -106.8950     54.5502     57.8324
          (      22.2318    266.0276     -0.7115 ) (      32.3644    266.0850     -0.7113 )
    8     1      -2.3331    -54.2846     54.0346           7.8535    -54.2254     54.0190
          2     -51.3267     61.9524     36.1004         -51.2862     72.0145     36.1154
          3      56.8188     38.3017     64.9892          56.8003     38.3141     75.1380
          (      41.5362    167.0507     -0.8584 ) (      51.6687    166.9932     -0.8575 )
    9     1      78.0323     -3.1973      5.0719          88.2189     -3.1381      5.0563
          2      -5.7644    -64.8539   -103.5094          -5.7240    -54.7917   -103.4945
          3       4.0377   -113.2756     57.6391           4.0193   -113.2632     67.7879
          (      23.6058    249.8875     -0.6430 ) (      33.7383    249.8961     -0.6438 )
   10     1     -59.0889     74.5827    102.5130         -48.9023     74.6420    102.4974
          2      70.1126     -0.2160    -50.8655          70.1531      9.8461    -50.8505
          3     114.1407    -46.7435     30.9756         114.1222    -46.7312     41.1244
          (      -9.4431    278.2155     -0.5694 ) (       0.6894    278.2217     -0.5692 )
   11     1     -37.7714    -78.0113    -95.1928         -27.5847    -77.9520    -95.2084
          2     -69.4971     61.6783    -57.3778         -69.4567     71.7405    -57.3629
          3     -96.5152    -54.3784     36.9590         -96.5337    -54.3660     47.1078
          (      20.2887    251.6017     -0.9343 ) (      30.4212    251.5340     -0.9343 )
   12     1      25.8751      4.5347     -0.6055          36.0618      4.5939     -0.6211
          2      -0.4820   -101.4755     74.7828          -0.4416    -91.4134     74.7977
          3       6.6470     77.8881     26.3481           6.6286     77.9005     36.4969
          (     -16.4174    199.4724     -0.6308 ) (      -6.2849    199.5508     -0.6313 )
   13     1     -28.7789    -92.2096     99.3688         -18.5922    -92.1503     99.3532
          2     -87.1631     62.2434     50.0181         -87.1226     72.3056     50.0331
          3      89.1579     45.9351     34.0717          89.1395     45.9474     44.2205
          (      22.5121    265.3581     -0.8046 ) (      32.6446    265.2245     -0.8052 )
   14     1     -37.9447     60.9107   -102.0131         -27.7580     60.9700   -102.0288
          2      64.6869     29.6071     48.8448          64.7273     39.6692     48.8597
          3    -110.5334     60.7808     32.2032        -110.5519     60.7932     42.3520
          (       7.9552    262.8392     -0.6659 ) (      18.0877    262.9032     -0.6657 )
   15     1      86.5257     -3.5843     -0.0465          96.7123     -3.5250     -0.0621
          2      -2.3374    -88.5564    -95.5218          -2.2969    -78.4943    -95.5068
          3       2.0227   -102.8183     32.3015           2.0043   -102.8060     42.4502
          (      10.0902    233.9750     -0.9586 ) (      20.2228    233.9828     -0.9594 )
   16     1     -34.9240    -78.7380    -87.3748         -24.7373    -78.6787    -87.3904
          2     -75.9547     22.5221    -56.4727         -75.9142     32.5842    -56.4578
          3     -93.5099    -52.2550     58.6914         -93.5284    -52.2427     68.8402
          (      15.4298    258.1016     -0.6964 ) (      25.5624    258.0948     -0.6954 )
   17     1       0.8992     57.3084     62.0870          11.0858     57.3677     62.0714
          2      49.3282     69.9083    -26.0058          49.3687     79.9704    -25.9909
          3      68.8068    -40.9519     61.1932          68.7883    -40.9396     71.3420
          (      44.0002    172.6076     -0.9437 ) (      54.1327    172.6168     -0.9431 )
   18     1      77.5416     -4.9749      5.6012          87.7282     -4.9156      5.5855
          2       9.4217    -58.6269    128.1676           9.4621    -48.5647    128.1826
          3       8.1572    117.8191     44.4637           8.1387    117.8314     54.6125
          (      21.1261    267.7076     -0.6215 ) (      31.2587    267.7701     -0.6219 )
   19     1     -41.4142     63.3329    -91.4093         -31.2275     63.3921    -91.4249
          2      61.7929     27.5195     52.6567          61.8333     37.5816     52.6716
          3    -102.7386     44.5428     54.8023        -102.7571     44.5552     64.9511
          (      13.6359    255.1687     -0.5887 ) (      23.7684    255.2315     -0.5885 )
   20     1     -32.4540    -72.9471     87.0503         -22.2674    -72.8878     87.0347
          2     -75.1567     52.1542     56.7432         -75.1162     62.2163     56.7581
          3      94.9659     56.2142     55.5639          94.9474     56.2265     65.7127
          (      25.0880    251.3937     -0.8316 ) (      35.2205    251.3538     -0.8308 )
   21     1      78.9846     -3.1187     -7.3442          89.1712     -3.0594     -7.3598
          2      -0.2918    -96.7912    -95.5073          -0.2513    -86.7291    -95.4924
          3      -1.5632   -102.6993     48.6857          -1.5816   -102.6869     58.8345
          (      10.2930    246.4240     -0.8308 ) (      20.4255    246.4656     -0.8311 )
   22     1      87.1231     95.4175     96.8219          97.3097     95.4767     96.8063
          2      94.1030    208.8707    -40.0425          94.1435    218.9328    -40.0275
          3      62.0246    -38.4948     57.9832          62.0061    -38.4824     68.1320
          (     117.9923    303.2918     -0.1768 ) (     128.1248    303.2735     -0.1766 )
   23     1     -40.0106    -82.9189   -100.7708         -29.8240    -82.8596   -100.7864
          2     -79.3984      4.5065    -51.9870         -79.3579     14.5686    -51.9721
          3    -108.0242    -48.2272     40.8114        -108.0426    -48.2148     50.9602
          (       1.7691    277.7403     -0.6046 ) (      11.9016    277.7378     -0.6037 )
   24     1      64.2155    -10.9745      3.3069          74.4022    -10.9152      3.2913
          2      -8.3119    -84.7068    120.0169          -8.2715    -74.6447    120.0318
          3      10.6636    108.8486     31.4538          10.6452    108.8610     41.6026
          (       3.6542    257.3204     -0.7133 ) (      13.7867    257.3788     -0.7137 )
   25     1     -61.9882    -50.4986    101.7251         -51.8015    -50.4393    101.7095
          2     -60.9403    -22.6731     42.7264         -60.8998    -12.6110     42.7413
          3     100.4013     43.2204     18.3897         100.3829     43.2327     28.5385
          (     -22.0905    252.3627     -0.4023 ) (     -11.9580    252.3192     -0.4014 )
   26     1      49.6955     93.4603    -62.1617          59.8821     93.5196    -62.1773
          2      88.9138    170.2191     32.3213          88.9543    180.2812     32.3363
          3     -46.2812     18.2570     51.0466         -46.2997     18.2694     61.1954
          (      90.3204    258.3241     -0.0034 ) (     100.4529    258.3486     -0.0037 )
   27     1      65.1222    -12.0613      4.6807          75.3088    -12.0021      4.6651
          2      -9.0470   -114.8973   -126.7280          -9.0065   -104.8351   -126.7131
          3      15.5343   -114.7896     29.1529          15.5158   -114.7772     39.3017
          (      -6.8740    286.4780     -0.7003 ) (       3.2585    286.4801     -0.7010 )
   28     1     -47.2747    -81.9173   -101.4466         -37.0881    -81.8580   -101.4622
          2     -73.1206     38.1499    -52.4921         -73.0802     48.2120    -52.4771
          3     -97.6974    -48.8101     42.2923         -97.7159    -48.7977     52.4411
          (      11.0558    262.5605     -0.8145 ) (      21.1883    262.5561     -0.8135 )
   29     1     -46.3742     56.9584     82.2666         -36.1876     57.0177     82.2510
          2      60.9340     62.6983    -46.3358          60.9744     72.7604    -46.3209
          3      89.7008    -58.5398     62.1402          89.6823    -58.5275     72.2890
          (      26.1548    245.3543     -0.7078 ) (      36.2873    245.3051     -0.7082 )
   30     1      77.4740     -4.4262      1.1369          87.6606     -4.3670      1.1213
          2     -11.4124    -13.6090     61.6765         -11.3719     -3.5469     61.6914
          3      -0.8180     86.9130     69.2781          -0.8365     86.9253     79.4269
          (      44.3810    170.9196     -0.5797 ) (      54.5135    170.9781     -0.5804 )
   31     1     -17.4664     55.1028    -60.2249          -7.2797     55.1621    -60.2405
          2      48.6354     56.4386     22.7255          48.6759     66.5007     22.7405
          3     -66.8947     24.7961     63.2174         -66.9131     24.8084     73.3662
          (      34.0632    175.7125     -0.7834 ) (      44.1957    175.7781     -0.7827 )
   32     1     -54.6790    -63.5324    103.5683         -44.4923    -63.4731    103.5527
          2     -63.6776     19.3314     56.3198         -63.6371     29.3935     56.3348
          3     106.4041     50.9383     48.1863         106.3856     50.9506     58.3351
          (       4.2796    274.1522     -0.5607 ) (      14.4121    274.1107     -0.5599 )
   33     1      75.2924     -2.4815     -6.9909          85.4790     -2.4222     -7.0066
          2     -13.3503    -73.9081   -128.8587         -13.3099    -63.8460   -128.8438
          3       2.8861   -126.2257     44.7347           2.8676   -126.2133     54.8835
          (      15.3730    281.7137     -0.6395 ) (      25.5055    281.7192     -0.6401 )
   34     1     -40.3295     66.1128     82.8167         -30.1428     66.1720     82.8011
          2      61.8235     61.0183    -46.7727          61.8639     71.0804    -46.7578
          3      87.0943    -47.4664     41.9861          87.0759    -47.4541     52.1349
          (      20.8916    227.3219     -0.9031 ) (      31.0242    227.2626     -0.9038 )
   35     1     -64.5182    -74.2194    -96.8351         -54.3315    -74.1601    -96.8507
          2     -74.0592     46.5629    -54.0214         -74.0187     56.6250    -54.0064
          3    -100.0221    -54.2006     33.7958        -100.0406    -54.1883     43.9446
          (       5.2802    263.1626     -0.8824 ) (      15.4127    263.1302     -0.8818 )
   36     1     240.4975     -9.5587      1.4887         250.6842     -9.4994      1.4730
          2      -2.8673     28.0164     88.3819          -2.8268     38.0785     88.3968
          3      23.1923     72.2091     58.7111          23.1739     72.2215     68.8599
          (     109.0750    280.2934     -0.1688 ) (     119.2075    280.3885     -0.1687 )
   37     1    1155.2384     -5.8245     -0.4350        1165.4251     -5.7652     -0.4506
          2      -6.1997   1147.6770     -1.3697          -6.1592   1157.7391     -1.3548
          3       0.7048      0.9354   1175.0442           0.6863      0.9477   1185.1930
          (    1159.3199     30.6926      0.0746 ) (    1169.4524     30.7078      0.0761 )
   38     1    1146.9506      4.9024      3.6391        1157.1373      4.9616      3.6235
          2       4.3416   1142.2181     -4.0339           4.3820   1152.2802     -4.0190
          3       5.7788     -2.2310   1169.8615           5.7603     -2.2187   1180.0103
          (    1153.0101     32.4246      0.3221 ) (    1163.1426     32.5015      0.3156 )
   39     1    1169.9985    -11.9673     -2.7678        1180.1851    -11.9081     -2.7834
          2      -9.5061   1181.7876      6.1401          -9.4656   1191.8497      6.1550
          3      -0.8746      3.2714   1180.6908          -0.8930      3.2837   1190.8396
          (    1177.4923     27.0363     -0.0826 ) (    1187.6248     26.9245     -0.0808 )
   40     1    1172.9877     -9.2197      5.8985        1183.1743     -9.1605      5.8828
          2     -10.5007   1187.5121     -2.2970         -10.4603   1197.5742     -2.2821
          3       6.2037     -1.4053   1196.6789           6.1852     -1.3929   1206.8277
          (    1185.7262     32.6424     -0.3913 ) (    1195.8588     32.5458     -0.3882 )
   41     1    1164.1492      9.4697      0.8645        1174.3358      9.5289      0.8489
          2       6.2262   1174.0169      1.4842           6.2666   1184.0790      1.4991
          3      -1.6209     -0.1798   1177.4870          -1.6394     -0.1674   1187.6358
          (    1171.8844     18.7149     -0.8776 ) (    1182.0169     18.7382     -0.8790 )
   42     1    1140.8546     -2.2886     -3.7089        1151.0412     -2.2293     -3.7245
          2      -2.2048   1158.2466     -2.1100          -2.1644   1168.3087     -2.0951
          3       1.7733      0.7997   1173.2691           1.7548      0.8120   1183.4179
          (    1157.4568     32.7854     -0.0967 ) (    1167.5893     32.7380     -0.0895 )
   43     1    1144.6976      1.9853     -6.3899        1154.8843      2.0446     -6.4056
          2       3.6641   1157.1764     26.4095           3.7045   1167.2385     26.4244
          3      -7.0119     29.7212   1184.9827          -7.0303     29.7335   1195.1315
          (    1162.2856     66.9886      0.6205 ) (    1172.4181     67.0603      0.6169 )
   44     1    1148.5933     -0.2811      6.9833        1158.7799     -0.2218      6.9677
          2      -2.6969   1157.0562      5.1398          -2.6565   1167.1183      5.1547
          3       5.4986      0.3084   1170.5343           5.4801      0.3208   1180.6831
          (    1158.7279     26.0156      0.1803 ) (    1168.8604     25.9593      0.1909 )
   45     1    2783.3155     -5.7162     -4.0941        2793.5021     -5.6569     -4.1098
          2      -0.7167   2789.7783     -5.0953          -0.6762   2799.8405     -5.0804
          3      -8.4746     -6.3873   2626.5013          -8.4930     -6.3750   2636.6501
          (    2733.1984    165.1203     -0.8938 ) (    2743.3309    165.0160     -0.8957 )
   46     1    2772.6744     12.7935      0.0655        2782.8611     12.8528      0.0498
          2      15.9126   2805.3463     48.9050          15.9531   2815.4084     48.9200
          3      -2.6284     18.8715   2625.8888          -2.6469     18.8838   2636.0375
          (    2734.6365    196.3879     -0.5144 ) (    2744.7690    196.3554     -0.5148 )
   47     1    2768.2466      8.9063      9.1165        2778.4333      8.9655      9.1009
          2      -0.9141   2774.9862      7.6134          -0.8736   2785.0483      7.6283
          3       5.8767     -1.2562   2626.7301           5.8582     -1.2439   2636.8789
          (    2723.3210    150.8160     -0.8608 ) (    2733.4535    150.7925     -0.8607 )
   48     1    2759.4262    -10.5338      2.5922        2769.6128    -10.4745      2.5766
          2     -24.3788   2798.4438     52.1166         -24.3383   2808.5060     52.1315
          3       8.6916     31.5320   2632.1033           8.6732     31.5444   2642.2521
          (    2729.9911    191.4838     -0.3990 ) (    2740.1236    191.3987     -0.4002 )
   49     1    2782.7071     -0.4143     -3.2246        2792.8938     -0.3550     -3.2403
          2       8.4803   2786.8653     -7.4249           8.5208   2796.9274     -7.4100
          3      -2.2051     -2.7975   2644.8092          -2.2236     -2.7852   2654.9580
          (    2738.1272    144.9764     -0.8716 ) (    2748.2597    144.9678     -0.8712 )
   50     1    2778.1069     10.2675    -11.6000        2788.2936     10.3267    -11.6156
          2       2.2794   2768.5761    -12.9337           2.3198   2778.6383    -12.9188
          3      -6.3231    -11.8915   2622.7954          -6.3415    -11.8792   2632.9441
          (    2723.1595    161.0963     -0.7939 ) (    2733.2920    161.1484     -0.7921 )
   51     1    2825.1774    -11.2482     30.5396        2835.3640    -11.1889     30.5240
          2      -2.6102   2748.8200     31.5944          -2.5697   2758.8821     31.6093
          3       4.0179     26.4248   2628.9406           3.9994     26.4371   2639.0894
          (    2734.3127    206.3113     -0.3060 ) (    2744.4452    206.3449     -0.3051 )
   52     1    2780.7555     -5.5330      5.0148        2790.9422     -5.4737      4.9992
          2       5.5968   2762.1891    -18.6903           5.6372   2772.2512    -18.6753
          3       6.7756    -18.6368   2627.3118           6.7571    -18.6245   2637.4606
          (    2723.4188    156.4518     -0.7914 ) (    2733.5513    156.4811     -0.7899 )
   53     1    2784.9008      1.1789     39.0509        2795.0874      1.2382     39.0353
          2     -15.5904   2858.2464    -65.5422         -15.5500   2868.3086    -65.5272
          3       0.3318    -27.0484   2621.8529           0.3133    -27.0361   2632.0016
          (    2755.0000    257.1544     -0.3543 ) (    2765.1325    257.0505     -0.3552 )
   54     1    2798.7813     -6.5954    -39.4975        2808.9679     -6.5362    -39.5131
          2       5.2814   2786.0526    -24.4383           5.3219   2796.1147    -24.4234
          3      -0.9425    -11.4013   2622.2034          -0.9610    -11.3890   2632.3522
          (    2735.6791    183.1904     -0.8538 ) (    2745.8116    183.2404     -0.8523 )
   55     1    2769.0504    -36.3586    -56.0154        2779.2370    -36.2993    -56.0310
          2     -30.6386   2802.7242     11.8709         -30.5981   2812.7863     11.8858
          3     -30.4880     -6.2068   2620.6267         -30.5065     -6.1945   2630.7755
          (    2730.8004    217.9450     -0.3600 ) (    2740.9329    217.8640     -0.3609 )
   56     1    2812.4884     10.0737     36.0289        2822.6750     10.1330     36.0133
          2       2.8294   2756.1872    -18.3097           2.8698   2766.2493    -18.2947
          3      -1.9444    -17.0381   2626.0313          -1.9629    -17.0257   2636.1801
          (    2731.5689    192.4263     -0.4158 ) (    2741.7015    192.4646     -0.4145 )
   57     1    5080.2743     41.4413    387.1810        5090.4610     41.5006    387.1654
          2      43.9959   4411.7956    -87.5213          44.0363   4421.8577    -87.5064
          3     378.2540    -77.5529   9598.0853         378.2355    -77.5406   9608.2341
          (    6363.3851   5224.6706      0.7531 ) (    6373.5176   5224.7603      0.7530 )
   58     1    4776.9336    -28.9012   -557.3448        4787.1202    -28.8419   -557.3605
          2      -2.4203   4837.1507    435.5949          -2.3799   4847.2129    435.6099
          3    -562.2770    438.5074   9104.9926        -562.2955    438.5197   9115.1414
          (    6239.6923   4528.8895      0.9478 ) (    6249.8248   4528.9126      0.9478 )
   59     1    9265.4323     53.3458    -41.3548        9275.6189     53.4051    -41.3704
          2      39.8682   9521.9901    -63.0378          39.9086   9532.0523    -63.0229
          3     -45.1402    -94.3557   9524.8422         -45.1587    -94.3434   9534.9910
          (    9437.4216    359.9041     -0.0611 ) (    9447.5541    359.8501     -0.0610 )
   60     1    9523.4766      9.7677     -1.1657        9533.6632      9.8270     -1.1813
          2      26.4304   9536.4352    -11.7728          26.4709   9546.4973    -11.7579
          3      -6.1945    -23.0287   9638.5428          -6.2130    -23.0164   9648.6916
          (    9566.1515    131.4753      0.4524 ) (    9576.2840    131.5226      0.4517 )
```

The susceptibility's mean is -561.7. For a cell of 930.5 Å³ that is -1.002×10⁻⁶ by volume, so the sample's own field adds −(8π/3) × (-1.002) = 8.40 ppm. Atom 1's tensor without that term has the diagonal 82.24, 191.34, 44.54, whose mean is 106.04. With the term, and averaged over like atoms, O1 has 114.44 ppm. Like atoms differ by at most 0.00 ppm before they are averaged.

| Site | σ₁₁ | σ₂₂ | σ₃₃ | Isotropic |
| --- | --- | --- | --- | --- |
| O1 | -20.3 | 115.4 | 248.2 | 114.4 |
| O2 | -153.8 | 104.2 | 113.0 | 21.1 |
| O3 | -125.7 | 58.9 | 110.6 | 14.6 |
| O4 | -128.4 | 102.3 | 131.4 | 35.1 |
| O5 | -148.5 | 60.9 | 120.9 | 11.1 |
| O6 | -136.0 | 86.3 | 119.7 | 23.3 |
| O7 | -133.9 | 93.7 | 132.1 | 30.6 |
| O8 | -57.4 | 97.7 | 109.6 | 49.9 |
| O9 | -119.8 | 85.6 | 130.2 | 32.0 |
| O10 | -166.6 | 51.8 | 111.7 | -1.0 |
| O11 | -136.3 | 107.0 | 115.3 | 28.7 |
| O12 | -128.8 | 34.0 | 70.8 | -8.0 |
| O13 | -137.3 | 102.1 | 127.9 | 30.9 |
| O14 | -144.3 | 74.7 | 118.6 | 16.4 |
| O15 | -135.9 | 93.3 | 98.1 | 18.5 |
| O16 | -135.1 | 83.7 | 123.0 | 23.8 |
| O17 | -61.1 | 106.7 | 111.6 | 52.4 |
| O18 | -132.1 | 85.0 | 135.7 | 29.5 |
| O19 | -130.6 | 72.1 | 124.6 | 22.0 |
| O20 | -127.0 | 103.1 | 124.4 | 33.5 |
| O21 | -138.7 | 87.0 | 107.8 | 18.7 |
| O22 | -34.2 | 144.3 | 269.1 | 126.4 |
| O23 | -156.7 | 66.1 | 121.1 | 10.2 |
| O24 | -147.2 | 73.3 | 110.1 | 12.1 |
| O25 | -156.7 | 20.1 | 95.6 | -13.7 |
| O26 | -30.6 | 99.0 | 227.7 | 98.7 |
| O27 | -175.2 | 68.4 | 111.3 | 1.5 |
| O28 | -147.4 | 90.7 | 115.1 | 19.5 |
| O29 | -117.1 | 92.5 | 128.3 | 34.6 |
| O30 | -49.2 | 85.8 | 121.7 | 52.8 |
| O31 | -68.4 | 88.3 | 107.4 | 42.5 |
| O32 | -150.0 | 63.8 | 124.2 | 12.7 |
| O33 | -147.1 | 83.9 | 134.6 | 23.8 |
| O34 | -118.6 | 97.7 | 108.7 | 29.3 |
| O35 | -156.6 | 91.0 | 106.6 | 13.7 |
| O36 | -30.6 | 133.2 | 249.8 | 117.5 |
| K1 | 1152.8 | 1166.9 | 1183.5 | 1167.7 |
| K2 | 1146.9 | 1158.0 | 1179.4 | 1161.4 |
| K3 | 1172.1 | 1186.6 | 1199.0 | 1185.9 |
| K4 | 1175.7 | 1198.3 | 1208.3 | 1194.1 |
| K5 | 1168.2 | 1185.8 | 1186.9 | 1180.3 |
| K6 | 1149.0 | 1166.8 | 1181.7 | 1165.9 |
| K7 | 1144.1 | 1156.9 | 1211.1 | 1170.7 |
| K8 | 1155.0 | 1165.5 | 1180.9 | 1167.1 |
| Sb1 | 2634.5 | 2790.8 | 2799.5 | 2741.6 |
| Sb2 | 2628.0 | 2776.7 | 2824.4 | 2743.0 |
| Sb3 | 2634.7 | 2775.0 | 2785.5 | 2731.7 |
| Sb4 | 2629.9 | 2763.9 | 2821.3 | 2738.4 |
| Sb5 | 2653.0 | 2788.6 | 2798.0 | 2746.5 |
| Sb6 | 2629.7 | 2774.1 | 2790.8 | 2731.6 |
| Sb7 | 2629.0 | 2763.7 | 2835.4 | 2742.7 |
| Sb8 | 2633.0 | 2773.0 | 2789.4 | 2731.8 |
| Sb9 | 2619.7 | 2793.8 | 2876.7 | 2763.4 |
| Sb10 | 2626.4 | 2796.2 | 2809.7 | 2744.1 |
| Sb11 | 2617.2 | 2765.4 | 2835.0 | 2739.2 |
| Sb12 | 2630.4 | 2766.6 | 2822.9 | 2740.0 |
| Au1 | 4415.1 | 5060.3 | 9639.9 | 6371.8 |
| Au2 | 4699.0 | 4817.3 | 9227.9 | 6248.1 |
| Tl1 | 9262.2 | 9453.1 | 9622.1 | 9445.8 |
| Tl2 | 9518.7 | 9554.7 | 9650.2 | 9574.5 |

The coarser mesh makes the crystal repeat after at least 9.3 Å, with 1 k-points. On it r²SCAN-L's least direct gap is 2.94 eV. VASP's susceptibility, in 10⁻⁶ cm³ per mole of cells, and its tensors, in ppm, are:

```
Approximate magnetic susceptibility, vGv (10^-6 cm^3/mole)
     1       -556.318174        -11.852914         -3.488535
     2         -9.923209       -492.010602        -11.549085
     3         -2.605433        -11.378074       -549.938931

CSA tensor (J. Mason, Solid State Nucl. Magn. Reson. 2, 285 (1993))
  for chemical shielding  (including the isotropic core contribution)
  BDIR labels direction of applied magnetic field (i.e. B0)
  For BDIR==1, B0 along x-axis, etc.
  Induced field listed along cartesian directions for each BDIR
 ------------------------------------------------------------------------------------------
                 EXCLUDING G=0 CONTRIBUTION              INCLUDING G=0 CONTRIBUTION
 ------------------------------------------------------------------------------------------
  ion  BDIR            X           Y           Z                X           Y           Z
          (   iso_shield        span        skew ) (   iso_shield        span        skew )
 ------------------------------------------------------------------------------------------
    1     1      69.0079    -92.9583     83.7205          79.0268    -92.7094     83.7133
          2    -138.4319    248.2263     66.8520        -138.2361    257.1073     67.0429
          3     -18.5683     13.4844      6.8380         -18.5299     13.6702     16.5097
          (     108.0240    344.7580      0.4554 ) (     117.5480    344.0229      0.4527 )
    2     1     -44.6269     37.5552   -101.7848         -34.6080     37.8041   -101.7920
          2      37.4807     74.3978     57.6604          37.6765     83.2788     57.8513
          3    -125.0186     70.0062    113.5209        -124.9802     70.1920    123.1927
          (      47.7639    312.2537     -0.3041 ) (      57.2878    312.2419     -0.3013 )
    3     1      63.0072    -20.5526    -21.6266          73.0261    -20.3037    -21.6339
          2      -3.9090     22.6719    -81.9587          -3.7133     31.5530    -81.7677
          3       9.7838   -135.1812    112.0988           9.8222   -134.9953    121.7706
          (      65.9260    236.4434      0.0174 ) (      75.4499    236.3405      0.0117 )
    4     1     -56.4926    -98.6969    -88.1335         -46.4737    -98.4480    -88.1407
          2    -112.0870     71.1331    -53.1015        -111.8912     80.0141    -52.9106
          3     -93.3975    -53.5350     23.0966         -93.3591    -53.3492     32.7683
          (      12.5790    303.1009     -0.6641 ) (      22.1029    302.0870     -0.6677 )
    5     1     -16.1786     37.5492     94.7435          -6.1596     37.7982     94.7362
          2      40.3528     28.5837    -81.6830          40.5486     37.4647    -81.4920
          3     131.8084    -76.6475    146.6144         131.8468    -76.4617    156.2862
          (      53.0065    332.7728      0.0210 ) (      62.5304    332.6914      0.0217 )
    6     1      83.2294     -9.2037     -0.7656          93.2483     -8.9548     -0.7728
          2      -7.6768    -33.6632    113.8194          -7.4811    -24.7822    114.0103
          3       7.3896    128.9622    159.1430           7.4280    129.1480    168.8148
          (      69.5697    310.4956     -0.1364 ) (      79.0936    311.2591     -0.1407 )
    7     1       7.7789     35.7277   -106.5562          17.7978     35.9766   -106.5634
          2      36.0592     79.8345     63.4781          36.2550     88.7155     63.6691
          3    -134.8312     68.7362    150.9933        -134.7928     68.9221    160.6651
          (      79.5356    317.5022     -0.1342 ) (      89.0595    317.6124     -0.1318 )
    8     1     -34.6367    -86.6973     43.0755         -24.6177    -86.4484     43.0683
          2    -105.4746     50.4285     41.4830        -105.2788     59.3095     41.6739
          3      45.0434     36.0773     22.2529          45.0818     36.2631     31.9247
          (      12.6816    234.7345     -0.4122 ) (      22.2055    234.0093     -0.4168 )
    9     1      78.7465      3.1307     19.5224          88.7654      3.3796     19.5152
          2     -14.7320     -7.8546   -100.6305         -14.5362      1.0264   -100.4395
          3       8.9190   -137.8181    175.0454           8.9574   -137.6323    184.7172
          (      81.9791    302.0234      0.0469 ) (      91.5030    302.2000      0.0418 )
   10     1     -34.8586     17.1498    109.7965         -24.8397     17.3987    109.7892
          2      25.3479     62.8615    -32.7172          25.5436     71.7426    -32.5263
          3     156.6053    -59.8390    111.3323         156.6437    -59.6532    121.0041
          (      46.4451    319.9886     -0.1820 ) (      55.9690    319.7777     -0.1785 )
   11     1     -57.7676   -111.0193    -92.4574         -47.7487   -110.7704    -92.4646
          2    -102.2758     67.2412    -50.8107        -102.0800     76.1222    -50.6197
          3     -88.1685    -46.6393     32.4920         -88.1301    -46.4535     42.1638
          (      13.9885    299.1602     -0.7037 ) (      23.5124    298.2008     -0.7068 )
   12     1      19.9036    -23.3570    -12.4445          29.9226    -23.1080    -12.4517
          2     -14.6870    -44.8404     92.0861         -14.4912    -35.9594     92.2770
          3      11.3097    109.5736    142.1031          11.3481    109.7595    151.7749
          (      39.0555    278.0429      0.1822 ) (      48.5794    278.7625      0.1772 )
   13     1     -33.7199   -134.6669     92.4344         -23.7010   -134.4180     92.4271
          2    -116.8769     86.7386     49.4553        -116.6811     95.6196     49.6462
          3      75.4553     36.1154     32.9296          75.4937     36.3012     42.6014
          (      28.6494    325.5642     -0.4563 ) (      38.1733    324.8002     -0.4599 )
   14     1     -12.9159     37.5610   -100.6728          -2.8969     37.8100   -100.6800
          2      29.2644     64.6147     16.5235          29.4602     73.4958     16.7145
          3    -126.7212    107.6331    110.8410        -126.6828    107.8190    120.5128
          (      54.1800    293.0773     -0.2161 ) (      63.7039    293.1560     -0.2134 )
   15     1      82.6795     -9.9710     -4.6179          92.6985     -9.7220     -4.6251
          2     -27.8912    -43.6059   -104.5982         -27.6955    -34.7249   -104.4072
          3       3.3721   -121.4555    125.0650           3.4105   -121.2696    134.7368
          (      54.7129    284.2887     -0.3053 ) (      64.2368    284.4045     -0.3101 )
   16     1     -50.6465   -112.0517    -81.1085         -40.6276   -111.8028    -81.1157
          2     -91.4217     56.9882    -38.4439         -91.2259     65.8692    -38.2530
          3     -83.8763    -49.7019     19.9182         -83.8379    -49.5161     29.5900
          (       8.7533    278.9882     -0.6366 ) (      18.2772    278.0765     -0.6392 )
   17     1      20.4217     32.4462     79.9402          30.4407     32.6952     79.9329
          2      32.1607     86.0195    -44.7901          32.3565     94.9005    -44.5991
          3      87.0616    -47.8534    171.8361          87.1000    -47.6676    181.5078
          (      92.7591    252.2088     -0.0686 ) (     102.2830    252.0663     -0.0660 )
   18     1      82.2088    -22.9270      7.6048          92.2277    -22.6780      7.5976
          2      -7.0354     -3.7752    122.0508          -6.8396      5.1058    122.2418
          3       8.9204    136.2957    146.8642           8.9588    136.4816    156.5359
          (      75.0992    300.8641     -0.0889 ) (      84.6231    301.5376     -0.0931 )
   19     1      16.8077     31.5243    -85.5770          26.8267     31.7732    -85.5842
          2      41.5713     58.1888     58.8134          41.7671     67.0698     59.0044
          3    -105.0212     58.7859    171.4539        -104.9828     58.9718    181.1256
          (      82.1501    284.8095      0.0283 ) (      91.6740    285.0309      0.0298 )
   20     1     -58.4310    -93.7725     88.8315         -48.4120    -93.5236     88.8243
          2     -94.3808     47.3212     51.6128         -94.1850     56.2022     51.8037
          3      91.3140     53.2573      9.7603          91.3524     53.4431     19.4321
          (      -0.4498    275.2955     -0.7592 ) (       9.0741    274.5068     -0.7647 )
   21     1      85.2709     -5.2079     -6.6199          95.2898     -4.9589     -6.6272
          2      -7.5636    -56.4807   -109.4604          -7.3678    -47.5996   -109.2695
          3      -1.4340   -119.8274    149.5311          -1.3956   -119.6416    159.2029
          (      59.4404    308.5422     -0.2539 ) (      68.9644    308.7760     -0.2583 )
   22     1     107.3126     80.9037     95.6888         117.3316     81.1526     95.6815
          2      96.8211    253.2317    -53.5287          97.0168    262.1127    -53.3378
          3      58.8786    -59.1073    144.0386          58.9170    -58.9214    153.7104
          (     168.1943    295.5297     -0.3646 ) (     177.7182    294.9956     -0.3674 )
   23     1     -58.1238   -119.6390    -94.4279         -48.1049   -119.3900    -94.4351
          2    -110.3290     33.5160    -46.0189        -110.1332     42.3970    -45.8280
          3     -90.7552    -39.6853     26.9810         -90.7168    -39.4995     36.6528
          (       0.7910    301.2029     -0.6866 ) (      10.3150    300.5578     -0.6862 )
   24     1      63.0834    -45.8895     -2.1348          73.1024    -45.6406     -2.1420
          2     -15.9291    -12.4471    146.5586         -15.7333     -3.5661    146.7496
          3      14.2548    135.8717    100.3177          14.2932    136.0575    109.9895
          (      50.3180    310.0539     -0.1587 ) (      59.8419    310.5896     -0.1627 )
   25     1     -79.5886    -98.8153    104.7873         -69.5696    -98.5664    104.7801
          2    -112.2846     21.5029     39.3355        -112.0888     30.3839     39.5264
          3      58.5693     35.1928      6.0537          58.6077     35.3787     15.7254
          (     -17.3440    277.9458     -0.6657 ) (      -7.8201    277.2135     -0.6697 )
   26     1      73.3877     86.6653    -73.2516          83.4066     86.9142    -73.2588
          2     135.3118    235.7011     56.7055         135.5076    244.5821     56.8965
          3     -47.1275     16.6482    146.7234         -47.0891     16.8341    156.3952
          (     151.9374    306.0161     -0.2485 ) (     161.4613    305.7595     -0.2506 )
   27     1      73.0049    -42.1413      0.6291          83.0239    -41.8924      0.6218
          2     -45.5856    -28.5185   -118.4854         -45.3898    -19.6375   -118.2945
          3      22.5655   -151.2811    102.2492          22.6039   -151.0952    111.9210
          (      48.9119    314.0727     -0.1917 ) (      58.4358    313.9851     -0.1961 )
   28     1     -78.6620   -102.5751    -81.4024         -68.6430   -102.3262    -81.4096
          2    -106.0187     37.6493    -48.1619        -105.8229     46.5303    -47.9709
          3     -86.8383    -39.7828      2.1773         -86.7999    -39.5970     11.8490
          (     -12.9451    286.6379     -0.6509 ) (      -3.4212    285.7102     -0.6536 )
   29     1      -2.6106     27.1878     84.1223           7.4083     27.4367     84.1150
          2      36.8289     96.4369    -49.8327          37.0247    105.3179    -49.6417
          3      99.3098    -64.0986    170.5336          99.3482    -63.9128    180.2054
          (      88.1200    283.5868     -0.1353 ) (      97.6439    283.3158     -0.1334 )
   30     1      81.7695     16.5435    -13.1475          91.7885     16.7924    -13.1547
          2     -10.5241     26.7458     69.3025         -10.3283     35.6268     69.4934
          3     -10.5568    105.2391    181.7475         -10.5184    105.4250    191.4193
          (      96.7543    234.7006      0.1921 ) (     106.2782    235.5187      0.1847 )
   31     1      -5.5291     40.6066    -77.9916           4.4899     40.8555    -77.9988
          2      45.8498     51.0605     41.8601          46.0456     59.9415     42.0511
          3     -87.0914     26.9855    164.9107         -87.0530     27.1713    174.5825
          (      70.1474    263.7538     -0.0433 ) (      79.6713    263.9065     -0.0406 )
   32     1     -92.5341    -82.6505     98.0375         -82.5152    -82.4016     98.0302
          2     -71.6265      0.8576     49.1083         -71.4307      9.7387     49.2992
          3     122.7298     68.9579    -14.0396         122.7682     69.1438     -4.3679
          (     -35.2387    278.7133     -0.8536 ) (     -25.7148    278.7880     -0.8473 )
   33     1      90.6570    -18.2059     -9.3807         100.6760    -17.9570     -9.3879
          2     -21.5014     -9.4210   -132.8774         -21.3056     -0.5400   -132.6865
          3       5.5045   -156.9405    148.1984           5.5430   -156.7547    157.8701
          (      76.4781    332.1451     -0.1392 ) (      86.0020    332.1384     -0.1434 )
   34     1     -17.9943     30.3657     85.0090          -7.9754     30.6146     85.0017
          2      46.7115     87.1215    -51.4034          46.9073     96.0025    -51.2125
          3      93.3154    -63.1071    132.0772          93.3538    -62.9212    141.7490
          (      67.0681    269.1023     -0.2995 ) (      76.5920    268.7905     -0.2985 )
   35     1     -83.2691   -110.7316    -89.6736         -73.2501   -110.4826    -89.6808
          2    -125.7640    103.1013    -54.6427        -125.5682    111.9823    -54.4517
          3     -87.3858    -57.8081      3.4360         -87.3474    -57.6222     13.1077
          (       7.7561    356.9921     -0.4137 ) (      17.2800    355.8878     -0.4166 )
   36     1     244.4450    -15.8717     -1.1629         254.4640    -15.6227     -1.1701
          2       0.6756     74.9359     77.7557           0.8714     83.8169     77.9466
          3      13.4753     91.4581    141.9143          13.5137     91.6439    151.5860
          (     153.7651    227.8634     -0.6009 ) (     163.2890    228.8993     -0.5990 )
   37     1    1153.3529    -24.0249      5.8518        1163.3718    -23.7760      5.8445
          2     -26.3927   1165.5284      2.2164         -26.1969   1174.4094      2.4074
          3       6.8142      0.0104   1182.7035           6.8526      0.1962   1192.3753
          (    1167.1949     54.6895     -0.7668 ) (    1176.7188     54.1585     -0.7764 )
   38     1    1149.2764    -11.4796      7.0847        1159.2953    -11.2307      7.0774
          2      -8.7219   1162.1542     -2.5773          -8.5261   1171.0352     -2.3863
          3       5.1288     -3.5140   1175.1409           5.1672     -3.3282   1184.8127
          (    1162.1905     35.2461     -0.2255 ) (    1171.7144     34.7770     -0.1992 )
   39     1    1164.4169    -38.6481    -22.7438        1174.4359    -38.3992    -22.7510
          2     -30.4132   1208.8482     -7.3064         -30.2174   1217.7292     -7.1155
          3     -14.3809     -6.5534   1192.4662         -14.3425     -6.3675   1202.1380
          (    1188.5771     89.5077     -0.3608 ) (    1198.1010     88.5327     -0.3666 )
   40     1    1173.7805    -16.7215     20.0818        1183.7995    -16.4725     20.0746
          2     -22.2857   1212.4963      6.6406         -22.0900   1221.3773      6.8316
          3      16.5130      7.1019   1197.6606          16.5514      7.2878   1207.3324
          (    1194.6458     64.2390     -0.5714 ) (    1204.1697     63.2462     -0.5936 )
   41     1    1161.6274    -12.2056     14.1689        1171.6463    -11.9567     14.1617
          2     -14.7620   1197.7474      9.4374         -14.5662   1206.6284      9.6284
          3       7.3866      6.5143   1186.7581           7.4250      6.7002   1196.4298
          (    1182.0443     51.1588     -0.4793 ) (    1191.5682     50.2577     -0.4933 )
   42     1    1143.2257    -19.4234    -11.0582        1153.2447    -19.1744    -11.0654
          2     -20.2187   1175.1164     -4.4084         -20.0229   1183.9974     -4.2175
          3      -2.2976     -0.7448   1183.4576          -2.2592     -0.5590   1193.1293
          (    1167.2666     52.3673     -0.9572 ) (    1176.7905     51.9066     -0.9374 )
   43     1    1149.7766    -10.5722    -15.1516        1159.7955    -10.3233    -15.1589
          2       0.3258   1178.7236     28.2283           0.5216   1187.6046     28.4193
          3     -21.4974     39.8721   1267.1711         -21.4590     40.0579   1276.8428
          (    1198.5571    134.5185      0.6996 ) (    1208.0810    134.1948      0.7158 )
   44     1    1150.1253    -18.0859     17.1497        1160.1442    -17.8370     17.1425
          2     -23.8069   1178.8989     12.6512         -23.6111   1187.7799     12.8421
          3      13.3080      7.5471   1180.8961          13.3464      7.7330   1190.5679
          (    1169.9734     58.5781     -0.8596 ) (    1179.4973     57.9347     -0.8695 )
   45     1    2781.8378    -35.0422     -9.2554        2791.8567    -34.7933     -9.2626
          2     -19.8477   2814.4504    -14.6666         -19.6519   2823.3314    -14.4757
          3     -46.1199    -17.7376   2678.4287         -46.0815    -17.5518   2688.1005
          (    2758.2390    162.1125     -0.3415 ) (    2767.7629    161.3222     -0.3491 )
   46     1    2772.6253    -15.0639     24.7809        2782.6443    -14.8150     24.7736
          2      -6.4711   2827.0425     28.8623          -6.2753   2835.9235     29.0532
          3      26.3720     43.0283   2648.3555          26.4104     43.2142   2658.0272
          (    2749.3411    198.5716     -0.4249 ) (    2758.8650    197.9139     -0.4341 )
   47     1    2773.0925    -11.7800      7.9267        2783.1115    -11.5311      7.9194
          2     -26.7489   2804.6502     -1.2776         -26.5531   2813.5312     -1.0867
          3     -31.1049    -32.7530   2682.8190         -31.0665    -32.5671   2692.4908
          (    2753.5206    136.3014     -0.3096 ) (    2763.0445    135.4496     -0.3212 )
   48     1    2763.8670    -27.7562     18.6451        2773.8860    -27.5073     18.6379
          2     -50.6925   2766.6214     58.7389         -50.4968   2775.5024     58.9298
          3      49.9304     31.5733   2662.2269          49.9688     31.7591   2671.8987
          (    2730.9051    175.8979     -0.4651 ) (    2740.4290    175.5519     -0.4721 )
   49     1    2770.7164    -20.5319     -4.8913        2780.7354    -20.2830     -4.8986
          2      -9.7073   2781.1525    -20.9240          -9.5115   2790.0335    -20.7330
          3     -52.9861     -7.6480   2656.5378         -52.9477     -7.4622   2666.2096
          (    2736.1356    144.8448     -0.6782 ) (    2745.6595    144.2266     -0.6847 )
   50     1    2760.3715     -7.2869      2.1909        2770.3904     -7.0380      2.1836
          2      -5.6758   2801.9443     -4.5283          -5.4800   2810.8253     -4.3374
          3       6.2716     31.8819   2665.4875           6.3100     32.0678   2675.1593
          (    2742.6011    140.2504     -0.3675 ) (    2752.1250    139.5073     -0.3810 )
   51     1    2812.2924    -47.3336     28.0855        2822.3113    -47.0847     28.0782
          2     -14.1541   2825.5493     -6.4289         -13.9583   2834.4303     -6.2379
          3     -16.3817      8.9728   2683.7450         -16.3433      9.1586   2693.4168
          (    2773.8622    166.9881     -0.2494 ) (    2783.3861    166.4387     -0.2551 )
   52     1    2793.5501    -32.9494     24.1729        2803.5691    -32.7005     24.1657
          2     -28.6512   2784.5292     -9.5022         -28.4554   2793.4102     -9.3112
          3      43.6733     -4.8906   2682.8868          43.7117     -4.7047   2692.5586
          (    2753.6554    153.4705     -0.1417 ) (    2763.1793    153.1366     -0.1422 )
   53     1    2793.2024    -13.5724     26.3002        2803.2213    -13.3234     26.2930
          2     -36.6661   2858.4565    -70.0762         -36.4703   2867.3375    -69.8852
          3     -41.8195    -37.2010   2671.3475         -41.7811    -37.0151   2681.0193
          (    2774.3355    222.9920     -0.1942 ) (    2783.8594    222.0724     -0.2019 )
   54     1    2787.4238    -37.3819    -15.4240        2797.4427    -37.1330    -15.4313
          2       4.9362   2820.6364    -16.2810           5.1320   2829.5174    -16.0900
          3      25.9570     24.9555   2669.0736          25.9955     25.1414   2678.7453
          (    2759.0446    158.6023     -0.4189 ) (    2768.5685    157.8370     -0.4304 )
   55     1    2764.1616    -44.1812    -66.3216        2774.1805    -43.9323    -66.3289
          2     -45.5353   2812.6376      4.0404         -45.3395   2821.5186      4.2314
          3     -71.7110    -26.6704   2666.8032         -71.6726    -26.4845   2676.4749
          (    2747.8675    218.3661     -0.3542 ) (    2757.3914    217.6902     -0.3561 )
   56     1    2820.8152    -21.9910     37.2004        2830.8341    -21.7420     37.1932
          2     -48.2328   2805.8735     12.3201         -48.0370   2814.7545     12.5111
          3      57.2974    -11.9973   2660.2966          57.3358    -11.8115   2669.9683
          (    2762.3284    209.6492     -0.3050 ) (    2771.8523    209.3972     -0.3048 )
   57     1    5165.0786    -96.6373    372.9106        5175.0976    -96.3884    372.9034
          2     -58.1635   4497.5748    -29.3676         -57.9677   4506.4558    -29.1767
          3     451.6367    -45.8764   9294.5322         451.6751    -45.6906   9304.2040
          (    6319.0619   4847.0123      0.7342 ) (    6328.5858   4847.7406      0.7339 )
   58     1    4746.4548    -32.1011   -584.1888        4756.4738    -31.8522   -584.1960
          2     110.6888   4809.2662    397.5868         110.8846   4818.1472    397.7778
          3    -515.7145    421.6263   8808.8161        -515.6761    421.8122   8818.4879
          (    6121.5124   4303.7281      0.9029 ) (    6131.0363   4303.9389      0.9030 )
   59     1    9267.2638     10.0284    -38.0083        9277.2827     10.2773    -38.0155
          2      16.3232   9664.2737    -94.6196          16.5190   9673.1547    -94.4286
          3     -34.0267   -129.1063   9469.5207         -33.9883   -128.9204   9479.1924
          (    9467.0194    455.8919      0.2877 ) (    9476.5433    454.7746      0.2876 )
   60     1    9511.7086    -86.4669    -82.1374        9521.7276    -86.2180    -82.1447
          2     -52.1126   9544.7419    -35.6003         -51.9168   9553.6230    -35.4093
          3     -34.9200     65.5670   9694.9237         -34.8816     65.7528   9704.5955
          (    9583.7914    268.1850      0.0316 ) (    9593.3153    268.0118      0.0376 )
```

The susceptibility's mean is -532.8. For a cell of 930.5 Å³ that is -0.951×10⁻⁶ by volume, so the sample's own field adds −(8π/3) × (-0.951) = 7.97 ppm. Atom 1's tensor without that term has the diagonal 69.01, 248.23, 6.84, whose mean is 108.02. With the term, and averaged over like atoms, O1 has 115.99 ppm. Like atoms differ by at most 0.00 ppm before they are averaged.

| Site | σ₁₁ | σ₂₂ | σ₃₃ | Isotropic |
| --- | --- | --- | --- | --- |
| O1 | -30.1 | 64.1 | 314.0 | 116.0 |
| O2 | -116.1 | 87.0 | 196.2 | 55.7 |
| O3 | -43.8 | 72.8 | 192.6 | 73.9 |
| O4 | -164.2 | 87.8 | 138.0 | 20.5 |
| O5 | -104.2 | 58.5 | 228.6 | 61.0 |
| O6 | -85.3 | 92.0 | 225.9 | 77.5 |
| O7 | -78.3 | 101.4 | 239.4 | 87.5 |
| O8 | -112.7 | 53.2 | 121.4 | 20.6 |
| O9 | -59.0 | 85.6 | 243.3 | 89.9 |
| O10 | -115.1 | 73.4 | 204.9 | 54.4 |
| O11 | -162.4 | 92.3 | 136.0 | 22.0 |
| O12 | -84.1 | 30.4 | 194.7 | 47.0 |
| O13 | -150.8 | 86.5 | 174.2 | 36.6 |
| O14 | -94.9 | 83.0 | 198.3 | 62.1 |
| O15 | -94.2 | 91.9 | 190.3 | 62.7 |
| O16 | -152.0 | 76.0 | 126.2 | 16.7 |
| O17 | -28.1 | 106.2 | 224.1 | 100.7 |
| O18 | -72.3 | 92.3 | 229.2 | 83.1 |
| O19 | -51.0 | 87.2 | 234.1 | 90.1 |
| O20 | -164.8 | 77.5 | 109.8 | 7.5 |
| O21 | -100.2 | 93.9 | 208.6 | 67.4 |
| O22 | 10.6 | 212.4 | 305.6 | 176.2 |
| O23 | -176.0 | 77.6 | 124.7 | 8.8 |
| O24 | -105.4 | 75.0 | 205.2 | 58.3 |
| O25 | -179.0 | 52.6 | 98.3 | -9.4 |
| O26 | -5.8 | 185.5 | 300.0 | 159.9 |
| O27 | -110.4 | 77.3 | 203.7 | 56.9 |
| O28 | -179.0 | 57.3 | 106.8 | -5.0 |
| O29 | -51.9 | 108.6 | 231.6 | 96.1 |
| O30 | -5.7 | 90.1 | 229.8 | 104.7 |
| O31 | -55.6 | 81.6 | 208.3 | 78.1 |
| O32 | -206.1 | 51.5 | 72.8 | -27.3 |
| O33 | -89.5 | 100.2 | 242.7 | 84.4 |
| O34 | -72.8 | 101.7 | 196.2 | 75.0 |
| O35 | -187.0 | 65.2 | 169.0 | 15.7 |
| O36 | 24.5 | 207.5 | 253.2 | 161.7 |
| K1 | 1140.9 | 1189.2 | 1195.3 | 1175.2 |
| K2 | 1151.5 | 1172.5 | 1186.5 | 1170.2 |
| K3 | 1146.8 | 1207.4 | 1235.4 | 1196.5 |
| K4 | 1164.6 | 1215.2 | 1228.0 | 1202.6 |
| K5 | 1160.6 | 1198.4 | 1211.0 | 1190.0 |
| K6 | 1141.0 | 1191.5 | 1193.1 | 1175.2 |
| K7 | 1155.3 | 1174.5 | 1289.7 | 1206.5 |
| K8 | 1140.4 | 1194.8 | 1198.6 | 1177.9 |
| Sb1 | 2676.3 | 2784.8 | 2837.5 | 2766.2 |
| Sb2 | 2644.1 | 2785.8 | 2842.0 | 2757.3 |
| Sb3 | 2686.6 | 2775.8 | 2822.0 | 2761.5 |
| Sb4 | 2637.3 | 2766.4 | 2812.8 | 2738.9 |
| Sb5 | 2655.6 | 2776.9 | 2799.8 | 2744.1 |
| Sb6 | 2672.1 | 2768.1 | 2811.5 | 2750.6 |
| Sb7 | 2691.6 | 2795.9 | 2858.0 | 2781.8 |
| Sb8 | 2681.5 | 2768.8 | 2834.6 | 2761.6 |
| Sb9 | 2663.9 | 2797.1 | 2885.9 | 2782.3 |
| Sb10 | 2676.9 | 2789.5 | 2834.7 | 2767.0 |
| Sb11 | 2634.1 | 2781.6 | 2851.8 | 2755.8 |
| Sb12 | 2655.0 | 2791.5 | 2864.3 | 2770.3 |
| Au1 | 4496.1 | 5141.0 | 9343.9 | 6327.0 |
| Au2 | 4625.2 | 4833.9 | 8929.3 | 6129.5 |
| Tl1 | 9269.3 | 9431.5 | 9724.2 | 9475.0 |
| Tl2 | 9459.3 | 9588.5 | 9727.5 | 9591.8 |

| Site | Atoms | Isotropic shielding (ppm) | Span (ppm) | Skew |
| --- | --- | --- | --- | --- |
| O1 | 1 | 114.4 ± 1.5 | 268.5 ± 75.6 | -0.01 |
| O2 | 1 | 21.1 ± 34.6 | 266.8 ± 45.5 | -0.93 |
| O3 | 1 | 14.6 ± 59.3 | 236.4 ± 0.1 | -0.56 |
| O4 | 1 | 35.1 ± 14.6 | 259.8 ± 42.4 | -0.78 |
| O5 | 1 | 11.1 ± 49.9 | 269.4 ± 63.4 | -0.55 |
| O6 | 1 | 23.3 ± 54.2 | 255.7 ± 55.6 | -0.74 |
| O7 | 1 | 30.6 ± 56.9 | 266.1 ± 51.6 | -0.71 |
| O8 | 1 | 49.9 ± 29.3 | 167.0 ± 67.2 | -0.86 |
| O9 | 1 | 32.0 ± 57.9 | 249.9 ± 52.4 | -0.64 |
| O10 | 1 | -1.0 ± 55.5 | 278.2 ± 41.7 | -0.57 |
| O11 | 1 | 28.7 ± 6.7 | 251.6 ± 46.8 | -0.93 |
| O12 | 1 | -8.0 ± 55.0 | 199.5 ± 79.3 | -0.63 |
| O13 | 1 | 30.9 ± 5.7 | 265.3 ± 59.7 | -0.81 |
| O14 | 1 | 16.4 ± 45.8 | 262.9 ± 30.3 | -0.67 |
| O15 | 1 | 18.5 ± 44.2 | 234.0 ± 50.5 | -0.96 |
| O16 | 1 | 23.8 ± 7.1 | 258.1 ± 20.1 | -0.70 |
| O17 | 1 | 52.4 ± 48.3 | 172.6 ± 79.6 | -0.94 |
| O18 | 1 | 29.5 ± 53.5 | 267.8 ± 33.8 | -0.62 |
| O19 | 1 | 22.0 ± 68.1 | 255.2 ± 29.9 | -0.59 |
| O20 | 1 | 33.5 ± 26.0 | 251.4 ± 23.3 | -0.83 |
| O21 | 1 | 18.7 ± 48.7 | 246.5 ± 62.4 | -0.83 |
| O22 | 1 | 126.4 ± 49.8 | 303.3 ± 8.3 | -0.18 |
| O23 | 1 | 10.2 ± 1.4 | 277.7 ± 22.9 | -0.60 |
| O24 | 1 | 12.1 ± 46.2 | 257.4 ± 53.3 | -0.71 |
| O25 | 1 | -13.7 ± 4.3 | 252.3 ± 25.0 | -0.40 |
| O26 | 1 | 98.7 ± 61.2 | 258.3 ± 47.4 | +0.00 |
| O27 | 1 | 1.5 ± 55.4 | 286.5 ± 27.6 | -0.70 |
| O28 | 1 | 19.5 ± 24.4 | 262.6 ± 23.3 | -0.81 |
| O29 | 1 | 34.6 ± 61.5 | 245.3 ± 38.2 | -0.71 |
| O30 | 1 | 52.8 ± 51.9 | 171.0 ± 64.6 | -0.58 |
| O31 | 1 | 42.5 ± 35.7 | 175.8 ± 88.2 | -0.78 |
| O32 | 1 | 12.7 ± 40.0 | 274.1 ± 4.8 | -0.56 |
| O33 | 1 | 23.8 ± 60.7 | 281.7 ± 50.5 | -0.64 |
| O34 | 1 | 29.3 ± 45.7 | 227.3 ± 41.7 | -0.90 |
| O35 | 1 | 13.7 ± 2.0 | 263.1 ± 92.9 | -0.88 |
| O36 | 1 | 117.5 ± 44.3 | 280.4 ± 51.7 | -0.17 |
| K1 | 1 | 1167.7 ± 7.4 | 30.7 ± 23.7 | +0.08 |
| K2 | 1 | 1161.4 ± 8.7 | 32.5 ± 2.5 | +0.32 |
| K3 | 1 | 1185.9 ± 10.7 | 26.9 ± 61.7 | -0.08 |
| K4 | 1 | 1194.1 ± 8.5 | 32.6 ± 30.8 | -0.39 |
| K5 | 1 | 1180.3 ± 9.7 | 18.7 ± 31.7 | -0.88 |
| K6 | 1 | 1165.9 ± 9.4 | 32.8 ± 19.4 | -0.09 |
| K7 | 1 | 1170.7 ± 35.8 | 67.0 ± 67.4 | +0.62 |
| K8 | 1 | 1167.1 ± 10.8 | 26.0 ± 32.1 | +0.19 |
| Sb1 | 1 | 2741.6 ± 24.6 | 165.0 ± 3.8 | -0.90 |
| Sb2 | 1 | 2743.0 ± 14.3 | 196.4 ± 1.5 | -0.51 |
| Sb3 | 1 | 2731.7 ± 29.8 | 150.8 ± 15.4 | -0.86 |
| Sb4 | 1 | 2738.4 ± 0.5 | 191.4 ± 15.9 | -0.40 |
| Sb5 | 1 | 2746.5 ± 2.4 | 145.0 ± 0.8 | -0.87 |
| Sb6 | 1 | 2731.6 ± 19.0 | 161.1 ± 21.7 | -0.79 |
| Sb7 | 1 | 2742.7 ± 39.1 | 206.3 ± 40.0 | -0.31 |
| Sb8 | 1 | 2731.8 ± 29.8 | 156.5 ± 3.4 | -0.79 |
| Sb9 | 1 | 2763.4 ± 18.9 | 257.1 ± 35.0 | -0.36 |
| Sb10 | 1 | 2744.1 ± 22.9 | 183.2 ± 25.4 | -0.85 |
| Sb11 | 1 | 2739.2 ± 16.6 | 217.9 ± 0.2 | -0.36 |
| Sb12 | 1 | 2740.0 ± 30.3 | 192.5 ± 16.9 | -0.41 |
| Au1 | 1 | 6371.8 ± 44.8 | 5224.7 ± 376.9 | +0.75 |
| Au2 | 1 | 6248.1 ± 118.6 | 4528.9 ± 224.9 | +0.95 |
| Tl1 | 1 | 9445.8 ± 29.2 | 359.9 ± 95.1 | -0.06 |
| Tl2 | 1 | 9574.5 ± 17.2 | 131.5 ± 136.7 | +0.45 |

### K4TlSb6AuO18, polymorph F1, ordering F1-3

Within 0.02 Å its space group is P1, and its cell of 60 atoms has these vectors in Å, which fix x, y and z: a₁ = (9.2831, 0.0000, 0.0000); a₂ = (4.6406, 8.0780, 0.0000); a₃ = (2.8233, 0.1428, 12.3993). Each atom's number in VASP's tables for this cell (a supercell has its own), its site and its fractional coordinates are:

```
  1 O1    0.00485 0.87203 0.16515
  2 O2    0.95914 0.20357 0.16693
  3 O3    0.28703 0.92071 0.17048
  4 O4    0.00453 0.12737 0.65365
  5 O5    0.73609 0.45784 0.65150
  6 O6    0.06747 0.39422 0.64757
  7 O7    0.82555 0.13038 0.34920
  8 O8    0.09338 0.79627 0.34560
  9 O9    0.16340 0.06210 0.35236
 10 O10   0.75381 0.53075 0.83386
 11 O11   0.80529 0.19577 0.83520
 12 O12   0.08825 0.25242 0.83181
 13 O13   0.33592 0.20642 0.16801
 14 O14   0.29075 0.53771 0.16814
 15 O15   0.61989 0.25594 0.16687
 16 O16   0.33716 0.46390 0.64747
 17 O17   0.06905 0.79380 0.65989
 18 O18   0.39867 0.73012 0.65398
 19 O19   0.16143 0.46317 0.34972
 20 O20   0.43093 0.12769 0.35050
 21 O21   0.49743 0.39828 0.34913
 22 O22   0.08806 0.86256 0.83975
 23 O23   0.14306 0.52393 0.83206
 24 O24   0.42719 0.57356 0.83314
 25 O25   0.67461 0.53971 0.16602
 26 O26   0.62426 0.87264 0.16537
 27 O27   0.95356 0.58812 0.16681
 28 O28   0.67347 0.79295 0.65201
 29 O29   0.40688 0.12612 0.64711
 30 O30   0.73669 0.05492 0.65703
 31 O31   0.49758 0.79965 0.34529
 32 O32   0.76240 0.45966 0.34921
 33 O33   0.83143 0.72973 0.34923
 34 O34   0.41814 0.19578 0.83073
 35 O35   0.46767 0.86328 0.83285
 36 O36   0.74965 0.91773 0.84080
 37 K1    0.92263 0.49668 0.98918
 38 K2    0.64033 0.32189 0.53703
 39 K3    0.99319 0.33028 0.46416
 40 K4    0.33026 0.66309 0.46109
 41 K5    0.97496 0.66408 0.53795
 42 K6    0.66258 0.99189 0.46319
 43 K7    0.23702 0.10084 0.99341
 44 K8    0.30288 0.99508 0.53784
 45 Sb1   0.24323 0.32710 0.73636
 46 Sb2   0.05329 0.00199 0.26048
 47 Sb3   0.90741 0.32782 0.74613
 48 Sb4   0.38758 0.00308 0.25612
 49 Sb5   0.57747 0.65794 0.74268
 50 Sb6   0.39068 0.33034 0.25905
 51 Sb7   0.24599 0.65308 0.74832
 52 Sb8   0.72449 0.32970 0.25246
 53 Sb9   0.90964 0.99539 0.74598
 54 Sb10  0.72635 0.66044 0.25967
 55 Sb11  0.57058 0.99082 0.74534
 56 Sb12  0.05883 0.65938 0.25372
 57 Au1   0.04156 0.86900 0.00268
 58 Au2   0.69156 0.90100 0.00450
 59 Tl1   0.45002 0.67194 0.03926
 60 Tl2   0.51969 0.30080 0.96580
```

| Site | Atoms in the cell | Neighbours (within 1.2 times either atom's nearest, as they are or scaled by covalent radii, with no atom but hydrogen between; a cation among anions lists only those) |
| --- | --- | --- |
| O1 | 1 | 1 Au at 2.02 Å; 2 Sb at 2.04–2.07 Å |
| O2 | 1 | 2 Sb at 2.00 Å; 1 K at 2.82 Å |
| O3 | 1 | 2 Sb at 2.00–2.02 Å; 1 Tl at 2.60 Å; 1 K at 2.62 Å |
| O4 | 1 | 2 Sb at 1.98–2.02 Å; 2 K at 2.57–2.87 Å |
| O5 | 1 | 2 Sb at 2.00 Å; 2 K at 2.58–2.85 Å |
| O6 | 1 | 2 Sb at 1.99–2.02 Å; 2 K at 2.56–2.78 Å |
| O7 | 1 | 2 Sb at 1.98–2.02 Å; 2 K at 2.56–2.83 Å |
| O8 | 1 | 2 Sb at 1.99–2.01 Å; 2 K at 2.61–2.85 Å |
| O9 | 1 | 2 Sb at 2.00–2.01 Å; 2 K at 2.59–2.80 Å |
| O10 | 1 | 2 Sb at 1.99–2.00 Å; 1 K at 2.68 Å |
| O11 | 1 | 2 Sb at 1.98–2.01 Å; 1 Tl at 2.57 Å |
| O12 | 1 | 2 Sb at 1.99–2.01 Å; 2 K at 2.60–2.79 Å |
| O13 | 1 | 2 Sb at 1.97–2.02 Å; 1 K at 3.01 Å; 1 Tl at 3.05 Å |
| O14 | 1 | 2 Sb at 1.98–2.02 Å; 1 Tl at 2.59 Å |
| O15 | 1 | 2 Sb at 1.98–2.00 Å; 1 Tl at 2.83 Å |
| O16 | 1 | 2 Sb at 2.00–2.01 Å; 2 K at 2.57–2.82 Å |
| O17 | 1 | 2 Sb at 1.98–2.00 Å; 1 K at 2.59 Å; 1 K at 2.97 Å |
| O18 | 1 | 2 Sb at 2.00 Å; 2 K at 2.57–2.88 Å |
| O19 | 1 | 2 Sb at 2.00–2.01 Å; 2 K at 2.56–2.87 Å |
| O20 | 1 | 2 Sb at 1.99–2.00 Å; 2 K at 2.55–2.85 Å |
| O21 | 1 | 2 Sb at 2.00–2.01 Å; 2 K at 2.56–2.83 Å |
| O22 | 1 | 1 Au at 2.02 Å; 2 Sb at 2.04–2.06 Å |
| O23 | 1 | 2 Sb at 1.97–2.01 Å; 1 K at 2.61 Å |
| O24 | 1 | 2 Sb at 1.98–2.01 Å; 2 Tl at 2.73–2.96 Å |
| O25 | 1 | 2 Sb at 2.01–2.01 Å; 1 Tl at 2.63 Å; 1 K at 2.74 Å |
| O26 | 1 | 1 Au at 2.03 Å; 2 Sb at 2.05–2.08 Å |
| O27 | 1 | 2 Sb at 1.98–1.99 Å; 1 K at 2.63 Å |
| O28 | 1 | 2 Sb at 2.00–2.00 Å; 2 K at 2.58–2.84 Å |
| O29 | 1 | 2 Sb at 2.00 Å; 2 K at 2.56–2.82 Å |
| O30 | 1 | 2 Sb at 1.98–2.00 Å; 2 K at 2.61–2.90 Å |
| O31 | 1 | 2 Sb at 1.99–2.00 Å; 2 K at 2.59–2.90 Å |
| O32 | 1 | 2 Sb at 1.99–2.02 Å; 2 K at 2.56–2.85 Å |
| O33 | 1 | 2 Sb at 1.99–2.01 Å; 2 K at 2.56–2.86 Å |
| O34 | 1 | 2 Sb at 1.99–2.03 Å; 1 Tl at 2.62 Å; 1 K at 2.72 Å |
| O35 | 1 | 2 Sb at 1.98–2.02 Å; 1 K at 2.84 Å; 1 Tl at 3.01 Å |
| O36 | 1 | 1 Au at 2.04 Å; 2 Sb at 2.06–2.07 Å |
| K1 | 1 | 5 O at 2.61–2.79 Å |
| K2 | 1 | 6 O at 2.57–2.85 Å |
| K3 | 1 | 6 O at 2.56–2.87 Å |
| K4 | 1 | 6 O at 2.56–2.97 Å |
| K5 | 1 | 6 O at 2.56–2.87 Å |
| K6 | 1 | 6 O at 2.55–2.90 Å |
| K7 | 1 | 6 O at 2.60–3.01 Å |
| K8 | 1 | 6 O at 2.56–2.90 Å |
| Sb1 | 1 | 6 O at 1.99–2.03 Å |
| Sb2 | 1 | 6 O at 1.98–2.07 Å |
| Sb3 | 1 | 6 O at 1.99–2.02 Å |
| Sb4 | 1 | 6 O at 1.97–2.05 Å |
| Sb5 | 1 | 6 O at 2.00–2.02 Å |
| Sb6 | 1 | 6 O at 2.00–2.02 Å |
| Sb7 | 1 | 6 O at 1.97–2.06 Å |
| Sb8 | 1 | 6 O at 1.98–2.02 Å |
| Sb9 | 1 | 6 O at 1.98–2.06 Å |
| Sb10 | 1 | 6 O at 1.99–2.08 Å |
| Sb11 | 1 | 6 O at 1.98–2.07 Å |
| Sb12 | 1 | 6 O at 1.98–2.04 Å |
| Au1 | 1 | 2 O at 2.02 Å |
| Au2 | 1 | 2 O at 2.03–2.04 Å |
| Tl1 | 1 | 5 O at 2.59–3.01 Å |
| Tl2 | 1 | 5 O at 2.57–3.05 Å |

The main mesh makes the crystal repeat after at least 12.7 Å, with 4 k-points. On it r²SCAN-L's least direct gap is 2.55 eV. VASP's susceptibility, in 10⁻⁶ cm³ per mole of cells, and its tensors, in ppm, are:

```
Approximate magnetic susceptibility, vGv (10^-6 cm^3/mole)
     1       -558.469831         -1.153527          3.277973
     2         -1.051822       -554.074647          0.560780
     3          0.869651         -0.082213       -561.066543

CSA tensor (J. Mason, Solid State Nucl. Magn. Reson. 2, 285 (1993))
  for chemical shielding  (including the isotropic core contribution)
  BDIR labels direction of applied magnetic field (i.e. B0)
  For BDIR==1, B0 along x-axis, etc.
  Induced field listed along cartesian directions for each BDIR
 ------------------------------------------------------------------------------------------
                 EXCLUDING G=0 CONTRIBUTION              INCLUDING G=0 CONTRIBUTION
 ------------------------------------------------------------------------------------------
  ion  BDIR            X           Y           Z                X           Y           Z
          (   iso_shield        span        skew ) (   iso_shield        span        skew )
 ------------------------------------------------------------------------------------------
    1     1      88.0811     84.4246     79.4441          98.1749     84.4690     79.3603
          2      82.0951    195.7410    -39.6555          82.1356    205.7536    -39.6699
          3      44.5172    -28.9941     49.6309          44.4957    -29.0023     59.7742
          (     111.1510    265.7924     -0.0675 ) (     121.2342    265.7298     -0.0671 )
    2     1     -22.7623    -83.9271    -97.6650         -12.6685    -83.8827    -97.7489
          2     -83.1203     54.3285    -55.3607         -83.0799     64.3411    -55.3752
          3     -98.8889    -50.8211     34.1411         -98.9104    -50.8293     44.2843
          (      21.9024    258.3503     -0.8859 ) (      31.9856    258.3624     -0.8859 )
    3     1      57.6688     -7.5095      6.8851          67.7627     -7.4651      6.8013
          2      -8.1732    -61.3550    105.4577          -8.1328    -51.3424    105.4432
          3       2.6099    114.1667     25.0988           2.5884    114.1585     35.2421
          (       7.1376    236.4649     -0.6465 ) (      17.2208    236.4860     -0.6465 )
    4     1     -36.8521     60.8864    -98.2544         -26.7583     60.9308    -98.3382
          2      65.1027     42.2436     62.9426          65.1431     52.2562     62.9281
          3    -103.6711     60.4591     54.1753        -103.6926     60.4509     64.3186
          (      19.8556    268.2699     -0.6358 ) (      29.9388    268.3801     -0.6354 )
    5     1     -44.9566    -73.7304     90.6857         -34.8628    -73.6860     90.6018
          2     -75.7684     35.5902     55.3478         -75.7280     45.6029     55.3333
          3      88.6391     57.7875     41.4943          88.6176     57.7793     51.6375
          (      10.7093    249.4832     -0.8330 ) (      20.7925    249.4147     -0.8322 )
    6     1      90.3508     -8.9610     -2.3257         100.4446     -8.9166     -2.4096
          2      -8.5274    -72.5496    -98.8537          -8.4870    -62.5370    -98.8682
          3       0.9609   -104.5440     55.9525           0.9394   -104.5522     66.0957
          (      24.5845    241.4780     -0.8132 ) (      34.6678    241.5436     -0.8134 )
    7     1     -27.1092    -69.1934    -92.1319         -17.0154    -69.1491    -92.2158
          2     -73.0032     43.7104    -59.1295         -72.9627     53.7230    -59.1440
          3    -101.3995    -49.9274     51.2102        -101.4211    -49.9356     61.3534
          (      22.6038    253.9872     -0.7633 ) (      32.6870    254.0956     -0.7619 )
    8     1      -5.4744     48.0866     55.6962           4.6194     48.1310     55.6123
          2      44.2302     59.9189    -30.0666          44.2707     69.9315    -30.0811
          3      62.5801    -38.0131     66.0112          62.5586    -38.0213     76.1544
          (      40.1519    166.7928     -0.7777 ) (      50.2351    166.7847     -0.7774 )
    9     1      82.7708     -5.1318      3.4240          92.8646     -5.0874      3.3401
          2      -4.3673    -69.4755     99.9288          -4.3268    -59.4629     99.9144
          3       6.8112    111.9810     58.5487           6.7897    111.9728     68.6919
          (      23.9480    247.9157     -0.7128 ) (      34.0312    247.9571     -0.7128 )
   10     1     -36.3525    -85.8742     84.3554         -26.2587    -85.8298     84.2715
          2     -78.1141     25.4320     41.0413         -78.0736     35.4446     41.0269
          3      99.8411     48.3142     29.8211          99.8196     48.3060     39.9643
          (       6.3002    248.6273     -0.7778 ) (      16.3834    248.5138     -0.7777 )
   11     1     -37.9226     69.2276    -99.2888         -27.8288     69.2719    -99.3727
          2      55.3044     31.0388     62.5821          55.3448     41.0515     62.5676
          3    -113.3090     61.7475     29.8883        -113.3305     61.7393     40.0315
          (       7.6681    267.5407     -0.6735 ) (      17.7514    267.6567     -0.6731 )
   12     1     100.7259     -8.3036      3.6886         110.8197     -8.2592      3.6047
          2     -11.8906    -78.8338    -98.6538         -11.8502    -68.8212    -98.6682
          3       1.6220   -101.2027     46.9883           1.6004   -101.2109     57.1315
          (      22.9601    243.0385     -0.8811 ) (      33.0434    243.0452     -0.8822 )
   13     1     -38.6358     71.4577    101.4075         -28.5420     71.5021    101.3236
          2      76.4806     23.2585    -58.0958          76.5210     33.2711    -58.1102
          3      95.2760    -54.8574     30.6662          95.2545    -54.8656     40.8095
          (       5.0963    257.0048     -0.7705 ) (      15.1795    256.9866     -0.7704 )
   14     1     -59.0528    -65.4758    -94.1694         -48.9590    -65.4314    -94.2533
          2     -75.4914     26.7286    -51.8933         -75.4509     36.7412    -51.9078
          3     -97.3276    -62.6908     30.9889         -97.3492    -62.6990     41.1322
          (      -0.4451    258.2692     -0.7732 ) (       9.6382    258.3697     -0.7719 )
   15     1      55.9575     -3.0362      3.1826          66.0513     -2.9918      3.0987
          2     -17.6893   -125.1904     94.7508         -17.6489   -115.1778     94.7364
          3      12.0272    116.1934     23.1844          12.0056    116.1851     33.3277
          (     -15.3495    258.7630     -0.8325 ) (      -5.2663    258.8083     -0.8325 )
   16     1     -29.9882     74.6091    -85.4840         -19.8944     74.6535    -85.5679
          2      72.9382     38.9915     47.9457          72.9786     49.0041     47.9312
          3     -92.2018     49.0308     60.1062         -92.2233     49.0226     70.2495
          (      23.0365    245.3685     -0.7544 ) (      33.1198    245.5141     -0.7536 )
   17     1      10.3812    -59.2586     60.3868          20.4750    -59.2143     60.3029
          2     -51.0869     70.2533     29.6469         -51.0464     80.2659     29.6324
          3      71.6887     48.3968     62.7827          71.6672     48.3886     72.9260
          (      47.8057    175.5076     -0.9448 ) (      57.8890    175.4338     -0.9437 )
   18     1      54.9663      2.1387      3.6941          65.0601      2.1831      3.6102
          2     -10.5615    -75.9431   -131.7214         -10.5210    -65.9305   -131.7358
          3       6.3836   -123.6682     37.6206           6.3620   -123.6764     47.7638
          (       5.5479    280.1449     -0.5224 ) (      15.6311    280.2054     -0.5225 )
   19     1     -35.4413    -66.8435   -100.2393         -25.3475    -66.7991   -100.3232
          2     -65.2737     23.7930    -50.7718         -65.2332     33.8056    -50.7862
          3    -104.0347    -44.9820     51.1435        -104.0563    -44.9902     61.2867
          (      13.1650    261.9074     -0.5762 ) (      23.2483    262.0131     -0.5750 )
   20     1     -37.6412     71.3110     91.7118         -27.5474     71.3554     91.6279
          2      72.1039     33.5399    -62.8201          72.1444     43.5525    -62.8345
          3     101.8481    -63.4797     48.5982         101.8266    -63.4879     58.7415
          (      14.8323    265.6127     -0.7120 ) (      24.9155    265.6007     -0.7119 )
   21     1      64.9124     -0.7474      0.4022          75.0062     -0.7030      0.3183
          2       6.7701   -101.6186    114.8559           6.8106    -91.6060    114.8414
          3       6.8587    113.6476     39.6253           6.8372    113.6394     49.7685
          (       0.9730    269.1882     -0.7065 ) (      11.0563    269.2321     -0.7065 )
   22     1      90.0905    -95.3357     99.8396         100.1843    -95.2913     99.7557
          2    -100.1475    210.9642     45.8747        -100.1071    220.9769     45.8603
          3      53.8427     40.6150     55.3103          53.8212     40.6068     65.4536
          (     118.7883    308.7076     -0.1496 ) (     128.8716    308.5271     -0.1496 )
   23     1     -26.6591     72.5734    -80.7460         -16.5653     72.6177    -80.8298
          2      72.8712     27.7163     41.6922          72.9116     37.7289     41.6777
          3     -85.4915     50.0165     36.8254         -85.5131     50.0083     46.9687
          (      12.6275    225.0660     -0.8165 ) (      22.7108    225.2226     -0.8154 )
   24     1      43.5134      4.9755      3.9302          53.6072      5.0199      3.8463
          2      13.4886    -99.5833   -121.8357          13.5290    -89.5707   -121.8502
          3       0.6279   -121.2525     17.3606           0.6063   -121.2607     27.5039
          (     -12.9031    270.3035     -0.6283 ) (      -2.8198    270.3889     -0.6281 )
   25     1     -41.4236     48.9499     92.2646         -31.3298     48.9943     92.1807
          2      60.9843     33.8690    -42.5128          61.0247     43.8816    -42.5273
          3     105.5342    -50.9968     39.1223         105.5126    -51.0050     49.2656
          (      10.5226    244.8882     -0.6368 ) (      20.6058    244.8585     -0.6366 )
   26     1      68.1540    -88.0035    -68.8654          78.2478    -87.9591    -68.9493
          2     -86.7520    179.3421    -33.9594         -86.7116    189.3548    -33.9738
          3     -51.7731    -25.7209     51.0227         -51.7947    -25.7291     61.1659
          (      99.5063    260.7557     -0.0579 ) (     109.5895    260.6791     -0.0591 )
   27     1     106.2583      2.8563      6.2883         116.3521      2.9007      6.2044
          2       5.7397    -87.9695    121.9057           5.7802    -77.9569    121.8913
          3       6.1402    107.4465     37.9287           6.1187    107.4383     48.0720
          (      18.7392    269.4076     -0.8880 ) (      28.8224    269.4242     -0.8884 )
   28     1     -31.5038     68.6520   -103.9945         -21.4100     68.6964   -104.0784
          2      63.4286     43.4810     52.9135          63.4691     53.4937     52.8991
          3    -106.7579     54.0202     46.2774        -106.7794     54.0120     56.4207
          (      19.4182    263.9368     -0.7013 ) (      29.5014    264.0708     -0.7006 )
   29     1     -50.4813    -64.2444     88.8070         -40.3875    -64.2000     88.7231
          2     -67.9545     40.6242     51.8730         -67.9141     50.6368     51.8585
          3      93.4206     63.7442     56.8926          93.3991     63.7360     67.0359
          (      15.6785    259.3434     -0.6741 ) (      25.7617    259.2749     -0.6733 )
   30     1      84.9286      2.2337     -2.9260          95.0224      2.2781     -3.0099
          2      10.0782    -28.0393    -55.1806          10.1186    -18.0267    -55.1950
          3       0.0191    -69.2744     73.8924          -0.0024    -69.2826     84.0357
          (      43.5939    161.8575     -0.7542 ) (      53.6771    161.9833     -0.7534 )
   31     1      -2.6915    -52.2376    -57.5093           7.4023    -52.1932    -57.5932
          2     -53.0070     71.0722    -26.8863         -52.9666     81.0848    -26.9008
          3     -60.7988    -30.0569     66.7705         -60.8204    -30.0651     76.9138
          (      45.0504    164.3438     -0.9522 ) (      55.1336    164.4055     -0.9510 )
   32     1     -37.8637     59.0572     93.5284         -27.7699     59.1016     93.4445
          2      61.2418     38.3624    -43.4850          61.2822     48.3750    -43.4995
          3     100.4483    -47.3147     54.4454         100.4268    -47.3229     64.5887
          (      18.3147    248.6709     -0.6320 ) (      28.3979    248.6504     -0.6318 )
   33     1      98.0406      0.7798     -0.0899         108.1344      0.8242     -0.1738
          2       2.0072    -56.7261    119.1273           2.0476    -46.7135    119.1128
          3       2.3270    117.9856     49.4208           2.3055    117.9774     59.5641
          (      30.2451    259.8908     -0.7814 ) (      40.3283    259.9213     -0.7815 )
   34     1     -53.0964    -66.5001     96.0419         -43.0026    -66.4558     95.9580
          2     -57.4549     21.7800     63.0682         -57.4145     31.7926     63.0538
          3     104.0967     57.8152     27.6677         104.0752     57.8070     37.8110
          (      -1.2162    261.0099     -0.6641 ) (       8.8670    260.9331     -0.6633 )
   35     1     -48.5577     63.1837   -101.4199         -38.4639     63.2280   -101.5038
          2      66.1859     47.3776     61.9643          66.2263     57.3902     61.9498
          3     -96.5804     57.6357     28.9092         -96.6020     57.6274     39.0525
          (       9.2430    257.9919     -0.7957 ) (      19.3263    258.0706     -0.7958 )
   36     1     223.4317      8.3962      1.2586         233.5255      8.4406      1.1747
          2       0.5844     16.4933    -76.2466           0.6248     26.5060    -76.2611
          3      20.5314    -45.1068     39.2251          20.5099    -45.1150     49.3684
          (      93.0500    258.3723      0.0428 ) (     103.1333    258.4056      0.0425 )
   37     1    1160.2727     -4.1938     -6.3168        1170.3665     -4.1494     -6.4007
          2      -0.4901   1163.8466     20.4759          -0.4496   1173.8592     20.4615
          3      -7.0996     22.8988   1200.6586          -7.1211     22.8906   1210.8019
          (    1174.9260     57.9478      0.8046 ) (    1185.0092     58.0358      0.8026 )
   38     1    1161.4873     -1.0251     -0.2397        1171.5811     -0.9807     -0.3236
          2      -0.1665   1158.3075      0.5269          -0.1261   1168.3201      0.5125
          3       0.1754      1.2841   1176.7330           0.1539      1.2759   1186.8763
          (    1165.5092     18.6204      0.6310 ) (    1175.5925     18.7317      0.6284 )
   39     1    1152.5654     -2.8854      2.8394        1162.6592     -2.8410      2.7555
          2      -2.8265   1151.3172      3.1818          -2.7861   1161.3298      3.1673
          3       2.6474      1.7058   1170.9265           2.6259      1.6975   1181.0698
          (    1158.2697     23.0992      0.4448 ) (    1168.3529     23.1243      0.4524 )
   40     1    1159.3358      7.7263      3.0782        1169.4296      7.7707      2.9944
          2       5.8021   1181.0563     -1.0979           5.8426   1191.0689     -1.1124
          3       3.9446     -3.3113   1179.2658           3.9231     -3.3195   1189.4091
          (    1173.2193     26.6744     -0.7164 ) (    1183.3025     26.6520     -0.7196 )
   41     1    1166.7720    -13.7964     -3.0210        1176.8658    -13.7520     -3.1049
          2      -9.4251   1175.5868      0.9003          -9.3847   1185.5994      0.8859
          3      -2.6072      0.7182   1178.0224          -2.6288      0.7100   1188.1656
          (    1173.4604     25.8364     -0.4554 ) (    1183.5436     25.7697     -0.4609 )
   42     1    1155.5269     -1.4317     -3.5802        1165.6207     -1.3873     -3.6641
          2      -3.2008   1153.5421     -0.2949          -3.1604   1163.5547     -0.3093
          3      -2.1992     -0.6213   1172.6077          -2.2208     -0.6295   1182.7510
          (    1160.5589     21.2648      0.5339 ) (    1170.6421     21.3510      0.5410 )
   43     1    1155.7400     -0.3115     -6.2135        1165.8338     -0.2671     -6.2973
          2      -0.4476   1149.8640    -25.5491          -0.4072   1159.8767    -25.5636
          3      -7.8962    -30.2142   1191.5047          -7.9178    -30.2224   1201.6479
          (    1165.7029     70.9586      0.4269 ) (    1175.7861     71.0632      0.4268 )
   44     1    1143.4564      3.8858      9.6991        1153.5502      3.9301      9.6152
          2       6.1230   1149.5535     -6.3693           6.1634   1159.5662     -6.3838
          3       7.1413     -2.9513   1169.7253           7.1198     -2.9595   1179.8686
          (    1154.2451     34.8730      0.1618 ) (    1164.3283     34.9163      0.1628 )
   45     1    2776.6793     -3.4190     -0.1264        2786.7731     -3.3746     -0.2102
          2      -3.1555   2796.2867     13.9704          -3.1151   2806.2993     13.9560
          3       1.8441      6.3490   2626.2767           1.8225      6.3408   2636.4199
          (    2733.0809    171.7312     -0.7530 ) (    2743.1641    171.5881     -0.7539 )
   46     1    2781.5831    -12.5671     -1.7331        2791.6769    -12.5228     -1.8170
          2     -19.4701   2805.5761    -45.9489         -19.4297   2815.5888    -45.9633
          3      -8.7107    -17.7247   2626.4282          -8.7322    -17.7329   2636.5715
          (    2737.8625    196.7787     -0.5769 ) (    2747.9457    196.6424     -0.5780 )
   47     1    2774.3379    -10.3054     17.5528        2784.4317    -10.2610     17.4689
          2      -9.2150   2782.4210      3.3734          -9.1746   2792.4336      3.3589
          3      28.0389     -1.1194   2632.8010          28.0174     -1.1276   2642.9442
          (    2729.8533    160.7525     -0.7578 ) (    2739.9365    160.5930     -0.7587 )
   48     1    2751.0048     13.5418      9.9508        2761.0986     13.5862      9.8669
          2      26.9315   2793.7834    -46.7682          26.9719   2803.7960    -46.7827
          3       9.6929    -21.1872   2623.1375           9.6713    -21.1954   2633.2808
          (    2722.6419    191.0114     -0.3728 ) (    2732.7251    190.9270     -0.3724 )
   49     1    2783.6966     -1.0179     13.5606        2793.7904     -0.9735     13.4767
          2     -10.8050   2780.1818      0.6343         -10.7646   2790.1944      0.6198
          3      11.9848      2.3305   2639.3001          11.9633      2.3223   2649.4433
          (    2734.3928    150.5653     -0.8352 ) (    2744.4760    150.4374     -0.8357 )
   50     1    2783.4265     -8.3570    -14.7261        2793.5203     -8.3126    -14.8100
          2      -1.0695   2773.9732     17.4598          -1.0291   2783.9858     17.4454
          3      -6.7239      8.8265   2629.5859          -6.7454      8.8183   2639.7292
          (    2728.9952    159.1109     -0.8189 ) (    2739.0784    159.0295     -0.8189 )
   51     1    2828.1011     15.0774     22.7236        2838.1949     15.1218     22.6397
          2       5.7532   2741.7419    -43.0535           5.7937   2751.7546    -43.0680
          3      -8.0883    -27.0434   2625.7655          -8.1099    -27.0516   2635.9088
          (    2731.8695    213.8516     -0.2639 ) (    2741.9527    213.8208     -0.2630 )
   52     1    2790.8154     -3.3995      9.0021        2800.9092     -3.3551      8.9182
          2      -5.9709   2750.2872     30.7658          -5.9304   2760.2998     30.7513
          3      -4.9786     28.6658   2634.7171          -5.0001     28.6576   2644.8604
          (    2725.2732    163.8969     -0.5805 ) (    2735.3565    163.8370     -0.5796 )
   53     1    2787.6701      1.3618     28.8854        2797.7639      1.4062     28.8015
          2      20.3247   2853.2696     51.5383          20.3651   2863.2822     51.5239
          3       0.3457     23.7867   2617.7176           0.3242     23.7785   2627.8608
          (    2752.8858    250.5281     -0.4001 ) (    2762.9690    250.4027     -0.4001 )
   54     1    2802.0349     -2.7218    -38.2820        2812.1287     -2.6774    -38.3659
          2      -8.7308   2784.7147     25.7172          -8.6904   2794.7273     25.7028
          3      -3.7936     11.1923   2623.9221          -3.8152     11.1841   2634.0653
          (    2736.8905    187.8230     -0.7476 ) (    2746.9738    187.7624     -0.7473 )
   55     1    2762.0282     33.6253    -47.4655        2772.1220     33.6697    -47.5494
          2      27.1853   2789.7103    -20.1503          27.2257   2799.7229    -20.1648
          3     -16.9912      1.0912   2614.2011         -17.0127      1.0830   2624.3443
          (    2721.9798    205.2333     -0.3490 ) (    2732.0631    205.2038     -0.3484 )
   56     1    2814.6124    -18.2343     19.1983        2824.7062    -18.1899     19.1144
          2     -13.9387   2771.3685     18.6953         -13.8982   2781.3812     18.6808
          3      -2.6656     15.0299   2627.8597          -2.6871     15.0217   2638.0029
          (    2737.9469    194.6096     -0.4710 ) (    2748.0301    194.5193     -0.4705 )
   57     1    5075.8551      5.7971    353.7502        5085.9489      5.8415    353.6664
          2     -11.3863   4388.1748    122.6207         -11.3459   4398.1875    122.6062
          3     347.9545    109.0719   9625.4551         347.9330    109.0637   9635.5983
          (    6363.1617   5269.4299      0.7481 ) (    6373.2449   5269.5499      0.7481 )
   58     1    4951.4601     17.8736   -594.1821        4961.5540     17.9180   -594.2660
          2      31.4233   4824.7839   -452.9228          31.4637   4834.7965   -452.9373
          3    -572.9612   -461.9861   9370.9956        -572.9827   -461.9943   9381.1389
          (    6382.4132   4722.4296      0.9502 ) (    6392.4965   4722.5490      0.9502 )
   59     1    9538.0532    -17.5491     -8.6065        9548.1470    -17.5047     -8.6904
          2     -23.4224   9526.2928     -0.7997         -23.3820   9536.3055     -0.8141
          3     -16.2144    -11.8409   9587.7051         -16.2360    -11.8491   9597.8484
          (    9550.6837     81.8192     -0.0676 ) (    9560.7670     81.9103     -0.0649 )
   60     1    9562.4536     30.5105     27.9106        9572.5474     30.5549     27.8267
          2      34.4983   9614.1187     43.4712          34.5387   9624.1313     43.4568
          3       9.5496     32.0601   9711.4278           9.5281     32.0519   9721.5710
          (    9629.3334    182.5242      0.2858 ) (    9639.4166    182.5855      0.2855 )
```

The susceptibility's mean is -557.9. For a cell of 929.8 Å³ that is -0.996×10⁻⁶ by volume, so the sample's own field adds −(8π/3) × (-0.996) = 8.35 ppm. Atom 1's tensor without that term has the diagonal 88.08, 195.74, 49.63, whose mean is 111.15. With the term, and averaged over like atoms, O1 has 119.50 ppm. Like atoms differ by at most 0.00 ppm before they are averaged.

| Site | σ₁₁ | σ₂₂ | σ₃₃ | Isotropic |
| --- | --- | --- | --- | --- |
| O1 | -16.3 | 125.5 | 249.4 | 119.5 |
| O2 | -137.1 | 106.5 | 121.3 | 30.2 |
| O3 | -128.2 | 66.4 | 108.2 | 15.5 |
| O4 | -134.4 | 85.0 | 134.0 | 28.2 |
| O5 | -140.3 | 88.3 | 109.2 | 19.1 |
| O6 | -120.6 | 98.4 | 121.0 | 32.9 |
| O7 | -128.4 | 95.5 | 125.7 | 31.0 |
| O8 | -56.5 | 91.7 | 110.3 | 48.5 |
| O9 | -121.1 | 91.2 | 126.8 | 32.3 |
| O10 | -141.9 | 79.1 | 106.7 | 14.6 |
| O11 | -147.8 | 76.1 | 119.8 | 16.0 |
| O12 | -125.9 | 102.7 | 117.1 | 31.3 |
| O13 | -148.0 | 79.4 | 108.9 | 13.4 |
| O14 | -154.5 | 74.4 | 103.8 | 7.9 |
| O15 | -172.3 | 64.8 | 86.5 | -7.0 |
| O16 | -122.2 | 93.1 | 123.3 | 31.4 |
| O17 | -59.2 | 111.4 | 116.3 | 56.2 |
| O18 | -150.6 | 62.7 | 129.6 | 13.9 |
| O19 | -134.6 | 71.8 | 127.4 | 21.5 |
| O20 | -141.1 | 86.2 | 124.5 | 23.2 |
| O21 | -157.0 | 72.7 | 112.2 | 9.3 |
| O22 | -34.9 | 142.5 | 273.7 | 127.1 |
| O23 | -122.2 | 82.2 | 102.9 | 21.0 |
| O24 | -168.0 | 52.1 | 102.3 | -4.6 |
| O25 | -129.5 | 70.8 | 115.3 | 18.9 |
| O26 | -25.0 | 112.9 | 235.7 | 107.9 |
| O27 | -147.5 | 106.9 | 121.9 | 27.1 |
| O28 | -135.1 | 89.4 | 128.9 | 27.8 |
| O29 | -134.7 | 82.2 | 124.6 | 24.0 |
| O30 | -49.4 | 92.6 | 112.6 | 51.9 |
| O31 | -54.9 | 105.5 | 109.5 | 53.4 |
| O32 | -123.8 | 79.0 | 124.8 | 26.7 |
| O33 | -125.2 | 106.3 | 134.7 | 38.6 |
| O34 | -152.2 | 64.9 | 108.8 | 7.1 |
| O35 | -145.6 | 86.0 | 112.4 | 17.6 |
| O36 | -26.0 | 97.7 | 232.4 | 101.4 |
| K1 | 1162.0 | 1167.7 | 1220.0 | 1183.3 |
| K2 | 1166.5 | 1169.9 | 1185.2 | 1173.9 |
| K3 | 1156.8 | 1163.2 | 1179.9 | 1166.6 |
| K4 | 1165.1 | 1188.0 | 1191.7 | 1181.6 |
| K5 | 1166.9 | 1185.8 | 1192.7 | 1181.8 |
| K6 | 1160.1 | 1165.1 | 1181.5 | 1168.9 |
| K7 | 1143.6 | 1164.0 | 1214.6 | 1174.0 |
| K8 | 1146.1 | 1160.7 | 1181.0 | 1162.6 |
| Sb1 | 2634.1 | 2784.5 | 2805.7 | 2741.4 |
| Sb2 | 2628.9 | 2784.1 | 2825.6 | 2746.2 |
| Sb3 | 2637.6 | 2778.8 | 2798.2 | 2738.2 |
| Sb4 | 2623.7 | 2754.7 | 2814.6 | 2731.0 |
| Sb5 | 2646.6 | 2784.6 | 2797.0 | 2742.7 |
| Sb6 | 2636.1 | 2780.7 | 2795.2 | 2737.3 |
| Sb7 | 2623.9 | 2759.0 | 2837.7 | 2740.2 |
| Sb8 | 2635.9 | 2765.3 | 2799.7 | 2733.6 |
| Sb9 | 2619.3 | 2794.6 | 2869.7 | 2761.2 |
| Sb10 | 2628.0 | 2792.0 | 2815.7 | 2745.2 |
| Sb11 | 2615.8 | 2754.2 | 2821.0 | 2730.3 |
| Sb12 | 2633.8 | 2776.8 | 2828.3 | 2746.3 |
| Au1 | 4393.7 | 5057.5 | 9663.3 | 6371.5 |
| Au2 | 4777.3 | 4895.1 | 9499.9 | 6390.8 |
| Tl1 | 9517.2 | 9560.8 | 9599.1 | 9559.0 |
| Tl2 | 9555.1 | 9620.3 | 9737.7 | 9637.7 |

The coarser mesh makes the crystal repeat after at least 9.3 Å, with 1 k-points. On it r²SCAN-L's least direct gap is 2.78 eV. VASP's susceptibility, in 10⁻⁶ cm³ per mole of cells, and its tensors, in ppm, are:

```
Approximate magnetic susceptibility, vGv (10^-6 cm^3/mole)
     1       -544.631652         -6.614200          7.456115
     2         -8.060545       -497.721389          0.757604
     3          6.055389         -0.351661       -574.508948

CSA tensor (J. Mason, Solid State Nucl. Magn. Reson. 2, 285 (1993))
  for chemical shielding  (including the isotropic core contribution)
  BDIR labels direction of applied magnetic field (i.e. B0)
  For BDIR==1, B0 along x-axis, etc.
  Induced field listed along cartesian directions for each BDIR
 ------------------------------------------------------------------------------------------
                 EXCLUDING G=0 CONTRIBUTION              INCLUDING G=0 CONTRIBUTION
 ------------------------------------------------------------------------------------------
  ion  BDIR            X           Y           Z                X           Y           Z
          (   iso_shield        span        skew ) (   iso_shield        span        skew )
 ------------------------------------------------------------------------------------------
    1     1     123.0331     66.2028     91.6730         132.8497     66.3707     91.5463
          2     123.0755    231.5184    -45.1158         123.2860    240.5620    -45.1140
          3      40.1655    -53.6103    130.2881          40.0571    -53.5844    140.2891
          (     161.6132    275.4448     -0.2666 ) (     171.2336    275.1146     -0.2684 )
    2     1     -38.0460    -98.1396    -89.2034         -28.2294    -97.9718    -89.3301
          2    -109.6950     54.8910    -55.1559        -109.4845     63.9346    -55.1541
          3     -82.1710    -44.2763     33.8552         -82.2793    -44.2504     43.8562
          (      16.9001    279.5638     -0.7277 ) (      26.5204    278.9789     -0.7329 )
    3     1      77.8650    -43.5984     41.7143          87.6816    -43.4306     41.5876
          2     -25.5735     17.4476     85.0676         -25.3630     26.4912     85.0694
          3       9.8927    129.1061    111.0478           9.7843    129.1321    121.0488
          (      68.7868    246.7437     -0.2668 ) (      78.4072    246.9930     -0.2668 )
    4     1      13.2769     32.7723    -96.6510          23.0935     32.9402    -96.7777
          2      61.0188     56.9851     75.5550          61.2293     66.0287     75.5569
          3    -117.4353     73.3810    161.8204        -117.5436     73.4069    171.8214
          (      77.3608    316.0027     -0.0892 ) (      86.9812    316.5009     -0.0875 )
    5     1     -77.3827   -100.9003     81.5869         -67.5661   -100.7324     81.4602
          2    -101.2931     46.5883     49.3173        -101.0826     55.6319     49.3191
          3      79.9037     51.8412     -5.1143          79.7953     51.8672      4.8867
          (     -11.9695    287.9925     -0.5943 ) (      -2.3492    287.1464     -0.5987 )
    6     1     100.7067    -19.6810      1.2766         110.5232    -19.5131      1.1499
          2     -10.1635    -20.6976   -108.1874          -9.9530    -11.6540   -108.1856
          3       8.4592   -126.0746    154.4220           8.3508   -126.0486    164.4230
          (      78.1437    294.2498     -0.2261 ) (      87.7641    294.7480     -0.2280 )
    7     1     -46.3450   -100.8975    -78.9502         -36.5285   -100.7296    -79.0769
          2    -100.1937     37.9042    -52.1751         -99.9832     46.9478    -52.1733
          3     -88.1696    -49.5837     11.1284         -88.2779    -49.5577     21.1294
          (       0.8959    272.0186     -0.7016 ) (      10.5162    271.4274     -0.7070 )
    8     1      22.2900     24.1385     59.7649          32.1066     24.3063     59.6383
          2      41.8610     60.3578    -49.6981          42.0715     69.4014    -49.6963
          3      78.7587    -50.8699    171.6791          78.6504    -50.8440    181.6800
          (      84.7756    240.1340      0.0722 ) (      94.3960    240.3710      0.0743 )
    9     1     112.8332    -45.9917     14.2805         122.6498    -45.8238     14.1538
          2     -27.1840      4.2665     91.5201         -26.9735     13.3101     91.5219
          3      21.8802    116.9409    182.5362          21.7718    116.9669    192.5372
          (      99.8786    284.2951     -0.2420 ) (     109.4990    284.8028     -0.2422 )
   10     1     -57.1776   -119.4041     92.7677         -47.3611   -119.2363     92.6410
          2    -110.5739     33.0420     36.2083        -110.3634     42.0856     36.2101
          3      70.3788     32.2240    -20.1292          70.2704     32.2500    -10.1282
          (     -14.7549    296.6813     -0.3871 ) (      -5.1346    295.9329     -0.3901 )
   11     1     -16.2905     33.0603    -82.8103          -6.4740     33.2282    -82.9370
          2      17.3176     57.3599     48.2816          17.5281     66.4035     48.2834
          3    -152.8408     55.8052    115.5565        -152.9491     55.8311    125.5574
          (      52.2086    293.1457     -0.1228 ) (      61.8290    293.5032     -0.1194 )
   12     1     105.0615    -17.4184      7.4315         114.8780    -17.2506      7.3049
          2     -26.1134    -54.0862   -101.2968         -25.9029    -45.0426   -101.2950
          3       1.6924   -110.3742    127.1287           1.5841   -110.3482    137.1297
          (      59.3680    282.6082     -0.4754 ) (      68.9884    283.1138     -0.4772 )
   13     1      12.0711     41.2039    120.0067          21.8876     41.3718    119.8800
          2      26.9159     67.5085    -72.6349          27.1264     76.5521    -72.6331
          3     141.5448    -79.0611    127.8167         141.4364    -79.0352    137.8177
          (      69.1321    329.9577     -0.1279 ) (      78.7525    329.9411     -0.1258 )
   14     1     -98.8371    -76.5276    -86.2462         -89.0206    -76.3597    -86.3729
          2     -93.2442     -1.5789    -61.7037         -93.0337      7.4647    -61.7019
          3     -87.0196    -52.1438      4.5146         -87.1280    -52.1178     14.5156
          (     -31.9672    259.5008     -0.8934 ) (     -22.3468    259.5102     -0.8903 )
   15     1      64.9502    -19.6363     -1.9012          74.7668    -19.4685     -2.0279
          2     -49.5306    -68.8237    102.3440         -49.3201    -59.7801    102.3458
          3      15.2212    146.2027    122.3757          15.1129    146.2286    132.3767
          (      39.5007    320.0846     -0.2855 ) (      49.1211    320.6023     -0.2861 )
   16     1      -3.6802     49.7283    -91.9321           6.1363     49.8961    -92.0588
          2      42.8490     56.5918     58.1528          43.0595     65.6354     58.1546
          3    -116.5990     52.9698    164.3975        -116.7074     52.9957    174.3985
          (      72.4364    305.2058     -0.0909 ) (      82.0567    305.7063     -0.0884 )
   17     1     -11.9147    -97.8309     48.2777          -2.0982    -97.6631     48.1510
          2     -75.4009     71.8438     24.4324         -75.1904     80.8874     24.4342
          3      59.6814     38.9804     31.7940          59.5731     39.0063     41.7950
          (      30.5744    222.9366     -0.4259 ) (      40.1947    222.1425     -0.4309 )
   18     1      73.1605     21.0803     23.0447          82.9770     21.2482     22.9180
          2      -5.3038    -35.7784   -127.3625          -5.0933    -26.7348   -127.3607
          3      17.9214   -150.2594    144.8947          17.8131   -150.2334    154.8957
          (      60.7589    334.1168     -0.1125 ) (      70.3793    334.5965     -0.1145 )
   19     1     -58.7866    -92.2888    -94.4588         -48.9700    -92.1210    -94.5855
          2     -68.7404     14.6572    -44.9425         -68.5299     23.7008    -44.9407
          3    -117.3241    -62.7984     -5.7953        -117.4325    -62.7725      4.2057
          (     -16.6416    266.7613     -0.8460 ) (      -7.0212    266.8712     -0.8413 )
   20     1      -5.0912     43.2710     96.9360           4.7254     43.4388     96.8093
          2      33.3588     66.5786    -68.2373          33.5693     75.6222    -68.2355
          3     134.6092    -68.9264    148.1999         134.5009    -68.9005    158.2009
          (      69.8958    318.4175     -0.1142 ) (      79.5161    318.4619     -0.1119 )
   21     1      74.8443     -6.2867      4.4710          84.6608     -6.1188      4.3443
          2      -0.1879    -52.3820    123.7750           0.0226    -43.3384    123.7768
          3      16.0513    142.3251    139.8681          15.9429    142.3510    149.8690
          (      54.1101    329.0149     -0.1877 ) (      63.7305    329.5794     -0.1890 )
   22     1      79.2114   -112.1774     97.2524          89.0280   -112.0096     97.1257
          2    -109.9727    242.3860     53.8826        -109.7622    251.4296     53.8844
          3      52.5861     33.3094     46.1102          52.4778     33.3353     56.1111
          (     122.5692    351.5205      0.0069 ) (     132.1896    350.5826      0.0051 )
   23     1      -6.4698     45.1378    -87.7450           3.3467     45.3056    -87.8717
          2      49.6516     36.9536     40.5034          49.8621     45.9972     40.5053
          3     -99.3617     72.1780    124.7886         -99.4700     72.2040    134.7896
          (      51.7575    271.7555     -0.1718 ) (      61.3778    272.2795     -0.1693 )
   24     1      22.5851    -15.0638    -21.4318          32.4016    -14.8960    -21.5585
          2      -9.1299    -54.8743   -111.4741          -8.9194    -45.8307   -111.4723
          3      30.1486   -157.6576     67.1614          30.0403   -157.6317     77.1624
          (      11.6241    296.6700     -0.1066 ) (      21.2444    297.0009     -0.1087 )
   25     1      -6.0531     39.8479     98.4301           3.7635     40.0157     98.3035
          2       5.7152     38.3179    -12.9617           5.9257     47.3615    -12.9599
          3      98.1550   -116.4186    110.2219          98.0467   -116.3927    120.2228
          (      47.4956    266.8881      0.0135 ) (      57.1159    266.9052      0.0158 )
   26     1      88.8784   -148.6922    -90.8202          98.6949   -148.5244    -90.9469
          2    -167.9092    267.6563    -53.5382        -167.6987    276.6999    -53.5364
          3       7.1403     24.7765     35.6185           7.0320     24.8025     45.6195
          (     130.7177    391.9042      0.5148 ) (     140.3381    391.2197      0.5127 )
   27     1     100.5468     -8.5528      2.9115         110.3634     -8.3849      2.7848
          2      -9.5959    -48.3593    129.3308          -9.3854    -39.3157    129.3326
          3       2.8986    128.0060    105.3598           2.7902    128.0320    115.3608
          (      52.5158    300.1932     -0.4834 ) (      62.1362    300.6898     -0.4844 )
   28     1       2.1681     36.5291   -108.2218          11.9847     36.6970   -108.3485
          2      31.4630     68.8597     59.3320          31.6735     77.9033     59.3338
          3    -126.3055     61.6912    147.0596        -126.4138     61.7172    157.0606
          (      72.6958    308.2373     -0.0973 ) (      82.3162    308.6466     -0.0946 )
   29     1     -33.3684    -96.7800     73.5460         -23.5518    -96.6121     73.4193
          2    -122.8804     38.0366     61.4190        -122.6699     47.0802     61.4208
          3      84.5365     72.5224      8.3699          84.4281     72.5484     18.3709
          (       4.3460    291.0454     -0.6415 ) (      13.9664    290.3132     -0.6457 )
   30     1      86.2279    -17.2744    -10.3872          96.0444    -17.1066    -10.5139
          2     -15.0591     11.4314    -66.9137         -14.8486     20.4750    -66.9119
          3     -13.8384    -92.7098    191.3563         -13.9467    -92.6839    201.3573
          (      96.3385    244.2338      0.0844 ) (     105.9589    244.8807      0.0828 )
   31     1     -45.2290   -101.2120    -55.3482         -35.4124   -101.0441    -55.4748
          2    -116.4012     53.6348    -37.6876        -116.1907     62.6784    -37.6858
          3     -48.5011    -22.2162     20.5631         -48.6095    -22.1902     30.5641
          (       9.6563    261.7376     -0.3832 ) (      19.2767    261.1137     -0.3887 )
   32     1       3.2971     32.1233     87.2145          13.1137     32.2912     87.0879
          2      47.4987     49.7180    -54.5322          47.7092     58.7616    -54.5304
          3     104.7942    -70.8988    170.4572         104.6859    -70.8729    180.4581
          (      74.4908    297.8432      0.0209 ) (      84.1111    298.0263      0.0229 )
   33     1     103.8761    -26.5693     -1.8691         113.6927    -26.4015     -1.9958
          2      -8.7144    -10.8259    130.9300          -8.5039     -1.7823    130.9318
          3       9.9721    141.1179    149.4782           9.8637    141.1438    159.4792
          (      80.8428    317.5369     -0.2301 ) (      90.4632    318.0044     -0.2313 )
   34     1     -65.9447    -93.4953     86.8110         -56.1281    -93.3274     86.6843
          2     -95.2743     22.4041     77.4505         -95.0638     31.4477     77.4523
          3      78.8801     39.0541     13.5178          78.7718     39.0801     23.5188
          (     -10.0076    262.6125     -0.8640 ) (      -0.3872    261.8440     -0.8693 )
   35     1      10.5784     21.9082   -115.2124          20.3949     22.0761   -115.3391
          2      40.5484    122.8263     73.1707          40.7589    131.8699     73.1725
          3    -114.6945     75.7199    108.0683        -114.8029     75.7459    118.0693
          (      80.4910    299.5405     -0.3695 ) (      90.1114    299.6633     -0.3685 )
   36     1     282.9961      4.6061     11.0087         292.8127      4.7739     10.8820
          2     -42.6756     66.3504    -86.9836         -42.4651     75.3940    -86.9818
          3      42.5111    -73.8075    147.7068          42.4028    -73.7816    157.7078
          (     165.6845    277.1771     -0.2205 ) (     175.3048    277.5427     -0.2228 )
   37     1    1162.2956    -12.6102     -6.2458        1172.1122    -12.4423     -6.3725
          2     -16.3257   1191.9454     27.1975         -16.1152   1200.9890     27.1993
          3     -23.0257     33.4607   1185.6635         -23.1341     33.4867   1195.6645
          (    1179.9682     70.6815      0.9017 ) (    1189.5885     70.4253      0.9049 )
   38     1    1160.1457    -24.9375    -11.8266        1169.9623    -24.7697    -11.9533
          2     -21.4930   1178.5698     -3.0214         -21.2825   1187.6134     -3.0196
          3      -9.3063     -4.3399   1185.0797          -9.4147     -4.3139   1195.0806
          (    1174.5984     53.6982     -0.6782 ) (    1184.2188     53.3027     -0.6935 )
   39     1    1156.6134    -19.9381      4.4587        1166.4299    -19.7702      4.3320
          2     -15.6133   1168.2920      2.1078         -15.4028   1177.3356      2.1096
          3       5.5820      0.8689   1171.9773           5.4737      0.8948   1181.9783
          (    1165.6275     38.6022     -0.5324 ) (    1175.2479     37.9845     -0.5665 )
   40     1    1155.5509    -10.9899      7.6102        1165.3675    -10.8221      7.4835
          2     -15.7718   1208.5806      7.9320         -15.5613   1217.6242      7.9338
          3       7.9766      7.4652   1186.8376           7.8682      7.4912   1196.8386
          (    1183.6564     63.1152     -0.2039 ) (    1193.2767     62.2630     -0.2187 )
   41     1    1172.2536    -33.0375    -15.4830        1182.0702    -32.8697    -15.6097
          2     -29.0872   1199.6376     -3.4589         -28.8767   1208.6812     -3.4571
          3     -10.0416     -3.5679   1187.8502         -10.1500     -3.5419   1197.8512
          (    1186.5805     72.4399     -0.1965 ) (    1196.2009     71.8581     -0.2127 )
   42     1    1156.1043    -20.6636      7.8936        1165.9208    -20.4957      7.7669
          2     -22.8170   1173.3784      8.8042         -22.6065   1182.4220      8.8060
          3       9.3868      6.6972   1182.2036           9.2784      6.7232   1192.2046
          (    1170.5621     50.4484     -0.8335 ) (    1180.1825     49.9173     -0.8525 )
   43     1    1142.5395    -10.6823     -4.4740        1152.3561    -10.5144     -4.6007
          2      -5.9949   1152.0559    -22.8164          -5.7844   1161.0995    -22.8145
          3       1.0742    -31.6824   1258.7432           0.9659    -31.6565   1268.7442
          (    1184.4462    129.9146      0.7342 ) (    1194.0666    130.1883      0.7412 )
   44     1    1146.6488     -8.8534     15.3637        1156.4654     -8.6856     15.2370
          2      -0.8809   1170.6838     -4.6442          -0.6704   1179.7274     -4.6424
          3       8.7072     -3.2910   1174.6224           8.5989     -3.2650   1184.6233
          (    1163.9850     39.9659     -0.3272 ) (    1173.6054     39.6941     -0.3020 )
   45     1    2762.6580    -20.4929     15.7965        2772.4745    -20.3251     15.6698
          2     -15.5883   2822.1983     26.7728         -15.3778   2831.2419     26.7746
          3      16.1211     33.5717   2662.3892          16.0127     33.5977   2672.3902
          (    2749.0818    177.4882     -0.2293 ) (    2758.7022    176.5163     -0.2339 )
   46     1    2789.9372    -44.7774    -22.8214        2799.7538    -44.6096    -22.9481
          2     -48.7546   2788.2253    -54.9754         -48.5441   2797.2689    -54.9736
          3     -57.4836    -18.1877   2672.6755         -57.5920    -18.1617   2682.6765
          (    2750.2793    192.9167     -0.3363 ) (    2759.8997    192.3293     -0.3392 )
   47     1    2779.9124    -35.2067     32.8735        2789.7289    -35.0389     32.7468
          2     -42.2819   2808.3936      7.0870         -42.0714   2817.4372      7.0888
          3      82.2094      8.3657   2667.2793          82.1010      8.3916   2677.2803
          (    2751.8618    200.3367     -0.3487 ) (    2761.4822    199.4682     -0.3501 )
   48     1    2778.0730    -39.8492    -36.7733        2787.8895    -39.6814    -36.9000
          2     -16.2949   2810.7090     -3.3424         -16.0844   2819.7526     -3.3406
          3     -13.5278    -31.9342   2628.0139         -13.6361    -31.9083   2638.0149
          (    2738.9320    205.5829     -0.4326 ) (    2748.5523    204.6989     -0.4377 )
   49     1    2773.4382    -22.9396     37.4607        2783.2548    -22.7718     37.3341
          2     -31.3689   2806.7798     -2.3764         -31.1584   2815.8234     -2.3746
          3      51.4074     46.7931   2673.7723          51.2991     46.8191   2683.7732
          (    2751.3301    171.2007     -0.5225 ) (    2760.9505    170.2326     -0.5277 )
   50     1    2803.1568    -16.9705    -25.0813        2812.9733    -16.8026    -25.2080
          2     -32.5130   2795.5226      8.2508         -32.3025   2804.5662      8.2526
          3     -46.9061      2.4097   2691.9853         -47.0144      2.4357   2701.9863
          (    2763.5549    150.1897     -0.2854 ) (    2773.1753    149.7156     -0.2837 )
   51     1    2839.2738    -10.1699     36.6304        2849.0904    -10.0020     36.5037
          2     -20.5451   2763.8176    -39.2564         -20.3346   2772.8612    -39.2546
          3      32.5413    -21.7826   2682.3353          32.4330    -21.7567   2692.3363
          (    2761.8089    184.5066     -0.0684 ) (    2771.4293    184.1967     -0.0628 )
   52     1    2774.6860    -42.2588    -14.9705        2784.5026    -42.0910    -15.0972
          2     -18.1988   2792.7478     23.5901         -17.9883   2801.7914     23.5920
          3     -20.1945    -15.8193   2688.3604         -20.3029    -15.7933   2698.3614
          (    2751.9314    131.8595     -0.0512 ) (    2761.5518    131.0906     -0.0541 )
   53     1    2789.2393    -23.0180     55.2440        2799.0559    -22.8502     55.1173
          2      -2.0809   2875.7512     40.1587          -1.8704   2884.7948     40.1605
          3      33.0891     30.5500   2668.3053          32.9808     30.5760   2678.3063
          (    2777.7653    234.2063     -0.3314 ) (    2787.3857    233.2176     -0.3348 )
   54     1    2814.7717    -24.1577    -50.4523        2824.5883    -23.9899    -50.5790
          2     -64.8144   2797.9820     13.0912         -64.6039   2807.0256     13.0930
          3     -56.0356      3.6881   2655.6924         -56.1439      3.7140   2665.6933
          (    2756.1487    223.0736     -0.1414 ) (    2765.7691    222.6014     -0.1400 )
   55     1    2807.6552     -9.9408      5.1013        2817.4718     -9.7730      4.9747
          2     -31.2848   2813.4697    -35.1059         -31.0744   2822.5133    -35.1041
          3      13.4939      1.7421   2663.3092          13.3856      1.7681   2673.3102
          (    2761.4780    172.2995     -0.4942 ) (    2771.0984    171.4722     -0.4976 )
   56     1    2810.9004    -45.8988      6.1471        2820.7170    -45.7310      6.0204
          2      -9.0165   2804.5965      9.6249          -8.8060   2813.6400      9.6267
          3     -29.5236    -17.3065   2679.5158         -29.6319    -17.2806   2689.5167
          (    2765.0042    157.4711     -0.3089 ) (    2774.6246    156.7988     -0.3094 )
   57     1    5204.0940    -83.5018    329.0087        5213.9106    -83.3340    328.8820
          2    -125.3937   4422.2055    129.8197        -125.1832   4431.2491    129.8215
          3     324.9912    171.9835   9330.8548         324.8829    172.0095   9340.8558
          (    6319.0515   4959.8794      0.6795 ) (    6328.6718   4960.7463      0.6793 )
   58     1    5111.9921   -125.9897   -590.6687        5121.8087   -125.8219   -590.7954
          2    -107.2367   5010.7306   -441.7328        -107.0262   5019.7742   -441.7310
          3    -618.4574   -332.8784   8636.3482        -618.5658   -332.8524   8646.3492
          (    6253.0237   3957.6239      0.8193 ) (    6262.6440   3958.0922      0.8195 )
   59     1    9520.0158    -41.0462     44.4019        9529.8324    -40.8784     44.2753
          2     -79.8205   9529.5796     38.4171         -79.6100   9538.6232     38.4189
          3     -26.9425    -52.9121   9554.6108         -27.0508    -52.8862   9564.6118
          (    9534.7354    124.9403     -0.3897 ) (    9544.3558    124.5267     -0.3994 )
   60     1    9505.2586    -44.8243    -24.4095        9515.0751    -44.6565    -24.5362
          2      22.6120   9696.1354    -18.9044          22.8225   9705.1790    -18.9026
          3     -33.7098     24.8343   9735.6239         -33.8181     24.8603   9745.6249
          (    9645.6726    238.5978     -0.6364 ) (    9655.2930    238.8049     -0.6285 )
```

The susceptibility's mean is -539.0. For a cell of 929.8 Å³ that is -0.963×10⁻⁶ by volume, so the sample's own field adds −(8π/3) × (-0.963) = 8.06 ppm. Atom 1's tensor without that term has the diagonal 123.03, 231.52, 130.29, whose mean is 161.61. With the term, and averaged over like atoms, O1 has 169.68 ppm. Like atoms differ by at most 0.00 ppm before they are averaged.

| Site | σ₁₁ | σ₂₂ | σ₃₃ | Isotropic |
| --- | --- | --- | --- | --- |
| O1 | 19.8 | 194.4 | 294.8 | 169.7 |
| O2 | -148.7 | 93.2 | 130.4 | 25.0 |
| O3 | -57.6 | 98.8 | 189.4 | 76.9 |
| O4 | -77.4 | 94.5 | 239.2 | 85.4 |
| O5 | -176.2 | 53.5 | 111.0 | -3.9 |
| O6 | -72.4 | 108.5 | 222.5 | 86.2 |
| O7 | -158.8 | 73.0 | 112.7 | 9.0 |
| O8 | -24.4 | 86.8 | 216.1 | 92.8 |
| O9 | -46.0 | 130.9 | 239.0 | 107.9 |
| O10 | -174.0 | 31.9 | 122.1 | -6.7 |
| O11 | -92.3 | 71.8 | 201.3 | 60.3 |
| O12 | -96.7 | 112.4 | 186.6 | 67.4 |
| O13 | -94.7 | 90.9 | 235.4 | 77.2 |
| O14 | -192.3 | 53.1 | 67.4 | -23.9 |
| O15 | -128.0 | 78.1 | 192.7 | 47.6 |
| O16 | -76.8 | 89.4 | 229.0 | 80.5 |
| O17 | -88.5 | 70.6 | 133.8 | 38.6 |
| O18 | -104.9 | 81.5 | 229.9 | 68.8 |
| O19 | -179.5 | 66.3 | 87.5 | -8.6 |
| O20 | -87.2 | 89.7 | 231.4 | 78.0 |
| O21 | -113.0 | 82.8 | 216.7 | 62.2 |
| O22 | -44.4 | 130.1 | 306.2 | 130.6 |
| O23 | -84.0 | 75.1 | 188.4 | 59.8 |
| O24 | -134.2 | 30.3 | 162.9 | 19.7 |
| O25 | -77.2 | 54.0 | 189.8 | 55.6 |
| O26 | -23.5 | 72.0 | 367.8 | 138.8 |
| O27 | -114.0 | 109.0 | 186.7 | 60.6 |
| O28 | -78.4 | 90.4 | 230.3 | 80.8 |
| O29 | -164.1 | 75.0 | 126.3 | 12.4 |
| O30 | -14.7 | 97.6 | 230.4 | 104.4 |
| O31 | -129.9 | 51.7 | 131.4 | 17.7 |
| O32 | -65.3 | 80.2 | 232.8 | 82.6 |
| O33 | -82.3 | 113.3 | 235.7 | 88.9 |
| O34 | -170.9 | 74.0 | 91.0 | -1.9 |
| O35 | -79.6 | 125.2 | 220.1 | 88.6 |
| O36 | 24.7 | 194.4 | 302.2 | 173.7 |
| K1 | 1163.4 | 1166.8 | 1233.9 | 1188.0 |
| K2 | 1149.7 | 1195.1 | 1203.2 | 1182.7 |
| K3 | 1151.0 | 1181.0 | 1189.1 | 1173.7 |
| K4 | 1158.2 | 1196.4 | 1220.6 | 1191.7 |
| K5 | 1156.0 | 1199.9 | 1228.0 | 1194.6 |
| K6 | 1146.4 | 1192.9 | 1196.5 | 1178.6 |
| K7 | 1143.3 | 1160.3 | 1273.8 | 1192.5 |
| K8 | 1150.1 | 1176.0 | 1190.0 | 1172.0 |
| Sb1 | 2662.1 | 2770.8 | 2838.5 | 2757.1 |
| Sb2 | 2651.4 | 2780.0 | 2843.6 | 2758.3 |
| Sb3 | 2648.6 | 2783.1 | 2848.0 | 2759.9 |
| Sb4 | 2629.9 | 2776.7 | 2834.4 | 2747.0 |
| Sb5 | 2659.4 | 2789.2 | 2829.5 | 2759.4 |
| Sb6 | 2689.8 | 2785.7 | 2839.4 | 2771.6 |
| Sb7 | 2676.0 | 2773.7 | 2860.0 | 2769.9 |
| Sb8 | 2693.4 | 2762.2 | 2824.4 | 2760.0 |
| Sb9 | 2656.3 | 2811.8 | 2889.4 | 2785.8 |
| Sb10 | 2647.9 | 2774.5 | 2870.3 | 2764.2 |
| Sb11 | 2669.7 | 2797.8 | 2841.1 | 2769.5 |
| Sb12 | 2686.7 | 2789.1 | 2843.4 | 2773.1 |
| Au1 | 4408.3 | 5203.7 | 9369.3 | 6327.1 |
| Au2 | 4822.5 | 5179.9 | 8780.9 | 6261.1 |
| Tl1 | 9472.1 | 9559.5 | 9596.8 | 9542.8 |
| Tl2 | 9509.2 | 9703.7 | 9748.3 | 9653.7 |

| Site | Atoms | Isotropic shielding (ppm) | Span (ppm) | Skew |
| --- | --- | --- | --- | --- |
| O1 | 1 | 119.5 ± 50.2 | 265.7 ± 9.3 | -0.07 |
| O2 | 1 | 30.2 ± 5.3 | 258.4 ± 20.7 | -0.89 |
| O3 | 1 | 15.5 ± 61.4 | 236.5 ± 10.6 | -0.65 |
| O4 | 1 | 28.2 ± 57.2 | 268.3 ± 48.2 | -0.64 |
| O5 | 1 | 19.1 ± 23.0 | 249.5 ± 37.8 | -0.83 |
| O6 | 1 | 32.9 ± 53.3 | 241.5 ± 53.4 | -0.81 |
| O7 | 1 | 31.0 ± 22.0 | 254.1 ± 17.5 | -0.76 |
| O8 | 1 | 48.5 ± 44.3 | 166.8 ± 73.7 | -0.78 |
| O9 | 1 | 32.3 ± 75.6 | 248.0 ± 37.0 | -0.71 |
| O10 | 1 | 14.6 ± 21.3 | 248.6 ± 47.5 | -0.78 |
| O11 | 1 | 16.0 ± 44.3 | 267.6 ± 26.0 | -0.67 |
| O12 | 1 | 31.3 ± 36.1 | 243.1 ± 40.2 | -0.88 |
| O13 | 1 | 13.4 ± 63.8 | 257.0 ± 73.1 | -0.77 |
| O14 | 1 | 7.9 ± 31.8 | 258.3 ± 1.4 | -0.77 |
| O15 | 1 | -7.0 ± 54.6 | 258.8 ± 61.9 | -0.83 |
| O16 | 1 | 31.4 ± 49.1 | 245.5 ± 60.3 | -0.75 |
| O17 | 1 | 56.2 ± 17.5 | 175.5 ± 46.8 | -0.94 |
| O18 | 1 | 13.9 ± 54.9 | 280.2 ± 54.5 | -0.52 |
| O19 | 1 | 21.5 ± 30.1 | 262.0 ± 5.0 | -0.58 |
| O20 | 1 | 23.2 ± 54.8 | 265.6 ± 53.0 | -0.71 |
| O21 | 1 | 9.3 ± 52.9 | 269.2 ± 60.4 | -0.71 |
| O22 | 1 | 127.1 ± 3.5 | 308.6 ± 42.0 | -0.15 |
| O23 | 1 | 21.0 ± 38.8 | 225.2 ± 47.2 | -0.82 |
| O24 | 1 | -4.6 ± 24.2 | 270.4 ± 26.8 | -0.63 |
| O25 | 1 | 18.9 ± 36.7 | 244.9 ± 22.2 | -0.64 |
| O26 | 1 | 107.9 ± 30.9 | 260.7 ± 130.6 | -0.06 |
| O27 | 1 | 27.1 ± 33.5 | 269.4 ± 31.3 | -0.89 |
| O28 | 1 | 27.8 ± 53.0 | 264.0 ± 44.7 | -0.70 |
| O29 | 1 | 24.0 ± 11.6 | 259.3 ± 31.1 | -0.67 |
| O30 | 1 | 51.9 ± 52.5 | 161.9 ± 83.1 | -0.75 |
| O31 | 1 | 53.4 ± 35.7 | 164.4 ± 96.9 | -0.95 |
| O32 | 1 | 26.7 ± 55.9 | 248.7 ± 49.5 | -0.63 |
| O33 | 1 | 38.6 ± 50.3 | 259.9 ± 58.2 | -0.78 |
| O34 | 1 | 7.1 ± 9.1 | 261.0 ± 1.0 | -0.66 |
| O35 | 1 | 17.6 ± 71.0 | 258.0 ± 41.7 | -0.80 |
| O36 | 1 | 101.4 ± 72.4 | 258.4 ± 19.1 | +0.04 |
| K1 | 1 | 1183.3 ± 4.8 | 58.0 ± 12.5 | +0.80 |
| K2 | 1 | 1173.9 ± 8.8 | 18.7 ± 34.7 | +0.63 |
| K3 | 1 | 1166.6 ± 7.1 | 23.1 ± 15.0 | +0.45 |
| K4 | 1 | 1181.6 ± 10.2 | 26.6 ± 35.7 | -0.72 |
| K5 | 1 | 1181.8 ± 12.8 | 25.8 ± 46.2 | -0.46 |
| K6 | 1 | 1168.9 ± 9.7 | 21.3 ± 28.7 | +0.54 |
| K7 | 1 | 1174.0 ± 18.5 | 71.0 ± 59.5 | +0.43 |
| K8 | 1 | 1162.6 ± 9.5 | 34.9 ± 5.0 | +0.16 |
| Sb1 | 1 | 2741.4 ± 15.7 | 171.6 ± 4.7 | -0.75 |
| Sb2 | 1 | 2746.2 ± 12.1 | 196.7 ± 4.4 | -0.58 |
| Sb3 | 1 | 2738.2 ± 21.7 | 160.6 ± 38.8 | -0.76 |
| Sb4 | 1 | 2731.0 ± 16.0 | 190.9 ± 13.6 | -0.37 |
| Sb5 | 1 | 2742.7 ± 16.7 | 150.5 ± 19.7 | -0.84 |
| Sb6 | 1 | 2737.3 ± 34.3 | 159.1 ± 9.5 | -0.82 |
| Sb7 | 1 | 2740.2 ± 29.7 | 213.8 ± 29.8 | -0.26 |
| Sb8 | 1 | 2733.6 ± 26.4 | 163.9 ± 32.9 | -0.58 |
| Sb9 | 1 | 2761.2 ± 24.6 | 250.4 ± 17.4 | -0.40 |
| Sb10 | 1 | 2745.2 ± 19.0 | 187.8 ± 34.7 | -0.75 |
| Sb11 | 1 | 2730.3 ± 39.2 | 205.2 ± 33.8 | -0.35 |
| Sb12 | 1 | 2746.3 ± 26.8 | 194.6 ± 37.9 | -0.47 |
| Au1 | 1 | 6371.5 ± 44.4 | 5269.5 ± 308.6 | +0.75 |
| Au2 | 1 | 6390.8 ± 129.7 | 4722.5 ± 764.2 | +0.95 |
| Tl1 | 1 | 9559.0 ± 16.2 | 81.9 ± 42.8 | -0.07 |
| Tl2 | 1 | 9637.7 ± 16.1 | 182.6 ± 56.5 | +0.29 |

### KSbO3, a competing phase

Within 0.02 Å its space group is Pn-3, and its cell of 60 atoms has these vectors in Å, which fix x, y and z: a₁ = (9.5922, 0.0000, 0.0000); a₂ = (0.0000, 9.5922, 0.0000); a₃ = (0.0000, 0.0000, 9.5922). Each atom's number in VASP's tables for this cell (a supercell has its own), its site and its fractional coordinates are:

```
  1 O1    0.79036 0.50336 0.15673
  2 O1    0.79036 0.49664 0.84327
  3 O1    0.20964 0.50336 0.84327
  4 O1    0.49664 0.84327 0.79036
  5 O1    0.84327 0.20964 0.50336
  6 O1    0.84327 0.79036 0.49664
  7 O1    0.50336 0.15673 0.79036
  8 O1    0.15673 0.79036 0.50336
  9 O1    0.50336 0.84327 0.20964
 10 O1    0.49664 0.15673 0.20964
 11 O1    0.15673 0.20964 0.49664
 12 O1    0.20964 0.49664 0.15673
 13 O1    0.70964 0.99664 0.34327
 14 O1    0.70964 0.00336 0.65673
 15 O2    0.86137 0.50000 0.50000
 16 O1    0.29036 0.99664 0.65673
 17 O1    0.65673 0.29036 0.99664
 18 O1    0.65673 0.70964 0.00336
 19 O1    0.99664 0.34327 0.70964
 20 O1    0.34327 0.70964 0.99664
 21 O1    0.99664 0.65673 0.29036
 22 O1    0.00336 0.34327 0.29036
 23 O1    0.34327 0.29036 0.00336
 24 O1    0.29036 0.00336 0.34327
 25 O2    0.36137 0.00000 0.00000
 26 O2    0.00000 0.36137 0.00000
 27 O2    0.00000 0.00000 0.36137
 28 O2    0.00000 0.63863 0.00000
 29 O2    0.00000 0.00000 0.63863
 30 O2    0.63863 0.00000 0.00000
 31 O2    0.13863 0.50000 0.50000
 32 O2    0.50000 0.13863 0.50000
 33 O2    0.50000 0.50000 0.13863
 34 O2    0.50000 0.86137 0.50000
 35 O2    0.50000 0.50000 0.86137
 36 O1    0.00336 0.65673 0.70964
 37 K1    0.75000 0.75000 0.75000
 38 K1    0.25000 0.25000 0.75000
 39 K1    0.75000 0.25000 0.25000
 40 K1    0.25000 0.75000 0.25000
 41 K2    0.15327 0.15327 0.15327
 42 K2    0.84673 0.84673 0.15327
 43 K2    0.15327 0.84673 0.84673
 44 K2    0.84673 0.15327 0.84673
 45 K2    0.34673 0.34673 0.34673
 46 K2    0.65327 0.65327 0.34673
 47 K2    0.34673 0.65327 0.65327
 48 K2    0.65327 0.34673 0.65327
 49 Sb1   0.34202 0.50000 0.00000
 50 Sb1   0.00000 0.34202 0.50000
 51 Sb1   0.50000 0.00000 0.34202
 52 Sb1   0.00000 0.65798 0.50000
 53 Sb1   0.50000 0.00000 0.65798
 54 Sb1   0.65798 0.50000 0.00000
 55 Sb1   0.15798 0.00000 0.50000
 56 Sb1   0.50000 0.15798 0.00000
 57 Sb1   0.00000 0.50000 0.15798
 58 Sb1   0.50000 0.84202 0.00000
 59 Sb1   0.00000 0.50000 0.84202
 60 Sb1   0.84202 0.00000 0.50000
```

| Site | Atoms in the cell | Neighbours (within 1.2 times either atom's nearest, as they are or scaled by covalent radii, with no atom but hydrogen between; a cation among anions lists only those) |
| --- | --- | --- |
| O1 | 24 | 2 Sb at 1.97–2.01 Å; 2 K at 2.62–2.67 Å |
| O2 | 12 | 2 Sb at 2.02 Å; 2 K at 2.88 Å |
| K1 | 4 | 6 O at 2.62 Å |
| K2 | 8 | 6 O at 2.67–2.88 Å |
| Sb1 | 12 | 6 O at 1.97–2.02 Å |

The main mesh makes the crystal repeat after at least 19.2 Å, with 8 k-points. On it r²SCAN-L's least direct gap is 3.20 eV. VASP's susceptibility, in 10⁻⁶ cm³ per mole of cells, and its tensors, in ppm, are:

```
Approximate magnetic susceptibility, vGv (10^-6 cm^3/mole)
     1       -510.734868         -0.000000          0.000000
     2          0.000000       -510.734868         -0.000000
     3          0.000000         -0.000000       -510.734868

CSA tensor (J. Mason, Solid State Nucl. Magn. Reson. 2, 285 (1993))
  for chemical shielding  (including the isotropic core contribution)
  BDIR labels direction of applied magnetic field (i.e. B0)
  For BDIR==1, B0 along x-axis, etc.
  Induced field listed along cartesian directions for each BDIR
 ------------------------------------------------------------------------------------------
                 EXCLUDING G=0 CONTRIBUTION              INCLUDING G=0 CONTRIBUTION
 ------------------------------------------------------------------------------------------
  ion  BDIR            X           Y           Z                X           Y           Z
          (   iso_shield        span        skew ) (   iso_shield        span        skew )
 ------------------------------------------------------------------------------------------
    1     1     113.3753     -2.4960     30.7661         122.5673     -2.4960     30.7661
          2      -2.7005     26.2728      2.9436          -2.7005     35.4649      2.9436
          3      22.5159      2.1795     64.6569          22.5159      2.1795     73.8489
          (      68.1017     99.3032      0.4459 ) (      77.2937     99.3032      0.4459 )
    2     1     113.3753      2.4960    -30.7661         122.5673      2.4960    -30.7661
          2       2.7005     26.2728      2.9436           2.7005     35.4649      2.9436
          3     -22.5159      2.1795     64.6569         -22.5159      2.1795     73.8489
          (      68.1017     99.3032      0.4459 ) (      77.2937     99.3032      0.4459 )
    3     1     113.3753      2.4960     30.7661         122.5673      2.4960     30.7661
          2       2.7005     26.2728     -2.9436           2.7005     35.4649     -2.9436
          3      22.5159     -2.1795     64.6569          22.5159     -2.1795     73.8489
          (      68.1017     99.3032      0.4459 ) (      77.2937     99.3032      0.4459 )
    4     1      26.2728      2.9436      2.7005          35.4649      2.9436      2.7005
          2       2.1795     64.6569    -22.5159           2.1795     73.8489    -22.5159
          3       2.4960    -30.7661    113.3753           2.4960    -30.7661    122.5673
          (      68.1017     99.3032      0.4459 ) (      77.2937     99.3032      0.4459 )
    5     1      64.6569     22.5159     -2.1795          73.8489     22.5159     -2.1795
          2      30.7661    113.3753      2.4960          30.7661    122.5673      2.4960
          3      -2.9436      2.7005     26.2728          -2.9436      2.7005     35.4649
          (      68.1017     99.3032      0.4459 ) (      77.2937     99.3032      0.4459 )
    6     1      64.6569    -22.5159      2.1795          73.8489    -22.5159      2.1795
          2     -30.7661    113.3753      2.4960         -30.7661    122.5673      2.4960
          3       2.9436      2.7005     26.2728           2.9436      2.7005     35.4649
          (      68.1017     99.3032      0.4459 ) (      77.2937     99.3032      0.4459 )
    7     1      26.2728      2.9436     -2.7005          35.4649      2.9436     -2.7005
          2       2.1795     64.6569     22.5159           2.1795     73.8489     22.5159
          3      -2.4960     30.7661    113.3753          -2.4960     30.7661    122.5673
          (      68.1017     99.3032      0.4459 ) (      77.2937     99.3032      0.4459 )
    8     1      64.6569     22.5159      2.1795          73.8489     22.5159      2.1795
          2      30.7661    113.3753     -2.4960          30.7661    122.5673     -2.4960
          3       2.9436     -2.7005     26.2728           2.9436     -2.7005     35.4649
          (      68.1017     99.3032      0.4459 ) (      77.2937     99.3032      0.4459 )
    9     1      26.2728     -2.9436      2.7005          35.4649     -2.9436      2.7005
          2      -2.1795     64.6569     22.5159          -2.1795     73.8489     22.5159
          3       2.4960     30.7661    113.3753           2.4960     30.7661    122.5673
          (      68.1017     99.3032      0.4459 ) (      77.2937     99.3032      0.4459 )
   10     1      26.2728     -2.9436     -2.7005          35.4649     -2.9436     -2.7005
          2      -2.1795     64.6569    -22.5159          -2.1795     73.8489    -22.5159
          3      -2.4960    -30.7661    113.3753          -2.4960    -30.7661    122.5673
          (      68.1017     99.3032      0.4459 ) (      77.2937     99.3032      0.4459 )
   11     1      64.6569    -22.5159     -2.1795          73.8489    -22.5159     -2.1795
          2     -30.7661    113.3753     -2.4960         -30.7661    122.5673     -2.4960
          3      -2.9436     -2.7005     26.2728          -2.9436     -2.7005     35.4649
          (      68.1017     99.3032      0.4459 ) (      77.2937     99.3032      0.4459 )
   12     1     113.3753     -2.4960    -30.7661         122.5673     -2.4960    -30.7661
          2      -2.7005     26.2728     -2.9436          -2.7005     35.4649     -2.9436
          3     -22.5159     -2.1795     64.6569         -22.5159     -2.1795     73.8489
          (      68.1017     99.3032      0.4459 ) (      77.2937     99.3032      0.4459 )
   13     1     113.3753     -2.4960     30.7661         122.5673     -2.4960     30.7661
          2      -2.7005     26.2728      2.9436          -2.7005     35.4649      2.9436
          3      22.5159      2.1795     64.6569          22.5159      2.1795     73.8489
          (      68.1017     99.3032      0.4459 ) (      77.2937     99.3032      0.4459 )
   14     1     113.3753      2.4960    -30.7661         122.5673      2.4960    -30.7661
          2       2.7005     26.2728      2.9436           2.7005     35.4649      2.9436
          3     -22.5159      2.1795     64.6569         -22.5159      2.1795     73.8489
          (      68.1017     99.3032      0.4459 ) (      77.2937     99.3032      0.4459 )
   15     1      21.1195     -0.0000     -0.0000          30.3115     -0.0000     -0.0000
          2      -0.0000     67.1298     -7.6722          -0.0000     76.3218     -7.6722
          3       0.0000    -13.3589    -86.4342           0.0000    -13.3589    -77.2421
          (       0.6050    154.9974     -0.3971 ) (       9.7971    154.9974     -0.3971 )
   16     1     113.3753      2.4960     30.7661         122.5673      2.4960     30.7661
          2       2.7005     26.2728     -2.9436           2.7005     35.4649     -2.9436
          3      22.5159     -2.1795     64.6569          22.5159     -2.1795     73.8489
          (      68.1017     99.3032      0.4459 ) (      77.2937     99.3032      0.4459 )
   17     1      64.6569     22.5159     -2.1795          73.8489     22.5159     -2.1795
          2      30.7661    113.3753      2.4960          30.7661    122.5673      2.4960
          3      -2.9436      2.7005     26.2728          -2.9436      2.7005     35.4649
          (      68.1017     99.3032      0.4459 ) (      77.2937     99.3032      0.4459 )
   18     1      64.6569    -22.5159      2.1795          73.8489    -22.5159      2.1795
          2     -30.7661    113.3753      2.4960         -30.7661    122.5673      2.4960
          3       2.9436      2.7005     26.2728           2.9436      2.7005     35.4649
          (      68.1017     99.3032      0.4459 ) (      77.2937     99.3032      0.4459 )
   19     1      26.2728      2.9436     -2.7005          35.4649      2.9436     -2.7005
          2       2.1795     64.6569     22.5159           2.1795     73.8489     22.5159
          3      -2.4960     30.7661    113.3753          -2.4960     30.7661    122.5673
          (      68.1017     99.3032      0.4459 ) (      77.2937     99.3032      0.4459 )
   20     1      64.6569     22.5159      2.1795          73.8489     22.5159      2.1795
          2      30.7661    113.3753     -2.4960          30.7661    122.5673     -2.4960
          3       2.9436     -2.7005     26.2728           2.9436     -2.7005     35.4649
          (      68.1017     99.3032      0.4459 ) (      77.2937     99.3032      0.4459 )
   21     1      26.2728     -2.9436      2.7005          35.4649     -2.9436      2.7005
          2      -2.1795     64.6569     22.5159          -2.1795     73.8489     22.5159
          3       2.4960     30.7661    113.3753           2.4960     30.7661    122.5673
          (      68.1017     99.3032      0.4459 ) (      77.2937     99.3032      0.4459 )
   22     1      26.2728     -2.9436     -2.7005          35.4649     -2.9436     -2.7005
          2      -2.1795     64.6569    -22.5159          -2.1795     73.8489    -22.5159
          3      -2.4960    -30.7661    113.3753          -2.4960    -30.7661    122.5673
          (      68.1017     99.3032      0.4459 ) (      77.2937     99.3032      0.4459 )
   23     1      64.6569    -22.5159     -2.1795          73.8489    -22.5159     -2.1795
          2     -30.7661    113.3753     -2.4960         -30.7661    122.5673     -2.4960
          3      -2.9436     -2.7005     26.2728          -2.9436     -2.7005     35.4649
          (      68.1017     99.3032      0.4459 ) (      77.2937     99.3032      0.4459 )
   24     1     113.3753     -2.4960    -30.7661         122.5673     -2.4960    -30.7661
          2      -2.7005     26.2728     -2.9436          -2.7005     35.4649     -2.9436
          3     -22.5159     -2.1795     64.6569         -22.5159     -2.1795     73.8489
          (      68.1017     99.3032      0.4459 ) (      77.2937     99.3032      0.4459 )
   25     1      21.1195     -0.0000     -0.0000          30.3115     -0.0000     -0.0000
          2       0.0000     67.1298      7.6722           0.0000     76.3218      7.6722
          3       0.0000     13.3589    -86.4342           0.0000     13.3589    -77.2421
          (       0.6050    154.9974     -0.3971 ) (       9.7971    154.9974     -0.3971 )
   26     1     -86.4342      0.0000     13.3589         -77.2421      0.0000     13.3589
          2       0.0000     21.1195      0.0000           0.0000     30.3115      0.0000
          3       7.6722      0.0000     67.1298           7.6722      0.0000     76.3218
          (       0.6050    154.9974     -0.3971 ) (       9.7971    154.9974     -0.3971 )
   27     1      67.1298      7.6722      0.0000          76.3218      7.6722      0.0000
          2      13.3589    -86.4342     -0.0000          13.3589    -77.2421     -0.0000
          3       0.0000      0.0000     21.1195           0.0000      0.0000     30.3115
          (       0.6050    154.9974     -0.3971 ) (       9.7971    154.9974     -0.3971 )
   28     1     -86.4342      0.0000    -13.3589         -77.2421     -0.0000    -13.3589
          2       0.0000     21.1195      0.0000           0.0000     30.3115      0.0000
          3      -7.6722     -0.0000     67.1298          -7.6722     -0.0000     76.3218
          (       0.6050    154.9974     -0.3971 ) (       9.7971    154.9974     -0.3971 )
   29     1      67.1298     -7.6722      0.0000          76.3218     -7.6722      0.0000
          2     -13.3589    -86.4342      0.0000         -13.3589    -77.2421      0.0000
          3       0.0000      0.0000     21.1195           0.0000      0.0000     30.3115
          (       0.6050    154.9974     -0.3971 ) (       9.7971    154.9974     -0.3971 )
   30     1      21.1195      0.0000     -0.0000          30.3115      0.0000     -0.0000
          2      -0.0000     67.1298     -7.6722          -0.0000     76.3218     -7.6722
          3      -0.0000    -13.3589    -86.4342          -0.0000    -13.3589    -77.2421
          (       0.6050    154.9974     -0.3971 ) (       9.7971    154.9974     -0.3971 )
   31     1      21.1195     -0.0000      0.0000          30.3115     -0.0000      0.0000
          2      -0.0000     67.1298      7.6722          -0.0000     76.3218      7.6722
          3       0.0000     13.3589    -86.4342           0.0000     13.3589    -77.2421
          (       0.6050    154.9974     -0.3971 ) (       9.7971    154.9974     -0.3971 )
   32     1     -86.4342      0.0000     13.3589         -77.2421      0.0000     13.3589
          2       0.0000     21.1195      0.0000           0.0000     30.3115     -0.0000
          3       7.6722      0.0000     67.1298           7.6722      0.0000     76.3218
          (       0.6050    154.9974     -0.3971 ) (       9.7971    154.9974     -0.3971 )
   33     1      67.1298      7.6722      0.0000          76.3218      7.6722      0.0000
          2      13.3589    -86.4342      0.0000          13.3589    -77.2421      0.0000
          3       0.0000      0.0000     21.1195           0.0000      0.0000     30.3115
          (       0.6050    154.9974     -0.3971 ) (       9.7971    154.9974     -0.3971 )
   34     1     -86.4342     -0.0000    -13.3589         -77.2421     -0.0000    -13.3589
          2      -0.0000     21.1195      0.0000          -0.0000     30.3115     -0.0000
          3      -7.6722     -0.0000     67.1298          -7.6722     -0.0000     76.3218
          (       0.6050    154.9974     -0.3971 ) (       9.7971    154.9974     -0.3971 )
   35     1      67.1298     -7.6722      0.0000          76.3218     -7.6722      0.0000
          2     -13.3589    -86.4342      0.0000         -13.3589    -77.2421      0.0000
          3       0.0000     -0.0000     21.1195           0.0000     -0.0000     30.3115
          (       0.6050    154.9974     -0.3971 ) (       9.7971    154.9974     -0.3971 )
   36     1      26.2728      2.9436      2.7005          35.4649      2.9436      2.7005
          2       2.1795     64.6569    -22.5159           2.1795     73.8489    -22.5159
          3       2.4960    -30.7661    113.3753           2.4960    -30.7661    122.5673
          (      68.1017     99.3032      0.4459 ) (      77.2937     99.3032      0.4459 )
   37     1    1124.1638    -22.8653    -22.2347        1133.3558    -22.8653    -22.2347
          2     -22.2347   1124.1638    -22.8653         -22.2347   1133.3558    -22.8653
          3     -22.8653    -22.2347   1124.1638         -22.8653    -22.2347   1133.3558
          (    1124.1638     67.6500     -1.0000 ) (    1133.3558     67.6500     -1.0000 )
   38     1    1124.1638    -22.8653     22.2347        1133.3558    -22.8653     22.2347
          2     -22.2347   1124.1638     22.8653         -22.2347   1133.3558     22.8653
          3      22.8653     22.2347   1124.1638          22.8653     22.2347   1133.3558
          (    1124.1638     67.6500     -1.0000 ) (    1133.3558     67.6500     -1.0000 )
   39     1    1124.1638     22.8653     22.2347        1133.3558     22.8653     22.2347
          2      22.2347   1124.1638    -22.8653          22.2347   1133.3558    -22.8653
          3      22.8653    -22.2347   1124.1638          22.8653    -22.2347   1133.3558
          (    1124.1638     67.6500     -1.0000 ) (    1133.3558     67.6500     -1.0000 )
   40     1    1124.1638     22.8653    -22.2347        1133.3558     22.8653    -22.2347
          2      22.2347   1124.1638     22.8653          22.2347   1133.3558     22.8653
          3     -22.8653     22.2347   1124.1638         -22.8653     22.2347   1133.3558
          (    1124.1638     67.6500     -1.0000 ) (    1133.3558     67.6500     -1.0000 )
   41     1    1186.1574    -10.8284    -13.3463        1195.3494    -10.8284    -13.3463
          2     -13.3463   1186.1574    -10.8284         -13.3463   1195.3494    -10.8284
          3     -10.8284    -13.3463   1186.1574         -10.8284    -13.3463   1195.3494
          (    1186.1574     36.2621     -1.0000 ) (    1195.3494     36.2621     -1.0000 )
   42     1    1186.1574    -10.8284     13.3463        1195.3494    -10.8284     13.3463
          2     -13.3463   1186.1574     10.8284         -13.3463   1195.3494     10.8284
          3      10.8284     13.3463   1186.1574          10.8284     13.3463   1195.3494
          (    1186.1574     36.2621     -1.0000 ) (    1195.3494     36.2621     -1.0000 )
   43     1    1186.1574     10.8284     13.3463        1195.3494     10.8284     13.3463
          2      13.3463   1186.1574    -10.8284          13.3463   1195.3494    -10.8284
          3      10.8284    -13.3463   1186.1574          10.8284    -13.3463   1195.3494
          (    1186.1574     36.2621     -1.0000 ) (    1195.3494     36.2621     -1.0000 )
   44     1    1186.1574     10.8284    -13.3463        1195.3494     10.8284    -13.3463
          2      13.3463   1186.1574     10.8284          13.3463   1195.3494     10.8284
          3     -10.8284     13.3463   1186.1574         -10.8284     13.3463   1195.3494
          (    1186.1574     36.2621     -1.0000 ) (    1195.3494     36.2621     -1.0000 )
   45     1    1186.1574    -10.8284    -13.3463        1195.3494    -10.8284    -13.3463
          2     -13.3463   1186.1574    -10.8284         -13.3463   1195.3494    -10.8284
          3     -10.8284    -13.3463   1186.1574         -10.8284    -13.3463   1195.3494
          (    1186.1574     36.2621     -1.0000 ) (    1195.3494     36.2621     -1.0000 )
   46     1    1186.1574    -10.8284     13.3463        1195.3494    -10.8284     13.3463
          2     -13.3463   1186.1574     10.8284         -13.3463   1195.3494     10.8284
          3      10.8284     13.3463   1186.1574          10.8284     13.3463   1195.3494
          (    1186.1574     36.2621     -1.0000 ) (    1195.3494     36.2621     -1.0000 )
   47     1    1186.1574     10.8284     13.3463        1195.3494     10.8284     13.3463
          2      13.3463   1186.1574    -10.8284          13.3463   1195.3494    -10.8284
          3      10.8284    -13.3463   1186.1574          10.8284    -13.3463   1195.3494
          (    1186.1574     36.2621     -1.0000 ) (    1195.3494     36.2621     -1.0000 )
   48     1    1186.1574     10.8284    -13.3463        1195.3494     10.8284    -13.3463
          2      13.3463   1186.1574     10.8284          13.3463   1195.3494     10.8284
          3     -10.8284     13.3463   1186.1574         -10.8284     13.3463   1195.3494
          (    1186.1574     36.2621     -1.0000 ) (    1195.3494     36.2621     -1.0000 )
   49     1    2796.6380      0.0000      0.0000        2805.8301      0.0000      0.0000
          2       0.0000   2798.4982      4.2082           0.0000   2807.6903      4.2082
          3      -0.0000      3.5364   2867.9358          -0.0000      3.5364   2877.1279
          (    2821.0240     71.5130      0.9540 ) (    2830.2161     71.5130      0.9540 )
   50     1    2867.9358      0.0000      3.5364        2877.1279     -0.0000      3.5364
          2       0.0000   2796.6380      0.0000           0.0000   2805.8301      0.0000
          3       4.2082      0.0000   2798.4982           4.2082      0.0000   2807.6903
          (    2821.0240     71.5130      0.9540 ) (    2830.2161     71.5130      0.9540 )
   51     1    2798.4982      4.2082     -0.0000        2807.6903      4.2082     -0.0000
          2       3.5364   2867.9358      0.0000           3.5364   2877.1279      0.0000
          3       0.0000      0.0000   2796.6380           0.0000      0.0000   2805.8301
          (    2821.0240     71.5130      0.9540 ) (    2830.2161     71.5130      0.9540 )
   52     1    2867.9358      0.0000     -3.5364        2877.1279      0.0000     -3.5364
          2       0.0000   2796.6380      0.0000           0.0000   2805.8301     -0.0000
          3      -4.2082      0.0000   2798.4982          -4.2082      0.0000   2807.6903
          (    2821.0240     71.5130      0.9540 ) (    2830.2161     71.5130      0.9540 )
   53     1    2798.4982     -4.2082      0.0000        2807.6903     -4.2082      0.0000
          2      -3.5364   2867.9358     -0.0000          -3.5364   2877.1279     -0.0000
          3       0.0000      0.0000   2796.6380           0.0000      0.0000   2805.8301
          (    2821.0240     71.5130      0.9540 ) (    2830.2161     71.5130      0.9540 )
   54     1    2796.6380      0.0000      0.0000        2805.8301      0.0000      0.0000
          2      -0.0000   2798.4982     -4.2082          -0.0000   2807.6903     -4.2082
          3       0.0000     -3.5364   2867.9358           0.0000     -3.5364   2877.1279
          (    2821.0240     71.5130      0.9540 ) (    2830.2161     71.5130      0.9540 )
   55     1    2796.6380      0.0000      0.0000        2805.8301      0.0000      0.0000
          2       0.0000   2798.4982      4.2082           0.0000   2807.6903      4.2082
          3      -0.0000      3.5364   2867.9358          -0.0000      3.5364   2877.1279
          (    2821.0240     71.5130      0.9540 ) (    2830.2161     71.5130      0.9540 )
   56     1    2867.9358      0.0000      3.5364        2877.1279      0.0000      3.5364
          2       0.0000   2796.6380      0.0000           0.0000   2805.8301     -0.0000
          3       4.2082     -0.0000   2798.4982           4.2082     -0.0000   2807.6903
          (    2821.0240     71.5130      0.9540 ) (    2830.2161     71.5130      0.9540 )
   57     1    2798.4982      4.2082     -0.0000        2807.6903      4.2082     -0.0000
          2       3.5364   2867.9358      0.0000           3.5364   2877.1279      0.0000
          3       0.0000      0.0000   2796.6380           0.0000      0.0000   2805.8301
          (    2821.0240     71.5130      0.9540 ) (    2830.2161     71.5130      0.9540 )
   58     1    2867.9358      0.0000     -3.5364        2877.1279      0.0000     -3.5364
          2      -0.0000   2796.6380      0.0000          -0.0000   2805.8301     -0.0000
          3      -4.2082      0.0000   2798.4982          -4.2082      0.0000   2807.6903
          (    2821.0240     71.5130      0.9540 ) (    2830.2161     71.5130      0.9540 )
   59     1    2798.4982     -4.2082     -0.0000        2807.6903     -4.2082     -0.0000
          2      -3.5364   2867.9358     -0.0000          -3.5364   2877.1279     -0.0000
          3       0.0000      0.0000   2796.6380           0.0000      0.0000   2805.8301
          (    2821.0240     71.5130      0.9540 ) (    2830.2161     71.5130      0.9540 )
   60     1    2796.6380      0.0000     -0.0000        2805.8301      0.0000     -0.0000
          2      -0.0000   2798.4982     -4.2082          -0.0000   2807.6903     -4.2082
          3       0.0000     -3.5364   2867.9358           0.0000     -3.5364   2877.1279
          (    2821.0240     71.5130      0.9540 ) (    2830.2161     71.5130      0.9540 )
```

The susceptibility's mean is -510.7. For a cell of 882.6 Å³ that is -0.961×10⁻⁶ by volume, so the sample's own field adds −(8π/3) × (-0.961) = 8.05 ppm. Atom 1's tensor without that term has the diagonal 113.38, 26.27, 64.66, whose mean is 68.10. With the term, and averaged over like atoms, O1 has 76.15 ppm. Like atoms differ by at most 0.00 ppm before they are averaged.

| Site | σ₁₁ | σ₂₂ | σ₃₃ | Isotropic |
| --- | --- | --- | --- | --- |
| O1 | 33.9 | 61.4 | 133.2 | 76.2 |
| O2 | -79.1 | 29.2 | 75.9 | 8.7 |
| K1 | 1087.1 | 1154.8 | 1154.8 | 1132.2 |
| K2 | 1170.0 | 1206.3 | 1206.3 | 1194.2 |
| Sb1 | 2804.7 | 2806.3 | 2876.2 | 2829.1 |

The coarser mesh makes the crystal repeat after at least 9.6 Å, with 1 k-points. On it r²SCAN-L's least direct gap is 4.39 eV. VASP's susceptibility, in 10⁻⁶ cm³ per mole of cells, and its tensors, in ppm, are:

```
Approximate magnetic susceptibility, vGv (10^-6 cm^3/mole)
     1       -448.299481          0.000000          0.000000
     2         -0.000000       -448.299481          0.000000
     3          0.000000          0.000000       -448.299481

CSA tensor (J. Mason, Solid State Nucl. Magn. Reson. 2, 285 (1993))
  for chemical shielding  (including the isotropic core contribution)
  BDIR labels direction of applied magnetic field (i.e. B0)
  For BDIR==1, B0 along x-axis, etc.
  Induced field listed along cartesian directions for each BDIR
 ------------------------------------------------------------------------------------------
                 EXCLUDING G=0 CONTRIBUTION              INCLUDING G=0 CONTRIBUTION
 ------------------------------------------------------------------------------------------
  ion  BDIR            X           Y           Z                X           Y           Z
          (   iso_shield        span        skew ) (   iso_shield        span        skew )
 ------------------------------------------------------------------------------------------
    1     1     221.5030      0.6751    -19.7611         229.1533      0.6751    -19.7611
          2       1.5407     59.0421      3.7577           1.5407     66.6924      3.7577
          3     -64.7385      4.6140    131.7207         -64.7385      4.6140    139.3711
          (     137.4219    179.5476      0.3697 ) (     145.0723    179.5476      0.3697 )
    2     1     221.5030     -0.6751     19.7611         229.1533     -0.6751     19.7611
          2      -1.5407     59.0421      3.7577          -1.5407     66.6924      3.7577
          3      64.7385      4.6140    131.7207          64.7385      4.6140    139.3711
          (     137.4219    179.5476      0.3697 ) (     145.0723    179.5476      0.3697 )
    3     1     221.5030     -0.6751    -19.7611         229.1533     -0.6751    -19.7611
          2      -1.5407     59.0421     -3.7577          -1.5407     66.6924     -3.7577
          3     -64.7385     -4.6140    131.7207         -64.7385     -4.6140    139.3711
          (     137.4219    179.5476      0.3697 ) (     145.0723    179.5476      0.3697 )
    4     1      59.0421      3.7577     -1.5407          66.6924      3.7577     -1.5407
          2       4.6140    131.7207     64.7385           4.6140    139.3711     64.7385
          3      -0.6751     19.7611    221.5030          -0.6751     19.7611    229.1533
          (     137.4219    179.5476      0.3697 ) (     145.0723    179.5476      0.3697 )
    5     1     131.7207    -64.7385     -4.6140         139.3711    -64.7385     -4.6140
          2     -19.7611    221.5030     -0.6751         -19.7611    229.1533     -0.6751
          3      -3.7577     -1.5407     59.0421          -3.7577     -1.5407     66.6924
          (     137.4219    179.5476      0.3697 ) (     145.0723    179.5476      0.3697 )
    6     1     131.7207     64.7385      4.6140         139.3711     64.7385      4.6140
          2      19.7611    221.5030     -0.6751          19.7611    229.1533     -0.6751
          3       3.7577     -1.5407     59.0421           3.7577     -1.5407     66.6924
          (     137.4219    179.5476      0.3697 ) (     145.0723    179.5476      0.3697 )
    7     1      59.0421      3.7577      1.5407          66.6924      3.7577      1.5407
          2       4.6140    131.7207    -64.7385           4.6140    139.3711    -64.7385
          3       0.6751    -19.7611    221.5030           0.6751    -19.7611    229.1533
          (     137.4219    179.5476      0.3697 ) (     145.0723    179.5476      0.3697 )
    8     1     131.7207    -64.7385      4.6140         139.3711    -64.7385      4.6140
          2     -19.7611    221.5030      0.6751         -19.7611    229.1533      0.6751
          3       3.7577      1.5407     59.0421           3.7577      1.5407     66.6924
          (     137.4219    179.5476      0.3697 ) (     145.0723    179.5476      0.3697 )
    9     1      59.0421     -3.7577     -1.5407          66.6924     -3.7577     -1.5407
          2      -4.6140    131.7207    -64.7385          -4.6140    139.3711    -64.7385
          3      -0.6751    -19.7611    221.5030          -0.6751    -19.7611    229.1533
          (     137.4219    179.5476      0.3697 ) (     145.0723    179.5476      0.3697 )
   10     1      59.0421     -3.7577      1.5407          66.6924     -3.7577      1.5407
          2      -4.6140    131.7207     64.7385          -4.6140    139.3711     64.7385
          3       0.6751     19.7611    221.5030           0.6751     19.7611    229.1533
          (     137.4219    179.5476      0.3697 ) (     145.0723    179.5476      0.3697 )
   11     1     131.7207     64.7385     -4.6140         139.3711     64.7385     -4.6140
          2      19.7611    221.5030      0.6751          19.7611    229.1533      0.6751
          3      -3.7577      1.5407     59.0421          -3.7577      1.5407     66.6924
          (     137.4219    179.5476      0.3697 ) (     145.0723    179.5476      0.3697 )
   12     1     221.5030      0.6751     19.7611         229.1533      0.6751     19.7611
          2       1.5407     59.0421     -3.7577           1.5407     66.6924     -3.7577
          3      64.7385     -4.6140    131.7207          64.7385     -4.6140    139.3711
          (     137.4219    179.5476      0.3697 ) (     145.0723    179.5476      0.3697 )
   13     1     221.5030      0.6751    -19.7611         229.1533      0.6751    -19.7611
          2       1.5407     59.0421      3.7577           1.5407     66.6924      3.7577
          3     -64.7385      4.6140    131.7207         -64.7385      4.6140    139.3711
          (     137.4219    179.5476      0.3697 ) (     145.0723    179.5476      0.3697 )
   14     1     221.5030     -0.6751     19.7611         229.1533     -0.6751     19.7611
          2      -1.5407     59.0421      3.7577          -1.5407     66.6924      3.7577
          3      64.7385      4.6140    131.7207          64.7385      4.6140    139.3711
          (     137.4219    179.5476      0.3697 ) (     145.0723    179.5476      0.3697 )
   15     1      91.4468      0.0000      0.0000          99.0972      0.0000      0.0000
          2       0.0000    136.1464     -9.3947           0.0000    143.7967     -9.3947
          3      -0.0000    -14.6764    -83.2288          -0.0000    -14.6764    -75.5785
          (      48.1215    220.6919     -0.5889 ) (      55.7718    220.6919     -0.5889 )
   16     1     221.5030     -0.6751    -19.7611         229.1533     -0.6751    -19.7611
          2      -1.5407     59.0421     -3.7577          -1.5407     66.6924     -3.7577
          3     -64.7385     -4.6140    131.7207         -64.7385     -4.6140    139.3711
          (     137.4219    179.5476      0.3697 ) (     145.0723    179.5476      0.3697 )
   17     1     131.7207    -64.7385     -4.6140         139.3711    -64.7385     -4.6140
          2     -19.7611    221.5030     -0.6751         -19.7611    229.1533     -0.6751
          3      -3.7577     -1.5407     59.0421          -3.7577     -1.5407     66.6924
          (     137.4219    179.5476      0.3697 ) (     145.0723    179.5476      0.3697 )
   18     1     131.7207     64.7385      4.6140         139.3711     64.7385      4.6140
          2      19.7611    221.5030     -0.6751          19.7611    229.1533     -0.6751
          3       3.7577     -1.5407     59.0421           3.7577     -1.5407     66.6924
          (     137.4219    179.5476      0.3697 ) (     145.0723    179.5476      0.3697 )
   19     1      59.0421      3.7577      1.5407          66.6924      3.7577      1.5407
          2       4.6140    131.7207    -64.7385           4.6140    139.3711    -64.7385
          3       0.6751    -19.7611    221.5030           0.6751    -19.7611    229.1533
          (     137.4219    179.5476      0.3697 ) (     145.0723    179.5476      0.3697 )
   20     1     131.7207    -64.7385      4.6140         139.3711    -64.7385      4.6140
          2     -19.7611    221.5030      0.6751         -19.7611    229.1533      0.6751
          3       3.7577      1.5407     59.0421           3.7577      1.5407     66.6924
          (     137.4219    179.5476      0.3697 ) (     145.0723    179.5476      0.3697 )
   21     1      59.0421     -3.7577     -1.5407          66.6924     -3.7577     -1.5407
          2      -4.6140    131.7207    -64.7385          -4.6140    139.3711    -64.7385
          3      -0.6751    -19.7611    221.5030          -0.6751    -19.7611    229.1533
          (     137.4219    179.5476      0.3697 ) (     145.0723    179.5476      0.3697 )
   22     1      59.0421     -3.7577      1.5407          66.6924     -3.7577      1.5407
          2      -4.6140    131.7207     64.7385          -4.6140    139.3711     64.7385
          3       0.6751     19.7611    221.5030           0.6751     19.7611    229.1533
          (     137.4219    179.5476      0.3697 ) (     145.0723    179.5476      0.3697 )
   23     1     131.7207     64.7385     -4.6140         139.3711     64.7385     -4.6140
          2      19.7611    221.5030      0.6751          19.7611    229.1533      0.6751
          3      -3.7577      1.5407     59.0421          -3.7577      1.5407     66.6924
          (     137.4219    179.5476      0.3697 ) (     145.0723    179.5476      0.3697 )
   24     1     221.5030      0.6751     19.7611         229.1533      0.6751     19.7611
          2       1.5407     59.0421     -3.7577           1.5407     66.6924     -3.7577
          3      64.7385     -4.6140    131.7207          64.7385     -4.6140    139.3711
          (     137.4219    179.5476      0.3697 ) (     145.0723    179.5476      0.3697 )
   25     1      91.4468      0.0000      0.0000          99.0972      0.0000     -0.0000
          2       0.0000    136.1464      9.3947           0.0000    143.7967      9.3947
          3      -0.0000     14.6764    -83.2288          -0.0000     14.6764    -75.5785
          (      48.1215    220.6919     -0.5889 ) (      55.7718    220.6919     -0.5889 )
   26     1     -83.2288      0.0000     14.6764         -75.5785      0.0000     14.6764
          2       0.0000     91.4468      0.0000           0.0000     99.0972      0.0000
          3       9.3947      0.0000    136.1464           9.3947      0.0000    143.7967
          (      48.1215    220.6919     -0.5889 ) (      55.7718    220.6919     -0.5889 )
   27     1     136.1464      9.3947      0.0000         143.7967      9.3947     -0.0000
          2      14.6764    -83.2288     -0.0000          14.6764    -75.5785     -0.0000
          3       0.0000      0.0000     91.4468           0.0000      0.0000     99.0972
          (      48.1215    220.6919     -0.5889 ) (      55.7718    220.6919     -0.5889 )
   28     1     -83.2288     -0.0000    -14.6764         -75.5785     -0.0000    -14.6764
          2      -0.0000     91.4468      0.0000          -0.0000     99.0972      0.0000
          3      -9.3947     -0.0000    136.1464          -9.3947     -0.0000    143.7967
          (      48.1215    220.6919     -0.5889 ) (      55.7718    220.6919     -0.5889 )
   29     1     136.1464     -9.3947      0.0000         143.7967     -9.3947      0.0000
          2     -14.6764    -83.2288     -0.0000         -14.6764    -75.5785     -0.0000
          3      -0.0000     -0.0000     91.4468          -0.0000     -0.0000     99.0972
          (      48.1215    220.6919     -0.5889 ) (      55.7718    220.6919     -0.5889 )
   30     1      91.4468      0.0000      0.0000          99.0972      0.0000      0.0000
          2       0.0000    136.1464     -9.3947           0.0000    143.7967     -9.3947
          3      -0.0000    -14.6764    -83.2288          -0.0000    -14.6764    -75.5785
          (      48.1215    220.6919     -0.5889 ) (      55.7718    220.6919     -0.5889 )
   31     1      91.4468     -0.0000     -0.0000          99.0972     -0.0000     -0.0000
          2       0.0000    136.1464      9.3947           0.0000    143.7967      9.3947
          3      -0.0000     14.6764    -83.2288          -0.0000     14.6764    -75.5785
          (      48.1215    220.6919     -0.5889 ) (      55.7718    220.6919     -0.5889 )
   32     1     -83.2288      0.0000     14.6764         -75.5785      0.0000     14.6764
          2       0.0000     91.4468     -0.0000           0.0000     99.0972     -0.0000
          3       9.3947      0.0000    136.1464           9.3947      0.0000    143.7967
          (      48.1215    220.6919     -0.5889 ) (      55.7718    220.6919     -0.5889 )
   33     1     136.1464      9.3947     -0.0000         143.7967      9.3947     -0.0000
          2      14.6764    -83.2288     -0.0000          14.6764    -75.5785     -0.0000
          3       0.0000      0.0000     91.4468           0.0000      0.0000     99.0972
          (      48.1215    220.6919     -0.5889 ) (      55.7718    220.6919     -0.5889 )
   34     1     -83.2288     -0.0000    -14.6764         -75.5785     -0.0000    -14.6764
          2      -0.0000     91.4468     -0.0000          -0.0000     99.0972     -0.0000
          3      -9.3947      0.0000    136.1464          -9.3947      0.0000    143.7967
          (      48.1215    220.6919     -0.5889 ) (      55.7718    220.6919     -0.5889 )
   35     1     136.1464     -9.3947      0.0000         143.7967     -9.3947      0.0000
          2     -14.6764    -83.2288      0.0000         -14.6764    -75.5785      0.0000
          3       0.0000      0.0000     91.4468           0.0000      0.0000     99.0972
          (      48.1215    220.6919     -0.5889 ) (      55.7718    220.6919     -0.5889 )
   36     1      59.0421      3.7577     -1.5407          66.6924      3.7577     -1.5407
          2       4.6140    131.7207     64.7385           4.6140    139.3711     64.7385
          3      -0.6751     19.7611    221.5030          -0.6751     19.7611    229.1533
          (     137.4219    179.5476      0.3697 ) (     145.0723    179.5476      0.3697 )
   37     1    1147.5591    -17.6706    -19.1767        1155.2095    -17.6706    -19.1767
          2     -19.1767   1147.5591    -17.6706         -19.1767   1155.2095    -17.6706
          3     -17.6706    -19.1767   1147.5591         -17.6706    -19.1767   1155.2095
          (    1147.5591     55.2710     -1.0000 ) (    1155.2095     55.2710     -1.0000 )
   38     1    1147.5591    -17.6706     19.1767        1155.2095    -17.6706     19.1767
          2     -19.1767   1147.5591     17.6706         -19.1767   1155.2095     17.6706
          3      17.6706     19.1767   1147.5591          17.6706     19.1767   1155.2095
          (    1147.5591     55.2710     -1.0000 ) (    1155.2095     55.2710     -1.0000 )
   39     1    1147.5591     17.6706     19.1767        1155.2095     17.6706     19.1767
          2      19.1767   1147.5591    -17.6706          19.1767   1155.2095    -17.6706
          3      17.6706    -19.1767   1147.5591          17.6706    -19.1767   1155.2095
          (    1147.5591     55.2710     -1.0000 ) (    1155.2095     55.2710     -1.0000 )
   40     1    1147.5591     17.6706    -19.1767        1155.2095     17.6706    -19.1767
          2      19.1767   1147.5591     17.6706          19.1767   1155.2095     17.6706
          3     -17.6706     19.1767   1147.5591         -17.6706     19.1767   1155.2095
          (    1147.5591     55.2710     -1.0000 ) (    1155.2095     55.2710     -1.0000 )
   41     1    1209.7168     -6.1586     -6.3690        1217.3672     -6.1586     -6.3690
          2      -6.3690   1209.7168     -6.1586          -6.3690   1217.3672     -6.1586
          3      -6.1586     -6.3690   1209.7168          -6.1586     -6.3690   1217.3672
          (    1209.7168     18.7914     -1.0000 ) (    1217.3672     18.7914     -1.0000 )
   42     1    1209.7168     -6.1586      6.3690        1217.3672     -6.1586      6.3690
          2      -6.3690   1209.7168      6.1586          -6.3690   1217.3672      6.1586
          3       6.1586      6.3690   1209.7168           6.1586      6.3690   1217.3672
          (    1209.7168     18.7914     -1.0000 ) (    1217.3672     18.7914     -1.0000 )
   43     1    1209.7168      6.1586      6.3690        1217.3672      6.1586      6.3690
          2       6.3690   1209.7168     -6.1586           6.3690   1217.3672     -6.1586
          3       6.1586     -6.3690   1209.7168           6.1586     -6.3690   1217.3672
          (    1209.7168     18.7914     -1.0000 ) (    1217.3672     18.7914     -1.0000 )
   44     1    1209.7168      6.1586     -6.3690        1217.3672      6.1586     -6.3690
          2       6.3690   1209.7168      6.1586           6.3690   1217.3672      6.1586
          3      -6.1586      6.3690   1209.7168          -6.1586      6.3690   1217.3672
          (    1209.7168     18.7914     -1.0000 ) (    1217.3672     18.7914     -1.0000 )
   45     1    1209.7168     -6.1586     -6.3690        1217.3672     -6.1586     -6.3690
          2      -6.3690   1209.7168     -6.1586          -6.3690   1217.3672     -6.1586
          3      -6.1586     -6.3690   1209.7168          -6.1586     -6.3690   1217.3672
          (    1209.7168     18.7914     -1.0000 ) (    1217.3672     18.7914     -1.0000 )
   46     1    1209.7168     -6.1586      6.3690        1217.3672     -6.1586      6.3690
          2      -6.3690   1209.7168      6.1586          -6.3690   1217.3672      6.1586
          3       6.1586      6.3690   1209.7168           6.1586      6.3690   1217.3672
          (    1209.7168     18.7914     -1.0000 ) (    1217.3672     18.7914     -1.0000 )
   47     1    1209.7168      6.1586      6.3690        1217.3672      6.1586      6.3690
          2       6.3690   1209.7168     -6.1586           6.3690   1217.3672     -6.1586
          3       6.1586     -6.3690   1209.7168           6.1586     -6.3690   1217.3672
          (    1209.7168     18.7914     -1.0000 ) (    1217.3672     18.7914     -1.0000 )
   48     1    1209.7168      6.1586     -6.3690        1217.3672      6.1586     -6.3690
          2       6.3690   1209.7168      6.1586           6.3690   1217.3672      6.1586
          3      -6.1586      6.3690   1209.7168          -6.1586      6.3690   1217.3672
          (    1209.7168     18.7914     -1.0000 ) (    1217.3672     18.7914     -1.0000 )
   49     1    2936.7461     -0.0000      0.0000        2944.3965     -0.0000     -0.0000
          2      -0.0000   2814.4154      7.8852          -0.0000   2822.0657      7.8852
          3       0.0000      7.1721   3040.6191           0.0000      7.1721   3048.2694
          (    2930.5935    226.7043     -0.0814 ) (    2938.2439    226.7043     -0.0814 )
   50     1    3040.6191      0.0000      7.1721        3048.2694      0.0000      7.1721
          2      -0.0000   2936.7461      0.0000          -0.0000   2944.3965      0.0000
          3       7.8852      0.0000   2814.4154           7.8852      0.0000   2822.0657
          (    2930.5935    226.7043     -0.0814 ) (    2938.2439    226.7043     -0.0814 )
   51     1    2814.4154      7.8852     -0.0000        2822.0657      7.8852     -0.0000
          2       7.1721   3040.6191      0.0000           7.1721   3048.2694      0.0000
          3       0.0000      0.0000   2936.7461           0.0000      0.0000   2944.3965
          (    2930.5935    226.7043     -0.0814 ) (    2938.2439    226.7043     -0.0814 )
   52     1    3040.6191     -0.0000     -7.1721        3048.2694     -0.0000     -7.1721
          2      -0.0000   2936.7461     -0.0000          -0.0000   2944.3965     -0.0000
          3      -7.8852      0.0000   2814.4154          -7.8852      0.0000   2822.0657
          (    2930.5935    226.7043     -0.0814 ) (    2938.2439    226.7043     -0.0814 )
   53     1    2814.4154     -7.8852     -0.0000        2822.0657     -7.8852     -0.0000
          2      -7.1721   3040.6191      0.0000          -7.1721   3048.2694      0.0000
          3       0.0000      0.0000   2936.7461           0.0000      0.0000   2944.3965
          (    2930.5935    226.7043     -0.0814 ) (    2938.2439    226.7043     -0.0814 )
   54     1    2936.7461      0.0000     -0.0000        2944.3965      0.0000     -0.0000
          2      -0.0000   2814.4154     -7.8852          -0.0000   2822.0657     -7.8852
          3       0.0000     -7.1721   3040.6191           0.0000     -7.1721   3048.2694
          (    2930.5935    226.7043     -0.0814 ) (    2938.2439    226.7043     -0.0814 )
   55     1    2936.7461      0.0000     -0.0000        2944.3965      0.0000     -0.0000
          2      -0.0000   2814.4154      7.8852          -0.0000   2822.0657      7.8852
          3       0.0000      7.1721   3040.6191           0.0000      7.1721   3048.2694
          (    2930.5935    226.7043     -0.0814 ) (    2938.2439    226.7043     -0.0814 )
   56     1    3040.6191      0.0000      7.1721        3048.2694      0.0000      7.1721
          2       0.0000   2936.7461      0.0000           0.0000   2944.3965      0.0000
          3       7.8852     -0.0000   2814.4154           7.8852     -0.0000   2822.0657
          (    2930.5935    226.7043     -0.0814 ) (    2938.2439    226.7043     -0.0814 )
   57     1    2814.4154      7.8852     -0.0000        2822.0657      7.8852     -0.0000
          2       7.1721   3040.6191      0.0000           7.1721   3048.2694      0.0000
          3       0.0000     -0.0000   2936.7461           0.0000      0.0000   2944.3965
          (    2930.5935    226.7043     -0.0814 ) (    2938.2439    226.7043     -0.0814 )
   58     1    3040.6191     -0.0000     -7.1721        3048.2694     -0.0000     -7.1721
          2       0.0000   2936.7461     -0.0000           0.0000   2944.3965     -0.0000
          3      -7.8852     -0.0000   2814.4154          -7.8852      0.0000   2822.0657
          (    2930.5935    226.7043     -0.0814 ) (    2938.2439    226.7043     -0.0814 )
   59     1    2814.4154     -7.8852      0.0000        2822.0657     -7.8852      0.0000
          2      -7.1721   3040.6191      0.0000          -7.1721   3048.2694      0.0000
          3       0.0000      0.0000   2936.7461           0.0000      0.0000   2944.3965
          (    2930.5935    226.7043     -0.0814 ) (    2938.2439    226.7043     -0.0814 )
   60     1    2936.7461      0.0000     -0.0000        2944.3965      0.0000     -0.0000
          2      -0.0000   2814.4154     -7.8852          -0.0000   2822.0657     -7.8852
          3       0.0000     -7.1721   3040.6191           0.0000     -7.1721   3048.2694
          (    2930.5935    226.7043     -0.0814 ) (    2938.2439    226.7043     -0.0814 )
```

The susceptibility's mean is -448.3. For a cell of 882.6 Å³ that is -0.843×10⁻⁶ by volume, so the sample's own field adds −(8π/3) × (-0.843) = 7.07 ppm. Atom 1's tensor without that term has the diagonal 221.50, 59.04, 131.72, whose mean is 137.42. With the term, and averaged over like atoms, O1 has 144.49 ppm. Like atoms differ by at most 0.00 ppm before they are averaged.

| Site | σ₁₁ | σ₂₂ | σ₃₃ | Isotropic |
| --- | --- | --- | --- | --- |
| O1 | 65.8 | 122.4 | 245.3 | 144.5 |
| O2 | -76.8 | 98.5 | 143.9 | 55.2 |
| K1 | 1117.8 | 1173.0 | 1173.0 | 1154.6 |
| K2 | 1204.3 | 1223.0 | 1223.0 | 1216.8 |
| Sb1 | 2821.2 | 2943.8 | 3047.9 | 2937.7 |

| Site | Atoms | Isotropic shielding (ppm) | Span (ppm) | Skew |
| --- | --- | --- | --- | --- |
| O1 | 24 | 76.2 ± 68.3 | 99.3 ± 80.2 | +0.45 |
| O2 | 12 | 8.7 ± 46.5 | 155.0 ± 65.7 | -0.40 |
| K1 | 4 | 1132.2 ± 22.4 | 67.7 ± 12.4 | -1.00 |
| K2 | 8 | 1194.2 ± 22.6 | 36.3 ± 17.5 | -1.00 |
| Sb1 | 12 | 2829.1 ± 108.6 | 71.5 ± 155.2 | +0.95 |

### KSb5O13, a competing phase

Within 0.02 Å its space group is Cmcm, and its cell of 38 atoms has these vectors in Å, which fix x, y and z: a₁ = (3.2972, -4.4736, 0.0000); a₂ = (3.2972, 4.4736, 0.0000); a₃ = (0.0000, 0.0000, 16.8155). Each atom's number in VASP's tables for this cell (a supercell has its own), its site and its fractional coordinates are:

```
  1 O1    0.81588 0.18412 0.25000
  2 O1    0.18412 0.81588 0.75000
  3 O2    0.44728 0.55272 0.84920
  4 O2    0.55272 0.44728 0.15080
  5 O2    0.44728 0.55272 0.65080
  6 O2    0.55272 0.44728 0.34920
  7 O3    0.98459 0.01541 0.11314
  8 O3    0.01541 0.98459 0.88686
  9 O3    0.98459 0.01541 0.38686
 10 O3    0.01541 0.98459 0.61314
 11 O4    0.31039 0.31039 0.00000
 12 O4    0.31039 0.31039 0.50000
 13 O4    0.68961 0.68962 0.00000
 14 O4    0.68961 0.68962 0.50000
 15 O5    0.47463 0.93194 0.13262
 16 O5    0.93194 0.47463 0.86738
 17 O5    0.47463 0.93194 0.36738
 18 O5    0.93194 0.47463 0.63262
 19 O5    0.52537 0.06806 0.86738
 20 O5    0.06806 0.52537 0.13262
 21 O5    0.52537 0.06806 0.63262
 22 O5    0.06806 0.52537 0.36738
 23 O6    0.77399 0.22601 0.01004
 24 O6    0.22601 0.77399 0.98996
 25 O6    0.77399 0.22601 0.48996
 26 O6    0.22601 0.77399 0.51004
 27 K1    0.12745 0.87255 0.25000
 28 K1    0.87255 0.12745 0.75000
 29 Sb1   0.38530 0.61470 0.07757
 30 Sb1   0.61470 0.38530 0.92243
 31 Sb1   0.38530 0.61470 0.42243
 32 Sb1   0.61470 0.38530 0.57757
 33 Sb2   0.00000 0.00000 0.00000
 34 Sb2   0.00000 0.00000 0.50000
 35 Sb3   0.23249 0.76752 0.86161
 36 Sb3   0.76752 0.23249 0.13839
 37 Sb3   0.23249 0.76752 0.63839
 38 Sb3   0.76752 0.23249 0.36161
```

| Site | Atoms in the cell | Neighbours (within 1.2 times either atom's nearest, as they are or scaled by covalent radii, with no atom but hydrogen between; a cation among anions lists only those) |
| --- | --- | --- |
| O1 | 2 | 2 Sb at 1.93 Å; 1 K at 2.79 Å |
| O2 | 4 | 2 Sb at 1.93–1.94 Å |
| O3 | 4 | 2 Sb at 1.91–1.99 Å; 1 K at 2.63 Å |
| O4 | 4 | 3 Sb at 2.05–2.08 Å |
| O5 | 8 | 2 Sb at 1.92–1.96 Å; 1 K at 2.71 Å |
| O6 | 4 | 3 Sb at 2.03–2.16 Å |
| K1 | 2 | 7 O at 2.63–2.79 Å |
| Sb1 | 4 | 6 O at 1.92–2.08 Å |
| Sb2 | 2 | 6 O at 1.91–2.05 Å |
| Sb3 | 4 | 6 O at 1.93–2.16 Å |

The main mesh makes the crystal repeat after at least 26.8 Å, with 60 k-points. On it r²SCAN-L's least direct gap is 1.82 eV. VASP's susceptibility, in 10⁻⁶ cm³ per mole of cells, and its tensors, in ppm, are:

```
Approximate magnetic susceptibility, vGv (10^-6 cm^3/mole)
     1       -302.270237          0.000000          0.000000
     2          0.000000       -289.576419          0.000000
     3          0.000000         -0.000000       -288.236714

CSA tensor (J. Mason, Solid State Nucl. Magn. Reson. 2, 285 (1993))
  for chemical shielding  (including the isotropic core contribution)
  BDIR labels direction of applied magnetic field (i.e. B0)
  For BDIR==1, B0 along x-axis, etc.
  Induced field listed along cartesian directions for each BDIR
 ------------------------------------------------------------------------------------------
                 EXCLUDING G=0 CONTRIBUTION              INCLUDING G=0 CONTRIBUTION
 ------------------------------------------------------------------------------------------
  ion  BDIR            X           Y           Z                X           Y           Z
          (   iso_shield        span        skew ) (   iso_shield        span        skew )
 ------------------------------------------------------------------------------------------
    1     1     133.1206      0.0000      0.0000         143.2838      0.0000      0.0000
          2       0.0000    129.7888      0.0000           0.0000    139.6777     -0.0000
          3       0.0000      0.0000    216.4712           0.0000      0.0000    226.2992
          (     159.7935     86.6824      0.9231 ) (     169.7536     86.6215      0.9167 )
    2     1     133.1206      0.0000      0.0000         143.2838      0.0000      0.0000
          2       0.0000    129.7888      0.0000           0.0000    139.6777     -0.0000
          3       0.0000      0.0000    216.4712           0.0000      0.0000    226.2992
          (     159.7935     86.6824      0.9231 ) (     169.7536     86.6215      0.9167 )
    3     1      43.2308      0.0000      0.0000          53.3940      0.0000      0.0000
          2      -0.0000    152.4159    -30.7032          -0.0000    162.3048    -30.7032
          3      -0.0000    -28.0561     66.4654          -0.0000    -28.0561     76.2934
          (      87.3707    118.2679      0.7607 ) (      97.3307    117.9882      0.7657 )
    4     1      43.2308      0.0000      0.0000          53.3940      0.0000      0.0000
          2      -0.0000    152.4159    -30.7032          -0.0000    162.3048    -30.7032
          3      -0.0000    -28.0561     66.4654          -0.0000    -28.0561     76.2934
          (      87.3707    118.2679      0.7607 ) (      97.3307    117.9882      0.7657 )
    5     1      43.2308      0.0000      0.0000          53.3940      0.0000      0.0000
          2      -0.0000    152.4159     30.7032          -0.0000    162.3048     30.7032
          3      -0.0000     28.0561     66.4654          -0.0000     28.0561     76.2934
          (      87.3707    118.2679      0.7607 ) (      97.3307    117.9882      0.7657 )
    6     1      43.2308      0.0000      0.0000          53.3940      0.0000      0.0000
          2      -0.0000    152.4159     30.7032          -0.0000    162.3048     30.7032
          3      -0.0000     28.0561     66.4654          -0.0000     28.0561     76.2934
          (      87.3707    118.2679      0.7607 ) (      97.3307    117.9882      0.7657 )
    7     1     -15.0906      0.0000      0.0000          -4.9274      0.0000      0.0000
          2      -0.0000     36.7774     23.2841          -0.0000     46.6662     23.2841
          3      -0.0000      3.4565     15.2596          -0.0000      3.4565     25.0876
          (      12.3155     58.2707      0.1781 ) (      22.2755     57.9849      0.1852 )
    8     1     -15.0906      0.0000      0.0000          -4.9274      0.0000      0.0000
          2      -0.0000     36.7774     23.2841          -0.0000     46.6662     23.2841
          3      -0.0000      3.4565     15.2596          -0.0000      3.4565     25.0876
          (      12.3155     58.2707      0.1781 ) (      22.2755     57.9849      0.1852 )
    9     1     -15.0906      0.0000      0.0000          -4.9274      0.0000      0.0000
          2       0.0000     36.7774    -23.2841           0.0000     46.6662    -23.2841
          3       0.0000     -3.4565     15.2596           0.0000     -3.4565     25.0876
          (      12.3155     58.2707      0.1781 ) (      22.2755     57.9849      0.1852 )
   10     1     -15.0906      0.0000      0.0000          -4.9274      0.0000      0.0000
          2       0.0000     36.7774    -23.2841           0.0000     46.6662    -23.2841
          3       0.0000     -3.4565     15.2596           0.0000     -3.4565     25.0876
          (      12.3155     58.2707      0.1781 ) (      22.2755     57.9849      0.1852 )
   11     1      54.1809      0.0000      0.0000          64.3442      0.0000      0.0000
          2      -0.0000    -21.9719     36.1523          -0.0000    -12.0831     36.1523
          3       0.0000     39.9959     21.2074           0.0000     39.9959     31.0353
          (      17.8055     98.3324     -0.7805 ) (      27.7655     98.6223     -0.7746 )
   12     1      54.1809      0.0000      0.0000          64.3442      0.0000      0.0000
          2      -0.0000    -21.9719    -36.1523          -0.0000    -12.0831    -36.1523
          3       0.0000    -39.9959     21.2074           0.0000    -39.9959     31.0353
          (      17.8055     98.3324     -0.7805 ) (      27.7655     98.6223     -0.7746 )
   13     1      54.1809      0.0000      0.0000          64.3442      0.0000      0.0000
          2      -0.0000    -21.9719     36.1523          -0.0000    -12.0831     36.1523
          3       0.0000     39.9959     21.2074           0.0000     39.9959     31.0353
          (      17.8055     98.3324     -0.7805 ) (      27.7655     98.6223     -0.7746 )
   14     1      54.1809      0.0000      0.0000          64.3442      0.0000      0.0000
          2      -0.0000    -21.9719    -36.1523          -0.0000    -12.0831    -36.1523
          3       0.0000    -39.9959     21.2074           0.0000    -39.9959     31.0353
          (      17.8055     98.3324     -0.7805 ) (      27.7655     98.6223     -0.7746 )
   15     1     140.1981     25.0379     36.6503         150.3613     25.0379     36.6503
          2      28.1776     70.0400     27.8879          28.1776     79.9288     27.8879
          3      27.2146     26.4081     42.5693          27.2146     26.4081     52.3972
          (      84.2691    138.1257      0.3801 ) (      94.2291    138.3760      0.3799 )
   16     1     140.1981    -25.0379    -36.6503         150.3613    -25.0379    -36.6503
          2     -28.1776     70.0400     27.8879         -28.1776     79.9288     27.8879
          3     -27.2146     26.4081     42.5693         -27.2146     26.4081     52.3972
          (      84.2691    138.1257      0.3801 ) (      94.2291    138.3760      0.3799 )
   17     1     140.1981     25.0379    -36.6503         150.3613     25.0379    -36.6503
          2      28.1776     70.0400    -27.8879          28.1776     79.9288    -27.8879
          3     -27.2146    -26.4081     42.5693         -27.2146    -26.4081     52.3972
          (      84.2691    138.1257      0.3801 ) (      94.2291    138.3760      0.3799 )
   18     1     140.1981    -25.0379     36.6503         150.3613    -25.0379     36.6503
          2     -28.1776     70.0400    -27.8879         -28.1776     79.9288    -27.8879
          3      27.2146    -26.4081     42.5693          27.2146    -26.4081     52.3972
          (      84.2691    138.1257      0.3801 ) (      94.2291    138.3760      0.3799 )
   19     1     140.1981     25.0379     36.6503         150.3613     25.0379     36.6503
          2      28.1776     70.0400     27.8879          28.1776     79.9288     27.8879
          3      27.2146     26.4081     42.5693          27.2146     26.4081     52.3972
          (      84.2691    138.1257      0.3801 ) (      94.2291    138.3760      0.3799 )
   20     1     140.1981    -25.0379    -36.6503         150.3613    -25.0379    -36.6503
          2     -28.1776     70.0400     27.8879         -28.1776     79.9288     27.8879
          3     -27.2146     26.4081     42.5693         -27.2146     26.4081     52.3972
          (      84.2691    138.1257      0.3801 ) (      94.2291    138.3760      0.3799 )
   21     1     140.1981     25.0379    -36.6503         150.3613     25.0379    -36.6503
          2      28.1776     70.0400    -27.8879          28.1776     79.9288    -27.8879
          3     -27.2146    -26.4081     42.5693         -27.2146    -26.4081     52.3972
          (      84.2691    138.1257      0.3801 ) (      94.2291    138.3760      0.3799 )
   22     1     140.1981    -25.0379     36.6503         150.3613    -25.0379     36.6503
          2     -28.1776     70.0400    -27.8879         -28.1776     79.9288    -27.8879
          3      27.2146    -26.4081     42.5693          27.2146    -26.4081     52.3972
          (      84.2691    138.1257      0.3801 ) (      94.2291    138.3760      0.3799 )
   23     1    -105.8761     -0.0000      0.0000         -95.7128     -0.0000      0.0000
          2       0.0000     30.8636    -35.9387           0.0000     40.7524    -35.9387
          3       0.0000    -32.6168     69.6182           0.0000    -32.6168     79.4461
          (      -1.7981    195.4926     -0.1943 ) (       8.1619    195.1728     -0.1933 )
   24     1    -105.8761     -0.0000      0.0000         -95.7128     -0.0000      0.0000
          2       0.0000     30.8636    -35.9387           0.0000     40.7524    -35.9387
          3       0.0000    -32.6168     69.6182           0.0000    -32.6168     79.4461
          (      -1.7981    195.4926     -0.1943 ) (       8.1619    195.1728     -0.1933 )
   25     1    -105.8761      0.0000      0.0000         -95.7128      0.0000      0.0000
          2       0.0000     30.8636     35.9387           0.0000     40.7524     35.9387
          3       0.0000     32.6168     69.6182           0.0000     32.6168     79.4461
          (      -1.7981    195.4926     -0.1943 ) (       8.1619    195.1728     -0.1933 )
   26     1    -105.8761      0.0000      0.0000         -95.7128      0.0000      0.0000
          2       0.0000     30.8636     35.9387           0.0000     40.7524     35.9387
          3       0.0000     32.6168     69.6182           0.0000     32.6168     79.4461
          (      -1.7981    195.4926     -0.1943 ) (       8.1619    195.1728     -0.1933 )
   27     1    1165.4927     -0.0000     -0.0000        1175.6559     -0.0000     -0.0000
          2       0.0000   1183.4564     -0.0000           0.0000   1193.3453     -0.0000
          3       0.0000      0.0000   1209.3704           0.0000      0.0000   1219.1984
          (    1186.1065     43.8777      0.1812 ) (    1196.0665     43.5425      0.1875 )
   28     1    1165.4927     -0.0000     -0.0000        1175.6559     -0.0000     -0.0000
          2       0.0000   1183.4564     -0.0000           0.0000   1193.3453     -0.0000
          3       0.0000      0.0000   1209.3704           0.0000      0.0000   1219.1984
          (    1186.1065     43.8777      0.1812 ) (    1196.0665     43.5425      0.1875 )
   29     1    2952.8194      0.0000      0.0000        2962.9826      0.0000      0.0000
          2       0.0000   2986.1717    -84.2325           0.0000   2996.0605    -84.2325
          3       0.0000     -8.8120   2882.0815           0.0000     -8.8120   2891.9094
          (    2940.3575    139.6140     -0.2678 ) (    2950.3175    139.6593     -0.2721 )
   30     1    2952.8194      0.0000      0.0000        2962.9826      0.0000      0.0000
          2       0.0000   2986.1717    -84.2325           0.0000   2996.0605    -84.2325
          3       0.0000     -8.8120   2882.0815           0.0000     -8.8120   2891.9094
          (    2940.3575    139.6140     -0.2678 ) (    2950.3175    139.6593     -0.2721 )
   31     1    2952.8194      0.0000      0.0000        2962.9826      0.0000      0.0000
          2       0.0000   2986.1717     84.2325           0.0000   2996.0605     84.2325
          3       0.0000      8.8120   2882.0815           0.0000      8.8120   2891.9094
          (    2940.3575    139.6140     -0.2678 ) (    2950.3175    139.6593     -0.2721 )
   32     1    2952.8194      0.0000      0.0000        2962.9826      0.0000      0.0000
          2       0.0000   2986.1717     84.2325           0.0000   2996.0605     84.2325
          3       0.0000      8.8120   2882.0815           0.0000      8.8120   2891.9094
          (    2940.3575    139.6140     -0.2678 ) (    2950.3175    139.6593     -0.2721 )
   33     1    2732.4796      0.0000      0.0000        2742.6428      0.0000      0.0000
          2       0.0000   2738.6602    106.5293           0.0000   2748.5491    106.5293
          3       0.0000     -5.9344   3084.3773           0.0000     -5.9344   3094.2052
          (    2851.8390    360.0550      0.9945 ) (    2861.7990    359.9966      0.9930 )
   34     1    2732.4796      0.0000      0.0000        2742.6428      0.0000      0.0000
          2       0.0000   2738.6602   -106.5293           0.0000   2748.5491   -106.5293
          3       0.0000      5.9344   3084.3773           0.0000      5.9344   3094.2052
          (    2851.8390    360.0550      0.9945 ) (    2861.7990    359.9966      0.9930 )
   35     1    2942.8010      0.0000      0.0000        2952.9643      0.0000      0.0000
          2       0.0000   2977.9348     30.9543           0.0000   2987.8236     30.9543
          3      -0.0000    -85.7054   2835.7255          -0.0000    -85.7054   2845.5535
          (    2918.8204    152.3849     -0.4721 ) (    2928.7805    152.4417     -0.4759 )
   36     1    2942.8010      0.0000      0.0000        2952.9643      0.0000      0.0000
          2       0.0000   2977.9348     30.9543           0.0000   2987.8236     30.9543
          3      -0.0000    -85.7054   2835.7255          -0.0000    -85.7054   2845.5535
          (    2918.8204    152.3849     -0.4721 ) (    2928.7805    152.4417     -0.4759 )
   37     1    2942.8010      0.0000     -0.0000        2952.9643      0.0000     -0.0000
          2       0.0000   2977.9348    -30.9543           0.0000   2987.8236    -30.9543
          3       0.0000     85.7054   2835.7255           0.0000     85.7054   2845.5535
          (    2918.8204    152.3849     -0.4721 ) (    2928.7805    152.4417     -0.4759 )
   38     1    2942.8010      0.0000     -0.0000        2952.9643      0.0000     -0.0000
          2       0.0000   2977.9348    -30.9543           0.0000   2987.8236    -30.9543
          3       0.0000     85.7054   2835.7255           0.0000     85.7054   2845.5535
          (    2918.8204    152.3849     -0.4721 ) (    2928.7805    152.4417     -0.4759 )
```

The susceptibility's mean is -293.4. For a cell of 496.1 Å³ that is -0.982×10⁻⁶ by volume, so the sample's own field adds −(8π/3) × (-0.982) = 8.23 ppm. Atom 1's tensor without that term has the diagonal 133.12, 129.79, 216.47, whose mean is 159.79. With the term, and averaged over like atoms, O1 has 168.02 ppm. Like atoms differ by at most 0.00 ppm before they are averaged.

| Site | σ₁₁ | σ₂₂ | σ₃₃ | Isotropic |
| --- | --- | --- | --- | --- |
| O1 | 137.9 | 141.6 | 224.6 | 168.0 |
| O2 | 51.7 | 65.5 | 169.6 | 95.6 |
| O3 | -6.6 | 16.9 | 51.3 | 20.5 |
| O4 | -36.0 | 51.5 | 62.7 | 26.0 |
| O5 | 32.1 | 75.0 | 170.5 | 92.5 |
| O6 | -97.4 | 19.0 | 97.7 | 6.4 |
| K1 | 1174.0 | 1191.6 | 1217.5 | 1194.3 |
| Sb1 | 2872.4 | 2961.3 | 3012.0 | 2948.6 |
| Sb2 | 2739.6 | 2741.0 | 3099.6 | 2860.1 |
| Sb3 | 2838.7 | 2951.3 | 2991.1 | 2927.0 |

The coarser mesh makes the crystal repeat after at least 19.8 Å, with 36 k-points. On it r²SCAN-L's least direct gap is 2.00 eV. VASP's susceptibility, in 10⁻⁶ cm³ per mole of cells, and its tensors, in ppm, are:

```
Approximate magnetic susceptibility, vGv (10^-6 cm^3/mole)
     1       -303.925722          0.000000          0.000000
     2          0.000000       -287.541013          0.000000
     3          0.000000          0.000000       -305.255771

CSA tensor (J. Mason, Solid State Nucl. Magn. Reson. 2, 285 (1993))
  for chemical shielding  (including the isotropic core contribution)
  BDIR labels direction of applied magnetic field (i.e. B0)
  For BDIR==1, B0 along x-axis, etc.
  Induced field listed along cartesian directions for each BDIR
 ------------------------------------------------------------------------------------------
                 EXCLUDING G=0 CONTRIBUTION              INCLUDING G=0 CONTRIBUTION
 ------------------------------------------------------------------------------------------
  ion  BDIR            X           Y           Z                X           Y           Z
          (   iso_shield        span        skew ) (   iso_shield        span        skew )
 ------------------------------------------------------------------------------------------
    1     1     132.7967      0.0000     -0.0000         142.8582      0.0000     -0.0000
          2       0.0000    133.6855     -0.0000           0.0000    143.2608     -0.0000
          3       0.0000      0.0000    219.1195           0.0000      0.0000    229.2272
          (     161.8673     86.3228      0.9794 ) (     171.7821     86.3690      0.9907 )
    2     1     132.7967      0.0000     -0.0000         142.8582      0.0000     -0.0000
          2       0.0000    133.6855     -0.0000           0.0000    143.2608     -0.0000
          3       0.0000      0.0000    219.1195           0.0000      0.0000    229.2272
          (     161.8673     86.3228      0.9794 ) (     171.7821     86.3690      0.9907 )
    3     1      42.6273      0.0000     -0.0000          52.6888      0.0000     -0.0000
          2       0.0000    155.5356    -31.6620           0.0000    165.1109    -31.6620
          3       0.0000    -30.3124     71.2032           0.0000    -30.3124     81.3108
          (      89.7887    123.0698      0.7007 ) (      99.7035    122.6356      0.6998 )
    4     1      42.6273      0.0000     -0.0000          52.6888      0.0000     -0.0000
          2       0.0000    155.5356    -31.6620           0.0000    165.1109    -31.6620
          3       0.0000    -30.3124     71.2032           0.0000    -30.3124     81.3108
          (      89.7887    123.0698      0.7007 ) (      99.7035    122.6356      0.6998 )
    5     1      42.6273      0.0000      0.0000          52.6888      0.0000      0.0000
          2       0.0000    155.5356     31.6620           0.0000    165.1109     31.6620
          3       0.0000     30.3124     71.2032           0.0000     30.3124     81.3108
          (      89.7887    123.0698      0.7007 ) (      99.7035    122.6356      0.6998 )
    6     1      42.6273      0.0000      0.0000          52.6888      0.0000      0.0000
          2       0.0000    155.5356     31.6620           0.0000    165.1109     31.6620
          3       0.0000     30.3124     71.2032           0.0000     30.3124     81.3108
          (      89.7887    123.0698      0.7007 ) (      99.7035    122.6356      0.6998 )
    7     1     -15.6132     -0.0000      0.0000          -5.5517     -0.0000      0.0000
          2       0.0000     39.8278     23.6685           0.0000     49.4031     23.6685
          3      -0.0000      4.1697     20.4748          -0.0000      4.1697     30.5824
          (      14.8965     62.7166      0.0812 ) (      24.8113     62.3461      0.0780 )
    8     1     -15.6132     -0.0000      0.0000          -5.5517     -0.0000      0.0000
          2       0.0000     39.8278     23.6685           0.0000     49.4031     23.6685
          3      -0.0000      4.1697     20.4748          -0.0000      4.1697     30.5824
          (      14.8965     62.7166      0.0812 ) (      24.8113     62.3461      0.0780 )
    9     1     -15.6132     -0.0000      0.0000          -5.5517     -0.0000      0.0000
          2      -0.0000     39.8278    -23.6685          -0.0000     49.4031    -23.6685
          3       0.0000     -4.1697     20.4748           0.0000     -4.1697     30.5824
          (      14.8965     62.7166      0.0812 ) (      24.8113     62.3461      0.0780 )
   10     1     -15.6132     -0.0000      0.0000          -5.5517     -0.0000      0.0000
          2      -0.0000     39.8278    -23.6685          -0.0000     49.4031    -23.6685
          3       0.0000     -4.1697     20.4748           0.0000     -4.1697     30.5824
          (      14.8965     62.7166      0.0812 ) (      24.8113     62.3461      0.0780 )
   11     1      54.0329     -0.0000     -0.0000          64.0944     -0.0000     -0.0000
          2       0.0000    -21.3423     36.0654           0.0000    -11.7670     36.0654
          3       0.0000     39.8475     22.3737           0.0000     39.8475     32.4813
          (      18.3548     97.3175     -0.8003 ) (      28.2696     97.6710     -0.7993 )
   12     1      54.0329      0.0000      0.0000          64.0944      0.0000      0.0000
          2       0.0000    -21.3423    -36.0654           0.0000    -11.7670    -36.0654
          3      -0.0000    -39.8475     22.3737          -0.0000    -39.8475     32.4813
          (      18.3548     97.3175     -0.8003 ) (      28.2696     97.6710     -0.7993 )
   13     1      54.0329     -0.0000     -0.0000          64.0944     -0.0000     -0.0000
          2       0.0000    -21.3423     36.0654           0.0000    -11.7670     36.0654
          3       0.0000     39.8475     22.3737           0.0000     39.8475     32.4813
          (      18.3548     97.3175     -0.8003 ) (      28.2696     97.6710     -0.7993 )
   14     1      54.0329      0.0000      0.0000          64.0944      0.0000      0.0000
          2       0.0000    -21.3423    -36.0654           0.0000    -11.7670    -36.0654
          3      -0.0000    -39.8475     22.3737          -0.0000    -39.8475     32.4813
          (      18.3548     97.3175     -0.8003 ) (      28.2696     97.6710     -0.7993 )
   15     1     139.6379     24.9373     36.7405         149.6994     24.9373     36.7405
          2      27.9355     72.1645     27.7780          27.9355     81.7397     27.7780
          3      27.4382     26.6780     45.7258          27.4382     26.6780     55.8335
          (      85.8427    135.5258      0.3820 ) (      95.7575    135.5302      0.3859 )
   16     1     139.6379    -24.9373    -36.7405         149.6994    -24.9373    -36.7405
          2     -27.9355     72.1645     27.7780         -27.9355     81.7397     27.7780
          3     -27.4382     26.6780     45.7258         -27.4382     26.6780     55.8335
          (      85.8427    135.5258      0.3820 ) (      95.7575    135.5302      0.3859 )
   17     1     139.6379     24.9373    -36.7405         149.6994     24.9373    -36.7405
          2      27.9355     72.1645    -27.7780          27.9355     81.7397    -27.7780
          3     -27.4382    -26.6780     45.7258         -27.4382    -26.6780     55.8335
          (      85.8427    135.5258      0.3820 ) (      95.7575    135.5302      0.3859 )
   18     1     139.6379    -24.9373     36.7405         149.6994    -24.9373     36.7405
          2     -27.9355     72.1645    -27.7780         -27.9355     81.7397    -27.7780
          3      27.4382    -26.6780     45.7258          27.4382    -26.6780     55.8335
          (      85.8427    135.5258      0.3820 ) (      95.7575    135.5302      0.3859 )
   19     1     139.6379     24.9373     36.7405         149.6994     24.9373     36.7405
          2      27.9355     72.1645     27.7780          27.9355     81.7397     27.7780
          3      27.4382     26.6780     45.7258          27.4382     26.6780     55.8335
          (      85.8427    135.5258      0.3820 ) (      95.7575    135.5302      0.3859 )
   20     1     139.6379    -24.9373    -36.7405         149.6994    -24.9373    -36.7405
          2     -27.9355     72.1645     27.7780         -27.9355     81.7397     27.7780
          3     -27.4382     26.6780     45.7258         -27.4382     26.6780     55.8335
          (      85.8427    135.5258      0.3820 ) (      95.7575    135.5302      0.3859 )
   21     1     139.6379     24.9373    -36.7405         149.6994     24.9373    -36.7405
          2      27.9355     72.1645    -27.7780          27.9355     81.7397    -27.7780
          3     -27.4382    -26.6780     45.7258         -27.4382    -26.6780     55.8335
          (      85.8427    135.5258      0.3820 ) (      95.7575    135.5302      0.3859 )
   22     1     139.6379    -24.9373     36.7405         149.6994    -24.9373     36.7405
          2     -27.9355     72.1645    -27.7780         -27.9355     81.7397    -27.7780
          3      27.4382    -26.6780     45.7258          27.4382    -26.6780     55.8335
          (      85.8427    135.5258      0.3820 ) (      95.7575    135.5302      0.3859 )
   23     1    -106.3054      0.0000      0.0000         -96.2439      0.0000      0.0000
          2      -0.0000     33.0442    -35.8929          -0.0000     42.6195    -35.8929
          3      -0.0000    -32.5752     71.0345          -0.0000    -32.5752     81.1422
          (      -0.7422    197.4956     -0.2071 ) (       9.1726    197.4054     -0.2041 )
   24     1    -106.3054      0.0000      0.0000         -96.2439      0.0000      0.0000
          2      -0.0000     33.0442    -35.8929          -0.0000     42.6195    -35.8929
          3      -0.0000    -32.5752     71.0345          -0.0000    -32.5752     81.1422
          (      -0.7422    197.4956     -0.2071 ) (       9.1726    197.4054     -0.2041 )
   25     1    -106.3054     -0.0000     -0.0000         -96.2439     -0.0000     -0.0000
          2       0.0000     33.0442     35.8929           0.0000     42.6195     35.8929
          3       0.0000     32.5752     71.0345           0.0000     32.5752     81.1422
          (      -0.7422    197.4956     -0.2071 ) (       9.1726    197.4054     -0.2041 )
   26     1    -106.3054     -0.0000     -0.0000         -96.2439     -0.0000     -0.0000
          2       0.0000     33.0442     35.8929           0.0000     42.6195     35.8929
          3       0.0000     32.5752     71.0345           0.0000     32.5752     81.1422
          (      -0.7422    197.4956     -0.2071 ) (       9.1726    197.4054     -0.2041 )
   27     1    1165.2203      0.0000      0.0000        1175.2817      0.0000      0.0000
          2      -0.0000   1184.1984      0.0000          -0.0000   1193.7737      0.0000
          3       0.0000      0.0000   1209.5884           0.0000     -0.0000   1219.6960
          (    1186.3357     44.3681      0.1445 ) (    1196.2505     44.4143      0.1673 )
   28     1    1165.2203      0.0000      0.0000        1175.2817      0.0000      0.0000
          2      -0.0000   1184.1984      0.0000          -0.0000   1193.7737      0.0000
          3       0.0000      0.0000   1209.5884           0.0000     -0.0000   1219.6960
          (    1186.3357     44.3681      0.1445 ) (    1196.2505     44.4143      0.1673 )
   29     1    2951.8723      0.0000      0.0000        2961.9338      0.0000      0.0000
          2       0.0000   2986.1561    -84.9330           0.0000   2995.7313    -84.9330
          3       0.0000     -9.4796   2881.8437           0.0000     -9.4796   2891.9513
          (    2939.9574    140.6940     -0.2541 ) (    2949.8722    140.2998     -0.2579 )
   30     1    2951.8723      0.0000      0.0000        2961.9338      0.0000      0.0000
          2       0.0000   2986.1561    -84.9330           0.0000   2995.7313    -84.9330
          3       0.0000     -9.4796   2881.8437           0.0000     -9.4796   2891.9513
          (    2939.9574    140.6940     -0.2541 ) (    2949.8722    140.2998     -0.2579 )
   31     1    2951.8723      0.0000      0.0000        2961.9338      0.0000      0.0000
          2       0.0000   2986.1561     84.9330           0.0000   2995.7313     84.9330
          3      -0.0000      9.4796   2881.8437          -0.0000      9.4796   2891.9513
          (    2939.9574    140.6940     -0.2541 ) (    2949.8722    140.2998     -0.2579 )
   32     1    2951.8723      0.0000      0.0000        2961.9338      0.0000      0.0000
          2       0.0000   2986.1561     84.9330           0.0000   2995.7313     84.9330
          3      -0.0000      9.4796   2881.8437          -0.0000      9.4796   2891.9513
          (    2939.9574    140.6940     -0.2541 ) (    2949.8722    140.2998     -0.2579 )
   33     1    2731.2365      0.0000      0.0000        2741.2979      0.0000      0.0000
          2       0.0000   2738.1412    106.0902           0.0000   2747.7164    106.0902
          3       0.0000     -6.5512   3084.5283           0.0000     -6.5512   3094.6359
          (    2851.3020    360.4054      0.9994 ) (    2861.2168    360.9171      0.9968 )
   34     1    2731.2365      0.0000      0.0000        2741.2979      0.0000      0.0000
          2       0.0000   2738.1412   -106.0902           0.0000   2747.7164   -106.0902
          3       0.0000      6.5512   3084.5283           0.0000      6.5512   3094.6359
          (    2851.3020    360.4054      0.9994 ) (    2861.2168    360.9171      0.9968 )
   35     1    2941.2557      0.0000      0.0000        2951.3172      0.0000      0.0000
          2       0.0000   2977.5119     31.1823           0.0000   2987.0872     31.1823
          3       0.0000    -86.3275   2836.7882           0.0000    -86.3275   2846.8958
          (    2918.5186    151.1429     -0.4513 ) (    2928.4334    150.6473     -0.4557 )
   36     1    2941.2557      0.0000      0.0000        2951.3172      0.0000      0.0000
          2       0.0000   2977.5119     31.1823           0.0000   2987.0872     31.1823
          3       0.0000    -86.3275   2836.7882           0.0000    -86.3275   2846.8958
          (    2918.5186    151.1429     -0.4513 ) (    2928.4334    150.6473     -0.4557 )
   37     1    2941.2557     -0.0000      0.0000        2951.3172     -0.0000      0.0000
          2       0.0000   2977.5119    -31.1823           0.0000   2987.0872    -31.1823
          3      -0.0000     86.3275   2836.7882          -0.0000     86.3275   2846.8958
          (    2918.5186    151.1429     -0.4513 ) (    2928.4334    150.6473     -0.4557 )
   38     1    2941.2557     -0.0000      0.0000        2951.3172     -0.0000      0.0000
          2       0.0000   2977.5119    -31.1823           0.0000   2987.0872    -31.1823
          3      -0.0000     86.3275   2836.7882          -0.0000     86.3275   2846.8958
          (    2918.5186    151.1429     -0.4513 ) (    2928.4334    150.6473     -0.4557 )
```

The susceptibility's mean is -298.9. For a cell of 496.1 Å³ that is -1.001×10⁻⁶ by volume, so the sample's own field adds −(8π/3) × (-1.001) = 8.38 ppm. Atom 1's tensor without that term has the diagonal 132.80, 133.69, 219.12, whose mean is 161.87. With the term, and averaged over like atoms, O1 has 170.25 ppm. Like atoms differ by at most 0.00 ppm before they are averaged.

| Site | σ₁₁ | σ₂₂ | σ₃₃ | Isotropic |
| --- | --- | --- | --- | --- |
| O1 | 141.3 | 141.7 | 227.7 | 170.2 |
| O2 | 51.2 | 69.6 | 173.8 | 98.2 |
| O3 | -7.1 | 21.7 | 55.3 | 23.3 |
| O4 | -35.1 | 52.8 | 62.6 | 26.7 |
| O5 | 35.2 | 76.8 | 170.7 | 94.2 |
| O6 | -97.8 | 21.1 | 99.6 | 7.6 |
| K1 | 1173.7 | 1192.3 | 1218.1 | 1194.7 |
| Sb1 | 2872.1 | 2960.4 | 3012.5 | 2948.3 |
| Sb2 | 2739.2 | 2739.8 | 3100.1 | 2859.7 |
| Sb3 | 2840.1 | 2949.8 | 2990.8 | 2926.9 |

| Site | Atoms | Isotropic shielding (ppm) | Span (ppm) | Skew |
| --- | --- | --- | --- | --- |
| O1 | 2 | 168.0 ± 2.2 | 86.6 ± 0.3 | +0.91 |
| O2 | 4 | 95.6 ± 2.6 | 117.9 ± 4.8 | +0.77 |
| O3 | 4 | 20.5 ± 2.7 | 57.9 ± 4.5 | +0.19 |
| O4 | 4 | 26.0 ± 0.7 | 98.7 ± 1.0 | -0.77 |
| O5 | 8 | 92.5 ± 1.7 | 138.4 ± 2.9 | +0.38 |
| O6 | 4 | 6.4 ± 1.2 | 195.1 ± 2.3 | -0.19 |
| K1 | 2 | 1194.3 ± 0.4 | 43.5 ± 0.9 | +0.19 |
| Sb1 | 4 | 2948.6 ± 0.2 | 139.6 ± 0.7 | -0.27 |
| Sb2 | 2 | 2860.1 ± 0.4 | 360.0 ± 0.9 | +0.99 |
| Sb3 | 4 | 2927.0 ± 0.1 | 152.4 ± 1.7 | -0.48 |

### TlSbO4, a competing phase

It has no shieldings, since its least direct gap is under 1 eV, where the response converges too slowly with the k-mesh to be trusted.

### TlSbO3, a competing phase

Within 0.02 Å its space group is R-3, and its cell of 10 atoms has these vectors in Å, which fix x, y and z: a₁ = (-5.3295, 0.0000, 0.0000); a₂ = (2.6647, -4.6155, 0.0000); a₃ = (2.6647, 1.5385, 7.0420). Each atom's number in VASP's tables for this cell (a supercell has its own), its site and its fractional coordinates are:

```
  1 O1    0.10526 0.93377 0.65769
  2 O1    0.72392 0.17149 0.65769
  3 O1    0.48620 0.55243 0.65769
  4 O1    0.89474 0.06623 0.34231
  5 O1    0.51380 0.44757 0.34231
  6 O1    0.27608 0.82851 0.34231
  7 Sb1   0.33307 0.16653 0.49960
  8 Sb1   0.66693 0.83347 0.50040
  9 Tl1   0.75089 0.37545 0.12634
 10 Tl1   0.24911 0.62455 0.87366
```

| Site | Atoms in the cell | Neighbours (within 1.2 times either atom's nearest, as they are or scaled by covalent radii, with no atom but hydrogen between; a cation among anions lists only those) |
| --- | --- | --- |
| O1 | 6 | 2 Sb at 2.00 Å; 1 Tl at 2.54 Å |
| Sb1 | 2 | 6 O at 2.00 Å |
| Tl1 | 2 | 3 O at 2.54 Å |

The main mesh makes the crystal repeat after at least 26.6 Å, with 150 k-points. On it r²SCAN-L's least direct gap is 2.99 eV. VASP's susceptibility, in 10⁻⁶ cm³ per mole of cells, and its tensors, in ppm, are:

```
Approximate magnetic susceptibility, vGv (10^-6 cm^3/mole)
     1        -96.855305          0.080896          4.587773
     2         -0.031981        -99.469564          0.030088
     3          4.542356         -0.470591       -104.401915

CSA tensor (J. Mason, Solid State Nucl. Magn. Reson. 2, 285 (1993))
  for chemical shielding  (including the isotropic core contribution)
  BDIR labels direction of applied magnetic field (i.e. B0)
  For BDIR==1, B0 along x-axis, etc.
  Induced field listed along cartesian directions for each BDIR
 ------------------------------------------------------------------------------------------
                 EXCLUDING G=0 CONTRIBUTION              INCLUDING G=0 CONTRIBUTION
 ------------------------------------------------------------------------------------------
  ion  BDIR            X           Y           Z                X           Y           Z
          (   iso_shield        span        skew ) (   iso_shield        span        skew )
 ------------------------------------------------------------------------------------------
    1     1      21.2867     55.6729    -50.5203          32.0952     55.6782    -50.7068
          2      55.9805    -46.6039     93.7458          55.9733    -35.6188     93.7493
          3     -49.6068    101.9908     -5.9693         -49.8091    102.0408      5.4950
          (     -10.4288    231.7979     -0.8097 ) (       0.6571    232.1437     -0.8059 )
    2     1      18.8880    -57.4100    -55.8872          29.6964    -57.4046    -56.0737
          2     -56.9577    -44.1853    -90.6285         -56.9649    -33.2002    -90.6249
          3     -63.3118    -93.9644     -6.0333         -63.5141    -93.9144      5.4310
          (     -10.4435    231.6584     -0.8099 ) (       0.6424    231.9909     -0.8055 )
    3     1     -77.8134      1.1951    106.3981         -67.0049      1.2004    106.2116
          2       1.5175     52.3713     -3.0886           1.5102     63.3564     -3.0851
          3     113.2670     -7.8984     -6.0997         113.0648     -7.8484      5.3646
          (     -10.5139    231.7768     -0.8072 ) (       0.5720    231.6047     -0.8065 )
    4     1      21.2867     55.6729    -50.5203          32.0952     55.6782    -50.7068
          2      55.9805    -46.6039     93.7458          55.9733    -35.6188     93.7493
          3     -49.6068    101.9908     -5.9693         -49.8091    102.0408      5.4950
          (     -10.4288    231.7979     -0.8097 ) (       0.6571    232.1437     -0.8059 )
    5     1     -77.8134      1.1951    106.3981         -67.0049      1.2004    106.2116
          2       1.5175     52.3713     -3.0886           1.5102     63.3564     -3.0851
          3     113.2670     -7.8984     -6.0997         113.0648     -7.8484      5.3646
          (     -10.5139    231.7768     -0.8072 ) (       0.5720    231.6047     -0.8065 )
    6     1      18.8880    -57.4100    -55.8872          29.6964    -57.4046    -56.0737
          2     -56.9577    -44.1853    -90.6285         -56.9649    -33.2002    -90.6249
          3     -63.3118    -93.9644     -6.0333         -63.5141    -93.9144      5.4310
          (     -10.4435    231.6584     -0.8099 ) (       0.6424    231.9909     -0.8055 )
    7     1    2770.1185      3.7196      0.0767        2780.9269      3.7249     -0.1099
          2      -3.7634   2769.6328      0.0239          -3.7707   2780.6179      0.0275
          3       0.0756      0.1407   2651.6951          -0.1267      0.1907   2663.1594
          (    2730.4821    118.4245     -0.9918 ) (    2741.5681    117.7696     -0.9947 )
    8     1    2770.1185      3.7196      0.0767        2780.9269      3.7249     -0.1099
          2      -3.7634   2769.6328      0.0239          -3.7707   2780.6179      0.0275
          3       0.0756      0.1407   2651.6951          -0.1267      0.1907   2663.1594
          (    2730.4821    118.4245     -0.9918 ) (    2741.5681    117.7696     -0.9947 )
    9     1    9414.1254      3.2903     -0.0501        9424.9338      3.2956     -0.2366
          2      -3.4039   9413.3641      0.0827          -3.4111   9424.3493      0.0863
          3       0.0734      0.1148   9616.6588          -0.1288      0.1648   9628.1231
          (    9481.3828    203.2989      0.9924 ) (    9492.4687    203.7797      0.9942 )
   10     1    9414.1254      3.2903     -0.0501        9424.9338      3.2956     -0.2366
          2      -3.4039   9413.3641      0.0827          -3.4111   9424.3493      0.0863
          3       0.0734      0.1148   9616.6588          -0.1288      0.1648   9628.1231
          (    9481.3828    203.2989      0.9924 ) (    9492.4687    203.7797      0.9942 )
```

The susceptibility's mean is -100.2. For a cell of 173.2 Å³ that is -0.961×10⁻⁶ by volume, so the sample's own field adds −(8π/3) × (-0.961) = 8.05 ppm. Atom 1's tensor without that term has the diagonal 21.29, -46.60, -5.97, whose mean is -10.43. With the term, and averaged over like atoms, O1 has -2.41 ppm. Like atoms differ by at most 0.09 ppm before they are averaged.

| Site | σ₁₁ | σ₂₂ | σ₃₃ | Isotropic |
| --- | --- | --- | --- | --- |
| O1 | -149.5 | 59.9 | 82.4 | -2.4 |
| Sb1 | 2660.1 | 2777.8 | 2777.8 | 2738.5 |
| Tl1 | 9421.6 | 9421.6 | 9625.0 | 9489.4 |

The coarser mesh makes the crystal repeat after at least 21.1 Å, with 48 k-points. On it r²SCAN-L's least direct gap is 3.04 eV. VASP's susceptibility, in 10⁻⁶ cm³ per mole of cells, and its tensors, in ppm, are:

```
Approximate magnetic susceptibility, vGv (10^-6 cm^3/mole)
     1        -98.941783          0.182038          3.441300
     2          0.595643        -98.842250          1.271054
     3          3.531052          0.734462        -99.310167

CSA tensor (J. Mason, Solid State Nucl. Magn. Reson. 2, 285 (1993))
  for chemical shielding  (including the isotropic core contribution)
  BDIR labels direction of applied magnetic field (i.e. B0)
  For BDIR==1, B0 along x-axis, etc.
  Induced field listed along cartesian directions for each BDIR
 ------------------------------------------------------------------------------------------
                 EXCLUDING G=0 CONTRIBUTION              INCLUDING G=0 CONTRIBUTION
 ------------------------------------------------------------------------------------------
  ion  BDIR            X           Y           Z                X           Y           Z
          (   iso_shield        span        skew ) (   iso_shield        span        skew )
 ------------------------------------------------------------------------------------------
    1     1      22.1883     56.2699    -50.2016          33.1252     56.2674    -50.2726
          2      56.5416    -46.4021     93.9861          56.4787    -35.4550     93.8783
          3     -49.8739    101.9639     -6.4833         -49.9624    101.9045      4.5531
          (     -10.2324    231.8937     -0.8219 ) (       0.7411    231.8128     -0.8219 )
    2     1      19.8660    -57.9342    -55.0758          30.8030    -57.9367    -55.1468
          2     -57.6078    -43.8589    -90.8986         -57.6707    -32.9117    -91.0064
          3     -63.7401    -92.9704     -5.8838         -63.8286    -93.0298      5.1527
          (      -9.9589    230.9872     -0.8225 ) (       1.0146    231.2386     -0.8215 )
    3     1     -77.7459      1.3014    105.3774         -66.8089      1.2989    105.3064
          2       1.8005     50.8593     -3.0291           1.7376     61.8064     -3.1369
          3     112.3068     -7.4068     -5.6980         112.2183     -7.4662      5.3384
          (     -10.8616    229.8780     -0.8002 ) (       0.1120    229.7851     -0.7999 )
    4     1      22.1883     56.2699    -50.2016          33.1252     56.2674    -50.2726
          2      56.5416    -46.4021     93.9861          56.4787    -35.4550     93.8783
          3     -49.8739    101.9639     -6.4833         -49.9624    101.9045      4.5531
          (     -10.2324    231.8937     -0.8219 ) (       0.7411    231.8128     -0.8219 )
    5     1     -77.7459      1.3014    105.3774         -66.8089      1.2989    105.3064
          2       1.8005     50.8593     -3.0291           1.7376     61.8064     -3.1369
          3     112.3068     -7.4068     -5.6980         112.2183     -7.4662      5.3384
          (     -10.8616    229.8780     -0.8002 ) (       0.1120    229.7851     -0.7999 )
    6     1      19.8660    -57.9342    -55.0758          30.8030    -57.9367    -55.1468
          2     -57.6078    -43.8589    -90.8986         -57.6707    -32.9117    -91.0064
          3     -63.7401    -92.9704     -5.8838         -63.8286    -93.0298      5.1527
          (      -9.9589    230.9872     -0.8225 ) (       1.0146    231.2386     -0.8215 )
    7     1    2769.7994      3.9598      0.0465        2780.7363      3.9573     -0.0245
          2      -3.5795   2769.1088      0.5905          -3.6424   2780.0559      0.4827
          3       0.3989      0.7984   2651.4053           0.3104      0.7390   2662.4418
          (    2730.1045    118.4488     -0.9867 ) (    2741.0780    118.3332     -0.9874 )
    8     1    2769.7994      3.9598      0.0465        2780.7363      3.9573     -0.0245
          2      -3.5795   2769.1088      0.5905          -3.6424   2780.0559      0.4827
          3       0.3989      0.7984   2651.4053           0.3104      0.7390   2662.4418
          (    2730.1045    118.4488     -0.9867 ) (    2741.0780    118.3332     -0.9874 )
    9     1    9413.8483      4.5187     -0.1231        9424.7853      4.5162     -0.1941
          2      -3.1622   9413.0131     -1.6325          -3.2250   9423.9602     -1.7403
          3      -0.0548      0.3061   9617.7181          -0.1433      0.2467   9628.7545
          (    9481.5265    205.0875      0.9845 ) (    9492.5000    205.1524      0.9851 )
   10     1    9413.8483      4.5187     -0.1231        9424.7853      4.5162     -0.1941
          2      -3.1622   9413.0131     -1.6325          -3.2250   9423.9602     -1.7403
          3      -0.0548      0.3061   9617.7181          -0.1433      0.2467   9628.7545
          (    9481.5265    205.0875      0.9845 ) (    9492.5000    205.1524      0.9851 )
```

The susceptibility's mean is -99.0. For a cell of 173.2 Å³ that is -0.949×10⁻⁶ by volume, so the sample's own field adds −(8π/3) × (-0.949) = 7.95 ppm. Atom 1's tensor without that term has the diagonal 22.19, -46.40, -6.48, whose mean is -10.23. With the term, and averaged over like atoms, O1 has -2.40 ppm. Like atoms differ by at most 0.90 ppm before they are averaged.

| Site | σ₁₁ | σ₂₂ | σ₃₃ | Isotropic |
| --- | --- | --- | --- | --- |
| O1 | -149.2 | 60.3 | 81.7 | -2.4 |
| Sb1 | 2659.4 | 2777.4 | 2777.4 | 2738.1 |
| Tl1 | 9421.4 | 9421.4 | 9625.7 | 9489.5 |

| Site | Atoms | Isotropic shielding (ppm) | Span (ppm) | Skew |
| --- | --- | --- | --- | --- |
| O1 | 6 | -2.4 ± <0.1 | 231.9 ± 1.0 | -0.81 |
| Sb1 | 2 | 2738.5 ± 0.5 | 117.7 ± 0.3 | -1.00 |
| Tl1 | 2 | 9489.4 ± <0.1 | 203.4 ± 0.9 | +1.00 |

### Au, a competing phase

It has no shieldings, since it has next to no gap in r²SCAN.

### Shifts

O's mean shielding in KSbO3 is 53.7 ppm, so O1 has a shift of 53.7 − (114.4) = -60.8 ppm. The others follow in the same way.

| Element | Reference | Its mean shielding (ppm) |
| --- | --- | --- |
| O | KSbO3 | 53.7 |
| K | KSbO3 | 1173.5 |
| Sb | KSbO3 | 2829.1 |
| Tl | TlSbO3 | 9489.4 |

| Phase | Site | Reference | Shift (ppm) |
| --- | --- | --- | --- |
| F1-14 | O1 | KSbO3 | -60.8 ± 59.5 |
| F1-14 | O2 | KSbO3 | +32.5 ± 26.4 |
| F1-14 | O3 | KSbO3 | +39.0 ± 1.8 |
| F1-14 | O4 | KSbO3 | +18.5 ± 75.7 |
| F1-14 | O5 | KSbO3 | +42.6 ± 11.2 |
| F1-14 | O6 | KSbO3 | +30.3 ± 6.9 |
| F1-14 | O7 | KSbO3 | +23.0 ± 4.2 |
| F1-14 | O8 | KSbO3 | +3.7 ± 90.4 |
| F1-14 | O9 | KSbO3 | +21.6 ± 3.1 |
| F1-14 | O10 | KSbO3 | +54.7 ± 5.6 |
| F1-14 | O11 | KSbO3 | +25.0 ± 67.8 |
| F1-14 | O12 | KSbO3 | +61.7 ± 6.0 |
| F1-14 | O13 | KSbO3 | +22.7 ± 55.4 |
| F1-14 | O14 | KSbO3 | +37.3 ± 15.3 |
| F1-14 | O15 | KSbO3 | +35.2 ± 16.9 |
| F1-14 | O16 | KSbO3 | +29.8 ± 68.2 |
| F1-14 | O17 | KSbO3 | +1.3 ± 12.7 |
| F1-14 | O18 | KSbO3 | +24.1 ± 7.5 |
| F1-14 | O19 | KSbO3 | +31.6 ± 7.0 |
| F1-14 | O20 | KSbO3 | +20.2 ± 87.0 |
| F1-14 | O21 | KSbO3 | +35.0 ± 12.4 |
| F1-14 | O22 | KSbO3 | -72.7 ± 11.3 |
| F1-14 | O23 | KSbO3 | +43.5 ± 62.5 |
| F1-14 | O24 | KSbO3 | +41.6 ± 14.8 |
| F1-14 | O25 | KSbO3 | +67.3 ± 56.8 |
| F1-14 | O26 | KSbO3 | -45.1 ± 0.1 |
| F1-14 | O27 | KSbO3 | +52.1 ± 5.7 |
| F1-14 | O28 | KSbO3 | +34.2 ± 85.5 |
| F1-14 | O29 | KSbO3 | +19.1 ± 0.5 |
| F1-14 | O30 | KSbO3 | +0.9 ± 9.1 |
| F1-14 | O31 | KSbO3 | +11.2 ± 25.4 |
| F1-14 | O32 | KSbO3 | +41.0 ± 101.0 |
| F1-14 | O33 | KSbO3 | +29.9 ± 0.4 |
| F1-14 | O34 | KSbO3 | +24.4 ± 15.3 |
| F1-14 | O35 | KSbO3 | +40.0 ± 59.0 |
| F1-14 | O36 | KSbO3 | -63.8 ± 16.8 |
| F1-3 | O1 | KSbO3 | -65.8 ± 10.9 |
| F1-3 | O2 | KSbO3 | +23.4 ± 66.4 |
| F1-3 | O3 | KSbO3 | +38.2 ± 0.3 |
| F1-3 | O4 | KSbO3 | +25.5 ± 3.8 |
| F1-3 | O5 | KSbO3 | +34.6 ± 84.0 |
| F1-3 | O6 | KSbO3 | +20.7 ± 7.8 |
| F1-3 | O7 | KSbO3 | +22.7 ± 83.1 |
| F1-3 | O8 | KSbO3 | +5.2 ± 16.7 |
| F1-3 | O9 | KSbO3 | +21.4 ± 14.6 |
| F1-3 | O10 | KSbO3 | +39.0 ± 82.4 |
| F1-3 | O11 | KSbO3 | +37.6 ± 16.8 |
| F1-3 | O12 | KSbO3 | +22.3 ± 24.9 |
| F1-3 | O13 | KSbO3 | +40.2 ± 2.7 |
| F1-3 | O14 | KSbO3 | +45.8 ± 92.9 |
| F1-3 | O15 | KSbO3 | +60.7 ± 6.5 |
| F1-3 | O16 | KSbO3 | +22.3 ± 12.0 |
| F1-3 | O17 | KSbO3 | -2.5 ± 78.6 |
| F1-3 | O18 | KSbO3 | +39.8 ± 6.1 |
| F1-3 | O19 | KSbO3 | +32.1 ± 91.2 |
| F1-3 | O20 | KSbO3 | +30.5 ± 6.3 |
| F1-3 | O21 | KSbO3 | +44.3 ± 8.2 |
| F1-3 | O22 | KSbO3 | -73.5 ± 57.6 |
| F1-3 | O23 | KSbO3 | +32.7 ± 22.2 |
| F1-3 | O24 | KSbO3 | +58.2 ± 36.8 |
| F1-3 | O25 | KSbO3 | +34.8 ± 24.4 |
| F1-3 | O26 | KSbO3 | -54.2 ± 30.1 |
| F1-3 | O27 | KSbO3 | +26.6 ± 27.6 |
| F1-3 | O28 | KSbO3 | +25.9 ± 8.1 |
| F1-3 | O29 | KSbO3 | +29.6 ± 72.7 |
| F1-3 | O30 | KSbO3 | +1.7 ± 8.6 |
| F1-3 | O31 | KSbO3 | +0.3 ± 96.7 |
| F1-3 | O32 | KSbO3 | +27.0 ± 5.2 |
| F1-3 | O33 | KSbO3 | +15.1 ± 10.8 |
| F1-3 | O34 | KSbO3 | +46.5 ± 70.1 |
| F1-3 | O35 | KSbO3 | +36.1 ± 9.9 |
| F1-3 | O36 | KSbO3 | -47.7 ± 11.3 |
| KSbO3 | O1 | KSbO3 | -22.5 ± 7.3 |
| KSbO3 | O2 | KSbO3 | +45.0 ± 14.5 |
| KSb5O13 | O1 | KSbO3 | -114.4 ± 58.8 |
| KSb5O13 | O2 | KSbO3 | -41.9 ± 58.5 |
| KSb5O13 | O3 | KSbO3 | +33.1 ± 58.3 |
| KSb5O13 | O4 | KSbO3 | +27.6 ± 60.4 |
| KSb5O13 | O5 | KSbO3 | -38.8 ± 59.3 |
| KSb5O13 | O6 | KSbO3 | +47.2 ± 59.9 |
| TlSbO3 | O1 | KSbO3 | +56.1 ± 61.1 |
| F1-14 | K1 | KSbO3 | +5.8 ± 15.1 |
| F1-14 | K2 | KSbO3 | +12.1 ± 13.8 |
| F1-14 | K3 | KSbO3 | -12.3 ± 11.9 |
| F1-14 | K4 | KSbO3 | -20.6 ± 14.0 |
| F1-14 | K5 | KSbO3 | -6.7 ± 12.8 |
| F1-14 | K6 | KSbO3 | +7.7 ± 13.1 |
| F1-14 | K7 | KSbO3 | +2.9 ± 13.3 |
| F1-14 | K8 | KSbO3 | +6.4 ± 11.7 |
| F1-3 | K1 | KSbO3 | -9.7 ± 17.8 |
| F1-3 | K2 | KSbO3 | -0.3 ± 13.7 |
| F1-3 | K3 | KSbO3 | +6.9 ± 15.4 |
| F1-3 | K4 | KSbO3 | -8.0 ± 12.4 |
| F1-3 | K5 | KSbO3 | -8.3 ± 9.7 |
| F1-3 | K6 | KSbO3 | +4.6 ± 12.8 |
| F1-3 | K7 | KSbO3 | -0.5 ± 4.1 |
| F1-3 | K8 | KSbO3 | +11.0 ± 13.1 |
| KSbO3 | K1 | KSbO3 | +41.3 ± 0.1 |
| KSbO3 | K2 | KSbO3 | -20.7 ± 0.1 |
| KSb5O13 | K1 | KSbO3 | -20.8 ± 22.1 |
| F1-14 | Sb1 | KSbO3 | +87.5 ± 84.0 |
| F1-14 | Sb2 | KSbO3 | +86.0 ± 94.3 |
| F1-14 | Sb3 | KSbO3 | +97.4 ± 78.8 |
| F1-14 | Sb4 | KSbO3 | +90.7 ± 108.1 |
| F1-14 | Sb5 | KSbO3 | +82.5 ± 111.0 |
| F1-14 | Sb6 | KSbO3 | +97.5 ± 89.6 |
| F1-14 | Sb7 | KSbO3 | +86.4 ± 69.5 |
| F1-14 | Sb8 | KSbO3 | +97.3 ± 78.8 |
| F1-14 | Sb9 | KSbO3 | +65.7 ± 89.7 |
| F1-14 | Sb10 | KSbO3 | +85.0 ± 85.7 |
| F1-14 | Sb11 | KSbO3 | +89.9 ± 92.0 |
| F1-14 | Sb12 | KSbO3 | +89.1 ± 78.3 |
| F1-3 | Sb1 | KSbO3 | +87.6 ± 92.9 |
| F1-3 | Sb2 | KSbO3 | +82.9 ± 96.5 |
| F1-3 | Sb3 | KSbO3 | +90.9 ± 86.9 |
| F1-3 | Sb4 | KSbO3 | +98.1 ± 92.6 |
| F1-3 | Sb5 | KSbO3 | +86.3 ± 91.9 |
| F1-3 | Sb6 | KSbO3 | +91.7 ± 74.3 |
| F1-3 | Sb7 | KSbO3 | +88.9 ± 78.9 |
| F1-3 | Sb8 | KSbO3 | +95.5 ± 82.2 |
| F1-3 | Sb9 | KSbO3 | +67.8 ± 84.0 |
| F1-3 | Sb10 | KSbO3 | +83.8 ± 89.6 |
| F1-3 | Sb11 | KSbO3 | +98.7 ± 69.4 |
| F1-3 | Sb12 | KSbO3 | +82.8 ± 81.8 |
| KSb5O13 | Sb1 | KSbO3 | -119.5 ± 108.8 |
| KSb5O13 | Sb2 | KSbO3 | -31.0 ± 109.0 |
| KSb5O13 | Sb3 | KSbO3 | -98.0 ± 108.7 |
| TlSbO3 | Sb1 | KSbO3 | +90.5 ± 109.1 |
| F1-14 | Tl1 | TlSbO3 | +43.6 ± 29.1 |
| F1-14 | Tl2 | TlSbO3 | -85.1 ± 17.2 |
| F1-3 | Tl1 | TlSbO3 | -69.6 ± 16.3 |
| F1-3 | Tl2 | TlSbO3 | -148.2 ± 16.0 |

### Pictures

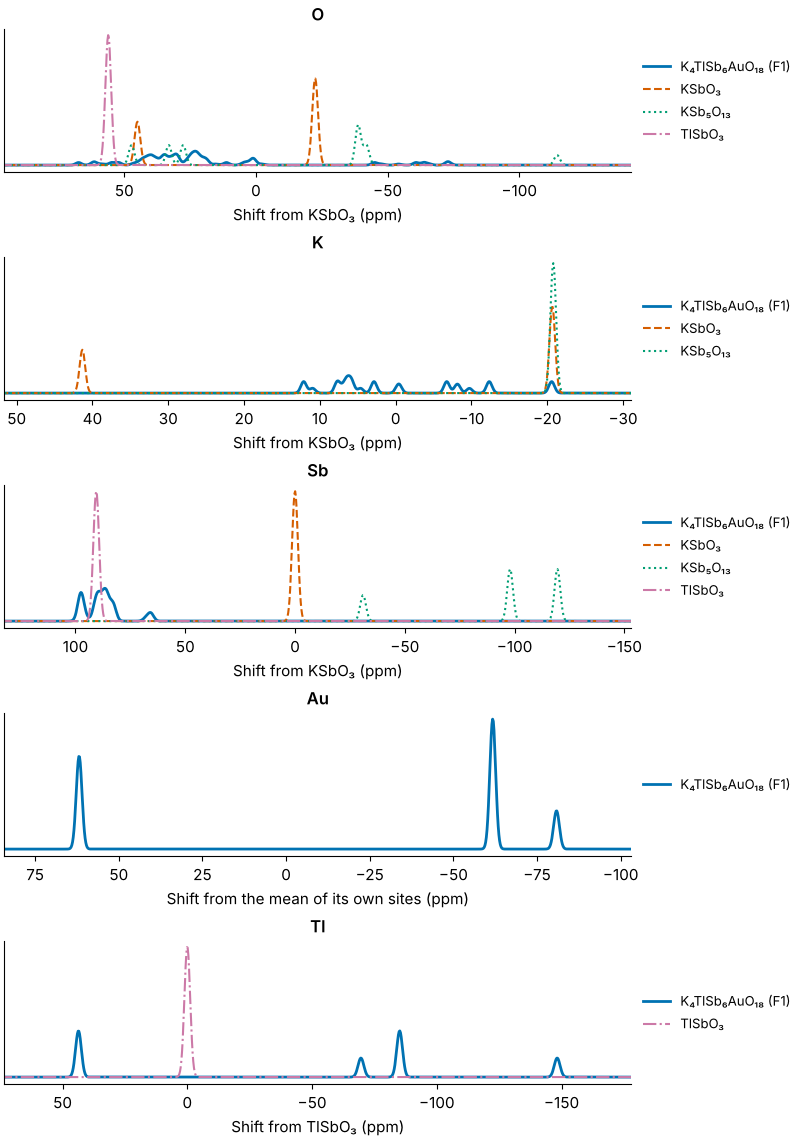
The isotropic NMR lines of K4TlSb6AuO18 (F1) and of its competing phases, as fast spinning would leave them, in r²SCAN-L. Areas follow the numbers of atoms. The widths are only for drawing, and quadrupolar shifts and broadening are left out.

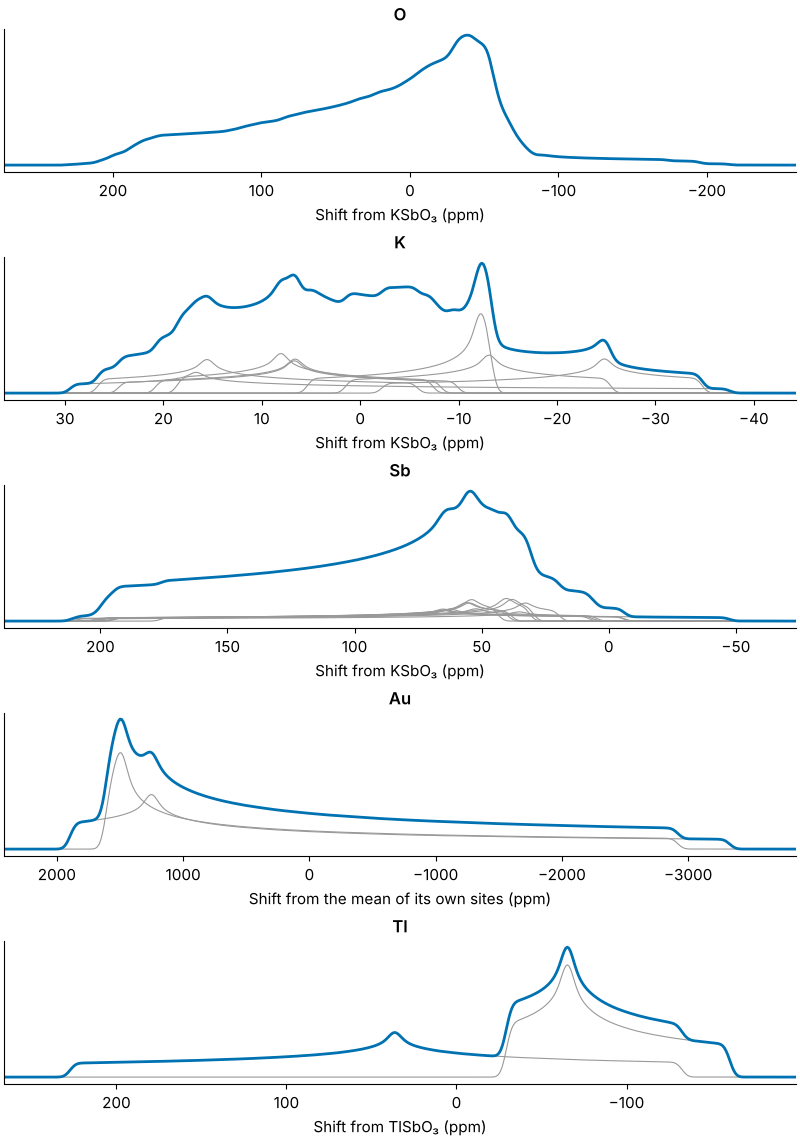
The lines of a powder of K4TlSb6AuO18 (F1-14) at rest, from the shieldings' anisotropy alone. Thick lines are the sums, and thin ones single sites. Quadrupolar and dipolar broadening are left out.

### Wall times

Each is the whole time from the start to the converged result. Like runs can differ several times over from one machine to another.

```
VASP, r²SCAN-L, NMR shieldings, K4TlSb6AuO18 (F1-14), 60 atoms, 600 eV, 4 k-points: 312.4 min on 60 virtual CPU cores (AMD EPYC)
VASP, r²SCAN-L, NMR shieldings, K4TlSb6AuO18 (F1-14), 60 atoms, 600 eV, 1 k-points: 280.4 min on 16 virtual CPU cores (AMD EPYC)
VASP, r²SCAN-L, NMR shieldings, K4TlSb6AuO18 (F1-3), 60 atoms, 600 eV, 4 k-points: 351.0 min on 16 virtual CPU cores (AMD EPYC)
VASP, r²SCAN-L, NMR shieldings, K4TlSb6AuO18 (F1-3), 60 atoms, 600 eV, 1 k-points: 181.5 min on 16 virtual CPU cores (AMD EPYC)
VASP, r²SCAN-L, NMR shieldings, KSbO3, 60 atoms, 600 eV, 8 k-points: 164.9 min on 16 virtual CPU cores (AMD EPYC)
VASP, r²SCAN-L, NMR shieldings, KSbO3, 60 atoms, 600 eV, 1 k-points: 156.1 min on 16 virtual CPU cores (Intel(R) Xeon(R) Processor)
VASP, r²SCAN-L, NMR shieldings, KSb5O13, 38 atoms, 600 eV, 60 k-points: 359.9 min on 16 virtual CPU cores (AMD EPYC)
VASP, r²SCAN-L, NMR shieldings, KSb5O13, 38 atoms, 600 eV, 36 k-points: 139.4 min on 16 virtual CPU cores (AMD EPYC)
VASP, r²SCAN-L, NMR shieldings, TlSbO3, 10 atoms, 600 eV, 150 k-points: 149.9 min on 16 virtual CPU cores (AMD EPYC)
VASP, r²SCAN-L, NMR shieldings, TlSbO3, 10 atoms, 600 eV, 48 k-points: 43.1 min on 16 virtual CPU cores (Intel(R) Xeon(R) Processor @ 2.80GHz)
```

## Core-level photoemission of K4TlSb6AuO18, polymorph F1

A core electron's binding energy is the cost of taking it out, and has two parts. The first is the depth of its level in the ground state, which follows the electrostatic potential at the atom. The second is the energy that the other electrons gain as they screen the hole. The second's change between crystals can outweigh the first's, so both are calculated. What the hole adds to the depth is E(hole) − E(ground) + the level in that supercell + the images' correction, or in a metal less the Fermi level in place of that correction. Softer PAW files move the zero of all levels, so a supercell's level differs from that in the crystal's own cell.

The depths come from the crystal's own cell, in r²SCAN at a cutoff of 500 eV, on the structure that r²SCAN+rVV10 relaxed. They are repeated in LAK, a meta-GGA of another design, for an error bar. A level includes exchange and correlation, and feels the potential over its own shell, so its shifts differ from shell to shell, and from those of the electrostatic potential at the core. The holes are made one at a time in supercells, in the same functional at 450 eV with the atoms held, and with softer PAW files for the atoms that only screen. They are made on sites that are picked to differ in depth and in neighbours, and each other site takes the screening of the one that is most like it in both.

Every energy with a hole holds a constant of that atom's PAW file, so the sums below aren't binding energies, and only their differences between crystals or sites have meaning. Each crystal's energies are counted from its own valence top, or from its Fermi level if it has no gap. A spectrometer counts from the Fermi level, whose place in a gap depends on the sample, so a measurement would shift all of one insulator's lines together, and their spacings are the safer test. Spin–orbit partners, multiplets and satellites aren't calculated.

Orderings of polymorph F1: F1-14, P1, 60 atoms, standing for orderings with 64% of the polymorph's weight at 300 K; F1-3, P1, 60 atoms, standing for orderings with 26% of the polymorph's weight at 300 K. Taken as metals: Au.

For reference, KSbO3, KSb5O13, TlSbO4, TlSbO3 and Au are relaxed in the same way and put through the same calculation. They made up the lowest mixture of competing phases at 0 K in the learned potential of the structure search. DFT may favour another mixture, so a sample that split could hold other phases, with other spectra.

### K4TlSb6AuO18, polymorph F1, ordering F1-14

Within 0.02 Å its space group is P1, and its cell of 60 atoms has these vectors in Å, which fix x, y and z: a₁ = (9.2862, 0.0012, 0.0006); a₂ = (4.6280, 8.0792, 0.0045); a₃ = (2.8577, -0.1095, 12.4032). Each atom's number in VASP's tables for this cell (a supercell has its own), its site and its fractional coordinates are:

(This output is printed above, under “Field gradients at the nuclei of K4TlSb6AuO18, polymorph F1”.)

(This table is printed above, under “NMR shieldings of K4TlSb6AuO18, polymorph F1”.)

The ground state in r²SCAN, on a 3×3×2 mesh, where the highest filled level is at 3.0681 and the lowest empty one at 5.5098 eV. Its core levels, by atom, are:

```
       N       E                     dE             d eps       ncg     rms          rms(c)
DAV:  11    -0.893824949563E+03    0.92680E-05   -0.64177E-05  6424   0.858E-02
   1 F= -.89382495E+03 E0= -.89382495E+03  d E =-.267793E-46

the core state eigenenergies are
   1-  1s   -515.5924
   2-  1s   -514.6121
   3-  1s   -514.9319
   4-  1s   -514.6204
   5-  1s   -514.4983
   6-  1s   -514.5155
   7-  1s   -514.6288
   8-  1s   -514.8131
   9-  1s   -514.6893
  10-  1s   -514.6150
  11-  1s   -514.6175
  12-  1s   -514.5582
  13-  1s   -514.6378
  14-  1s   -514.7276
  15-  1s   -514.4556
  16-  1s   -514.6163
  17-  1s   -514.8112
  18-  1s   -514.6005
  19-  1s   -514.5930
  20-  1s   -514.6381
  21-  1s   -514.4464
  22-  1s   -515.6270
  23-  1s   -514.6944
  24-  1s   -514.6101
  25-  1s   -514.7445
  26-  1s   -515.5826
  27-  1s   -514.6584
  28-  1s   -514.6161
  29-  1s   -514.6293
  30-  1s   -514.8095
  31-  1s   -514.8387
  32-  1s   -514.5639
  33-  1s   -514.6580
  34-  1s   -514.6257
  35-  1s   -514.6228
  36-  1s   -515.6491
  37-  1s  -3550.1425  2s   -354.6682  2p   -281.6199
  38-  1s  -3550.0611  2s   -354.5899  2p   -281.5413
  39-  1s  -3550.2995  2s   -354.8217  2p   -281.7738
  40-  1s  -3549.8801  2s   -354.3935  2p   -281.3465
  41-  1s  -3550.2148  2s   -354.7392  2p   -281.6911
  42-  1s  -3550.1430  2s   -354.6711  2p   -281.6225
  43-  1s  -3549.9669  2s   -354.4870  2p   -281.4394
  44-  1s  -3550.1449  2s   -354.6728  2p   -281.6243
  45-  1s -30411.7777  2s  -4647.0801  2p  -4177.4011  3s   -916.0758  3p   -761.7643
       3d   -526.4002  4s   -149.2663  4p   -101.5194
  46-  1s -30411.9486  2s  -4647.2512  2p  -4177.5723  3s   -916.2458  3p   -761.9343
       3d   -526.5703  4s   -149.4345  4p   -101.6874
  47-  1s -30411.6935  2s  -4646.9984  2p  -4177.3191  3s   -915.9974  3p   -761.6859
       3d   -526.3215  4s   -149.1939  4p   -101.4477
  48-  1s -30411.9221  2s  -4647.2275  2p  -4177.5482  3s   -916.2268  3p   -761.9153
       3d   -526.5509  4s   -149.4241  4p   -101.6781
  49-  1s -30411.7247  2s  -4647.0265  2p  -4177.3476  3s   -916.0219  3p   -761.7104
       3d   -526.3463  4s   -149.2119  4p   -101.4648
  50-  1s -30411.7177  2s  -4647.0205  2p  -4177.3415  3s   -916.0156  3p   -761.7041
       3d   -526.3401  4s   -149.2051  4p   -101.4581
  51-  1s -30411.8393  2s  -4647.1451  2p  -4177.4658  3s   -916.1443  3p   -761.8328
       3d   -526.4684  4s   -149.3415  4p   -101.5956
  52-  1s -30411.7073  2s  -4647.0107  2p  -4177.3317  3s   -916.0068  3p   -761.6953
       3d   -526.3312  4s   -149.1979  4p   -101.4510
  53-  1s -30412.0240  2s  -4647.3255  2p  -4177.6468  3s   -916.3188  3p   -762.0074
       3d   -526.6435  4s   -149.5052  4p   -101.7578
  54-  1s -30411.9022  2s  -4647.2057  2p  -4177.5266  3s   -916.2018  3p   -761.8903
       3d   -526.5262  4s   -149.3932  4p   -101.6465
  55-  1s -30411.8460  2s  -4647.1527  2p  -4177.4733  3s   -916.1527  3p   -761.8412
       3d   -526.4767  4s   -149.3511  4p   -101.6054
  56-  1s -30411.8514  2s  -4647.1571  2p  -4177.4778  3s   -916.1564  3p   -761.8449
       3d   -526.4805  4s   -149.3538  4p   -101.6079
  57-  1s -80955.3449  2s -14321.3889  2p -12388.2051  3s  -3395.2904  3p  -2832.9925
       3d  -2234.2407  4s   -743.7463  4p   -558.3174  4d   -335.4268  4f    -87.6701
  58-  1s -80955.6610  2s -14321.7062  2p -12388.5224  3s  -3395.6075  3p  -2833.3096
       3d  -2234.5579  4s   -744.0624  4p   -558.6335  4d   -335.7429  4f    -87.9861
  59-  1s -85805.8580  2s -15314.1731  2p -13178.0946  3s  -3669.1878  3p  -3052.7694
       3d  -2416.2583  4s   -824.3819  4p   -621.2591  4d   -382.9934  4f   -119.2247
       5p    -72.8857
  60-  1s -85805.9792  2s -15314.2934  2p -13178.2151  3s  -3669.3057  3p  -3052.8872
       3d  -2416.3764  4s   -824.4963  4p   -621.3732  4d   -383.1072  4f   -119.3380
       5p    -72.9904
```

The ground state in LAK, on a 3×3×2 mesh, where the highest filled level is at 3.1929 and the lowest empty one at 5.8034 eV. Its core levels, by atom, are:

```
       N       E                     dE             d eps       ncg     rms          rms(c)
DAV:  15     0.299106228494E+03   -0.59979E-05   -0.63694E-06  4960   0.482E-02
   1 F= 0.29910623E+03 E0= 0.29910623E+03  d E =-.339144E-46

the core state eigenenergies are
   1-  1s   -516.0854
   2-  1s   -515.1540
   3-  1s   -515.4412
   4-  1s   -515.1606
   5-  1s   -515.0340
   6-  1s   -515.0539
   7-  1s   -515.1684
   8-  1s   -515.3455
   9-  1s   -515.2310
  10-  1s   -515.1286
  11-  1s   -515.1643
  12-  1s   -515.0733
  13-  1s   -515.1856
  14-  1s   -515.2475
  15-  1s   -515.0009
  16-  1s   -515.1563
  17-  1s   -515.3409
  18-  1s   -515.1352
  19-  1s   -515.1289
  20-  1s   -515.1804
  21-  1s   -514.9850
  22-  1s   -516.1225
  23-  1s   -515.2126
  24-  1s   -515.1362
  25-  1s   -515.2371
  26-  1s   -516.0748
  27-  1s   -515.1730
  28-  1s   -515.1540
  29-  1s   -515.1725
  30-  1s   -515.3393
  31-  1s   -515.3676
  32-  1s   -515.0995
  33-  1s   -515.1943
  34-  1s   -515.1670
  35-  1s   -515.1522
  36-  1s   -516.1435
  37-  1s  -3556.0882  2s   -357.5680  2p   -284.5623
  38-  1s  -3556.0086  2s   -357.4916  2p   -284.4857
  39-  1s  -3556.2468  2s   -357.7232  2p   -284.7178
  40-  1s  -3555.8444  2s   -357.3122  2p   -284.3077
  41-  1s  -3556.1610  2s   -357.6396  2p   -284.6340
  42-  1s  -3556.0897  2s   -357.5718  2p   -284.5659
  43-  1s  -3555.9466  2s   -357.4221  2p   -284.4168
  44-  1s  -3556.0932  2s   -357.5752  2p   -284.5693
  45-  1s -30434.5226  2s  -4659.6058  2p  -4191.0546  3s   -920.9000  3p   -766.7109
       3d   -531.8895  4s   -151.4708  4p   -103.6055
  46-  1s -30434.6967  2s  -4659.7797  2p  -4191.2286  3s   -921.0726  3p   -766.8835
       3d   -532.0622  4s   -151.6408  4p   -103.7754
  47-  1s -30434.4392  2s  -4659.5250  2p  -4190.9735  3s   -920.8228  3p   -766.6338
       3d   -531.8120  4s   -151.4003  4p   -103.5359
  48-  1s -30434.6731  2s  -4659.7593  2p  -4191.2078  3s   -921.0568  3p   -766.8677
       3d   -532.0460  4s   -151.6337  4p   -103.7694
  49-  1s -30434.4710  2s  -4659.5536  2p  -4191.0024  3s   -920.8469  3p   -766.6579
       3d   -531.8365  4s   -151.4163  4p   -103.5508
  50-  1s -30434.4650  2s  -4659.5485  2p  -4190.9973  3s   -920.8422  3p   -766.6531
       3d   -531.8318  4s   -151.4120  4p   -103.5466
  51-  1s -30434.5830  2s  -4659.6698  2p  -4191.1182  3s   -920.9681  3p   -766.7790
       3d   -531.9572  4s   -151.5464  4p   -103.6823
  52-  1s -30434.4533  2s  -4659.5375  2p  -4190.9863  3s   -920.8319  3p   -766.6429
       3d   -531.8214  4s   -151.4031  4p   -103.5379
  53-  1s -30434.7755  2s  -4659.8574  2p  -4191.3064  3s   -921.1483  3p   -766.9593
       3d   -532.1381  4s   -151.7132  4p   -103.8473
  54-  1s -30434.6471  2s  -4659.7315  2p  -4191.1802  3s   -921.0259  3p   -766.8369
       3d   -532.0154  4s   -151.5971  4p   -103.7320
  55-  1s -30434.5955  2s  -4659.6832  2p  -4191.1316  3s   -920.9822  3p   -766.7931
       3d   -531.9713  4s   -151.5617  4p   -103.6977
  56-  1s -30434.5969  2s  -4659.6838  2p  -4191.1322  3s   -920.9825  3p   -766.7934
       3d   -531.9716  4s   -151.5616  4p   -103.6975
  57-  1s -80989.3839  2s -14342.8905  2p -12411.7895  3s  -3404.8957  3p  -2843.1449
       3d  -2245.7173  4s   -748.2919  4p   -562.8036  4d   -339.9557  4f    -91.5566
  58-  1s -80989.6721  2s -14343.1796  2p -12412.0786  3s  -3405.1855  3p  -2843.4348
       3d  -2246.0071  4s   -748.5826  4p   -563.0944  4d   -340.2466  4f    -91.8477
  59-  1s -85840.6118  2s -15336.3147  2p -13202.5657  3s  -3679.1530  3p  -3063.3437
       3d  -2428.1622  4s   -829.0775  4p   -625.8940  4d   -387.7003  4f   -123.3771
       5p    -74.2538
  60-  1s -85840.7334  2s -15336.4351  2p -13202.6863  3s  -3679.2704  3p  -3063.4610
       3d  -2428.2799  4s   -829.1903  4p   -626.0065  4d   -387.8123  4f   -123.4885
       5p    -74.3484
```

A level's depth is the highest filled level less its own energy:

| Site | Shell | Depth in r²SCAN (eV) | Depth in LAK (eV) |
| --- | --- | --- | --- |
| O1 | 1s | 518.660 | 519.278 |
| O2 | 1s | 517.680 | 518.347 |
| O3 | 1s | 518.000 | 518.634 |
| O4 | 1s | 517.688 | 518.354 |
| O5 | 1s | 517.566 | 518.227 |
| O6 | 1s | 517.584 | 518.247 |
| O7 | 1s | 517.697 | 518.361 |
| O8 | 1s | 517.881 | 518.538 |
| O9 | 1s | 517.757 | 518.424 |
| O10 | 1s | 517.683 | 518.322 |
| O11 | 1s | 517.686 | 518.357 |
| O12 | 1s | 517.626 | 518.266 |
| O13 | 1s | 517.706 | 518.379 |
| O14 | 1s | 517.796 | 518.440 |
| O15 | 1s | 517.524 | 518.194 |
| O16 | 1s | 517.684 | 518.349 |
| O17 | 1s | 517.879 | 518.534 |
| O18 | 1s | 517.669 | 518.328 |
| O19 | 1s | 517.661 | 518.322 |
| O20 | 1s | 517.706 | 518.373 |
| O21 | 1s | 517.514 | 518.178 |
| O22 | 1s | 518.695 | 519.315 |
| O23 | 1s | 517.762 | 518.405 |
| O24 | 1s | 517.678 | 518.329 |
| O25 | 1s | 517.813 | 518.430 |
| O26 | 1s | 518.651 | 519.268 |
| O27 | 1s | 517.726 | 518.366 |
| O28 | 1s | 517.684 | 518.347 |
| O29 | 1s | 517.697 | 518.365 |
| O30 | 1s | 517.878 | 518.532 |
| O31 | 1s | 517.907 | 518.561 |
| O32 | 1s | 517.632 | 518.292 |
| O33 | 1s | 517.726 | 518.387 |
| O34 | 1s | 517.694 | 518.360 |
| O35 | 1s | 517.691 | 518.345 |
| O36 | 1s | 518.717 | 519.336 |
| K1 | 2p | 284.688 | 287.755 |
| K2 | 2p | 284.609 | 287.679 |
| K3 | 2p | 284.842 | 287.911 |
| K4 | 2p | 284.415 | 287.501 |
| K5 | 2p | 284.759 | 287.827 |
| K6 | 2p | 284.691 | 287.759 |
| K7 | 2p | 284.507 | 287.610 |
| K8 | 2p | 284.692 | 287.762 |
| Sb1 | 3d | 529.468 | 535.082 |
| Sb2 | 3d | 529.638 | 535.255 |
| Sb3 | 3d | 529.390 | 535.005 |
| Sb4 | 3d | 529.619 | 535.239 |
| Sb5 | 3d | 529.414 | 535.029 |
| Sb6 | 3d | 529.408 | 535.025 |
| Sb7 | 3d | 529.536 | 535.150 |
| Sb8 | 3d | 529.399 | 535.014 |
| Sb9 | 3d | 529.712 | 535.331 |
| Sb10 | 3d | 529.594 | 535.208 |
| Sb11 | 3d | 529.545 | 535.164 |
| Sb12 | 3d | 529.549 | 535.164 |
| Au1 | 4f | 90.738 | 94.749 |
| Au2 | 4f | 91.054 | 95.041 |
| Tl1 | 4f | 122.293 | 126.570 |
| Tl2 | 4f | 122.406 | 126.681 |

Its holes are made in a supercell of 60 atoms, in which a hole's images lie at least 9.3 Å away. The electron leaves the cell, whose charge a uniform background cancels.

The charge's images are screened by the electrons' permittivity, which r²SCAN gives, for independent particles and at zero frequency, as:

```
  frequency dependent      REAL DIELECTRIC FUNCTION (independent particle, no local field effects) density-density
     E(ev)        X           Y           Z
  ------------------------------------------------
    0.000000    3.701780    3.653857    3.616073
```

Only the diagonal is shown and used.

With it, Ewald's sum for a point charge in this supercell gives 0.549 eV, which the images have taken off the hole's energy and is added back.

A hole in O3's 1s shell, on a 2×2×2 mesh. The settings with the hole are below, and then the last cycles without it and with it.

```
ENCUT = 450
LREAL = Auto
NBANDS = 189
ISMEAR = 0
SIGMA = 0.03
METAGGA = R2SCAN
ICORELEVEL = 2
CLNT = 1
CLN = 1
CLL = 0
CLZ = 1
NELECT = 360.0

       N       E                     dE             d eps       ncg     rms          rms(c)
DAV:   8    -0.876009323270E+03   -0.69929E-04   -0.36849E-04  2816   0.579E-02    0.393E-02
DAV:   9    -0.876009323712E+03   -0.44219E-06   -0.17365E-04  2272   0.406E-02
   1 F= -.87600932E+03 E0= -.87600932E+03  d E =-.104169E-11
the core state eigenenergies are
   1-  1s   -515.9922

       N       E                     dE             d eps       ncg     rms          rms(c)
DAV:  16    -0.100557648189E+04    0.11045E-03   -0.50279E-04  3368   0.131E-01    0.303E-02
DAV:  17    -0.100557649299E+04   -0.11094E-04   -0.29922E-04  2832   0.485E-02
   1 F= -.10055765E+04 E0= -.10055765E+04  d E =-.110574E-15
```

VASP's list of core levels for the supercell without the hole has it at -515.9922 eV. So the hole adds (-1005.576) − (-876.009) + (-515.992) + 0.549 = -645.010 eV to the level's depth.

A hole in O10's 1s shell, on a 2×2×2 mesh. The settings with the hole are below, and then the last cycles without it and with it.

```
ENCUT = 450
LREAL = Auto
NBANDS = 189
ISMEAR = 0
SIGMA = 0.03
METAGGA = R2SCAN
ICORELEVEL = 2
CLNT = 1
CLN = 1
CLL = 0
CLZ = 1
NELECT = 360.0

       N       E                     dE             d eps       ncg     rms          rms(c)
DAV:   8    -0.876013453045E+03   -0.65390E-04   -0.35394E-04  2808   0.576E-02    0.398E-02
DAV:   9    -0.876013453288E+03   -0.24251E-06   -0.19885E-04  2496   0.426E-02
   1 F= -.87601345E+03 E0= -.87601345E+03  d E =-.245403E-16
the core state eigenenergies are
   1-  1s   -515.6835

       N       E                     dE             d eps       ncg     rms          rms(c)
DAV:  16    -0.100590813511E+04    0.75861E-04   -0.10837E-03  3600   0.114E-01    0.398E-02
DAV:  17    -0.100590807971E+04    0.55398E-04   -0.12253E-04  2152   0.582E-02
   1 F= -.10059081E+04 E0= -.10059081E+04  d E =-.267863E-21
```

VASP's list of core levels for the supercell without the hole has it at -515.6835 eV. So the hole adds (-1005.908) − (-876.013) + (-515.683) + 0.549 = -645.029 eV to the level's depth.

A hole in O12's 1s shell, on a 2×2×2 mesh. The settings with the hole are below, and then the last cycles without it and with it.

```
ENCUT = 450
LREAL = Auto
NBANDS = 189
ISMEAR = 0
SIGMA = 0.03
METAGGA = R2SCAN
ICORELEVEL = 2
CLNT = 1
CLN = 1
CLL = 0
CLZ = 1
NELECT = 360.0

       N       E                     dE             d eps       ncg     rms          rms(c)
DAV:   8    -0.876012776322E+03   -0.64075E-04   -0.38302E-04  2824   0.599E-02    0.412E-02
DAV:   9    -0.876012777321E+03   -0.99896E-06   -0.22163E-04  2576   0.443E-02
   1 F= -.87601278E+03 E0= -.87601278E+03  d E =-.103431E-21
the core state eigenenergies are
   1-  1s   -515.6263

       N       E                     dE             d eps       ncg     rms          rms(c)
DAV:  16    -0.100588783909E+04    0.62353E-04   -0.54880E-04  3336   0.115E-01    0.394E-02
DAV:  17    -0.100588783701E+04    0.20865E-05   -0.20506E-04  2528   0.405E-02
   1 F= -.10058878E+04 E0= -.10058878E+04  d E =-.581956E-13
```

VASP's list of core levels for the supercell without the hole has it at -515.6263 eV. So the hole adds (-1005.888) − (-876.013) + (-515.626) + 0.549 = -644.952 eV to the level's depth.

A hole in O21's 1s shell, on a 2×2×2 mesh. The settings with the hole are below, and then the last cycles without it and with it.

```
ENCUT = 450
LREAL = Auto
NBANDS = 189
ISMEAR = 0
SIGMA = 0.03
METAGGA = R2SCAN
ICORELEVEL = 2
CLNT = 1
CLN = 1
CLL = 0
CLZ = 1
NELECT = 360.0

       N       E                     dE             d eps       ncg     rms          rms(c)
DAV:   8    -0.876013605914E+03   -0.84392E-04   -0.41128E-04  3024   0.576E-02    0.429E-02
DAV:   9    -0.876013595709E+03    0.10205E-04   -0.13640E-04  1936   0.413E-02
   1 F= -.87601360E+03 E0= -.87601360E+03  d E =-.824228E-14
the core state eigenenergies are
   1-  1s   -515.5067

       N       E                     dE             d eps       ncg     rms          rms(c)
DAV:  16    -0.100589322662E+04    0.61773E-04   -0.77885E-04  3624   0.113E-01    0.453E-02
DAV:  17    -0.100589320238E+04    0.24234E-04   -0.15627E-04  2160   0.488E-02
   1 F= -.10058932E+04 E0= -.10058932E+04  d E =-.175693E-14
```

VASP's list of core levels for the supercell without the hole has it at -515.5067 eV. So the hole adds (-1005.893) − (-876.014) + (-515.507) + 0.549 = -644.837 eV to the level's depth.

A hole in O29's 1s shell, on a 2×2×2 mesh. The settings with the hole are below, and then the last cycles without it and with it.

```
ENCUT = 450
LREAL = Auto
NBANDS = 189
ISMEAR = 0
SIGMA = 0.03
METAGGA = R2SCAN
ICORELEVEL = 2
CLNT = 1
CLN = 1
CLL = 0
CLZ = 1
NELECT = 360.0

       N       E                     dE             d eps       ncg     rms          rms(c)
DAV:   8    -0.876013102496E+03   -0.81314E-04   -0.43491E-04  3032   0.588E-02    0.439E-02
DAV:   9    -0.876013093188E+03    0.93073E-05   -0.15167E-04  1992   0.441E-02
   1 F= -.87601309E+03 E0= -.87601309E+03  d E =-.175312E-12
the core state eigenenergies are
   1-  1s   -515.6891

       N       E                     dE             d eps       ncg     rms          rms(c)
DAV:  15    -0.100570078703E+04    0.10937E-03   -0.14203E-03  3728   0.146E-01    0.547E-02
DAV:  16    -0.100570078380E+04    0.32333E-05   -0.59354E-04  3384   0.875E-02
   1 F= -.10057008E+04 E0= -.10057008E+04  d E =-.864732E-26
```

VASP's list of core levels for the supercell without the hole has it at -515.6891 eV. So the hole adds (-1005.701) − (-876.013) + (-515.689) + 0.549 = -644.828 eV to the level's depth.

A hole in O36's 1s shell, on a 2×2×2 mesh. The settings with the hole are below, and then the last cycles without it and with it.

```
ENCUT = 450
LREAL = Auto
NBANDS = 189
ISMEAR = 0
SIGMA = 0.03
METAGGA = R2SCAN
ICORELEVEL = 2
CLNT = 1
CLN = 1
CLL = 0
CLZ = 1
NELECT = 360.0

       N       E                     dE             d eps       ncg     rms          rms(c)
DAV:   8    -0.876001996157E+03   -0.73570E-04   -0.31657E-04  2776   0.542E-02    0.346E-02
DAV:   9    -0.876001993956E+03    0.22017E-05   -0.13306E-04  1928   0.395E-02
   1 F= -.87600199E+03 E0= -.87600199E+03  d E =-.262489E-13
the core state eigenenergies are
   1-  1s   -516.7573

       N       E                     dE             d eps       ncg     rms          rms(c)
DAV:  15    -0.100497419544E+04    0.99028E-04   -0.70455E-04  3656   0.114E-01    0.402E-02
DAV:  16    -0.100497420341E+04   -0.79710E-05   -0.29687E-04  2808   0.555E-02
   1 F= -.10049742E+04 E0= -.10049742E+04  d E =-.287308E-15
```

VASP's list of core levels for the supercell without the hole has it at -516.7573 eV. So the hole adds (-1004.974) − (-876.002) + (-516.757) + 0.549 = -645.180 eV to the level's depth.

A hole in K2's 2p shell, on a 2×2×2 mesh. The settings with the hole are below, and then the last cycles without it and with it.

```
ENCUT = 450
LREAL = Auto
NBANDS = 190
ISMEAR = 0
SIGMA = 0.03
NELECT = 362.0
METAGGA = R2SCAN
ICORELEVEL = 2
CLNT = 2
CLN = 2
CLL = 1
CLZ = 1

       N       E                     dE             d eps       ncg     rms          rms(c)
DAV:   7    -0.878597916762E+03    0.13031E-04   -0.16761E-03  3240   0.166E-01    0.605E-02
DAV:   8    -0.878597948055E+03   -0.31293E-04   -0.32001E-04  2864   0.717E-02
   1 F= -.87859795E+03 E0= -.87859795E+03  d E =-.323438E-26
the core state eigenenergies are
  37-  1s  -3550.8246  2s   -355.3599  2p   -282.3107

       N       E                     dE             d eps       ncg     rms          rms(c)
DAV:  15    -0.101950692097E+04    0.12323E-04   -0.90069E-04  4032   0.106E-01    0.424E-02
DAV:  16    -0.101950693631E+04   -0.15336E-04   -0.12737E-04  2058   0.341E-02
   1 F= -.10195069E+04 E0= -.10195069E+04  d E =-.550861E-31
```

VASP's list of core levels for the supercell without the hole has it at -282.3107 eV. So the hole adds (-1019.507) − (-878.598) + (-282.311) + 0.549 = -422.671 eV to the level's depth.

A hole in K3's 2p shell, on a 2×2×2 mesh. The settings with the hole are below, and then the last cycles without it and with it.

```
ENCUT = 450
LREAL = Auto
NBANDS = 190
ISMEAR = 0
SIGMA = 0.03
NELECT = 362.0
METAGGA = R2SCAN
ICORELEVEL = 2
CLNT = 2
CLN = 2
CLL = 1
CLZ = 1

       N       E                     dE             d eps       ncg     rms          rms(c)
DAV:   7    -0.878584553817E+03   -0.47563E-04   -0.17135E-03  3168   0.161E-01    0.549E-02
DAV:   8    -0.878584555586E+03   -0.17690E-05   -0.33178E-04  3024   0.706E-02
   1 F= -.87858456E+03 E0= -.87858456E+03  d E =-.122039E-27
the core state eigenenergies are
  37-  1s  -3551.0672  2s   -355.5962  2p   -282.5476

       N       E                     dE             d eps       ncg     rms          rms(c)
DAV:  15    -0.101922756597E+04   -0.74739E-04   -0.54963E-04  3520   0.716E-02    0.511E-02
DAV:  16    -0.101922754470E+04    0.21271E-04   -0.10748E-04  1964   0.465E-02
   1 F= -.10192275E+04 E0= -.10192275E+04  d E =-.325992E-29
```

VASP's list of core levels for the supercell without the hole has it at -282.5476 eV. So the hole adds (-1019.228) − (-878.585) + (-282.548) + 0.549 = -422.642 eV to the level's depth.

A hole in K4's 2p shell, on a 2×2×2 mesh. The settings with the hole are below, and then the last cycles without it and with it.

```
ENCUT = 450
LREAL = Auto
NBANDS = 190
ISMEAR = 0
SIGMA = 0.03
NELECT = 362.0
METAGGA = R2SCAN
ICORELEVEL = 2
CLNT = 2
CLN = 2
CLL = 1
CLZ = 1

       N       E                     dE             d eps       ncg     rms          rms(c)
DAV:   7    -0.878554577494E+03   -0.76711E-04   -0.24871E-03  3194   0.167E-01    0.802E-02
DAV:   8    -0.878554560954E+03    0.16540E-04   -0.42449E-04  3280   0.900E-02
   1 F= -.87855456E+03 E0= -.87855456E+03  d E =-.929118E-14
the core state eigenenergies are
  37-  1s  -3550.6558  2s   -355.1747  2p   -282.1272

       N       E                     dE             d eps       ncg     rms          rms(c)
DAV:  17    -0.101958324842E+04    0.12789E-03   -0.11661E-03  3584   0.112E-01    0.131E-01
DAV:  18    -0.101958321844E+04    0.29976E-04   -0.14495E-04  1888   0.417E-02
   1 F= -.10195832E+04 E0= -.10195832E+04  d E =-.396345E-14
```

VASP's list of core levels for the supercell without the hole has it at -282.1272 eV. So the hole adds (-1019.583) − (-878.555) + (-282.127) + 0.549 = -422.607 eV to the level's depth.

A hole in K7's 2p shell, on a 2×2×2 mesh. The settings with the hole are below, and then the last cycles without it and with it.

```
ENCUT = 450
LREAL = Auto
NBANDS = 190
ISMEAR = 0
SIGMA = 0.03
NELECT = 362.0
METAGGA = R2SCAN
ICORELEVEL = 2
CLNT = 2
CLN = 2
CLL = 1
CLZ = 1

       N       E                     dE             d eps       ncg     rms          rms(c)
DAV:   7    -0.878570396728E+03   -0.10943E-03   -0.25184E-03  3372   0.164E-01    0.796E-02
DAV:   8    -0.878570387381E+03    0.93469E-05   -0.42300E-04  3232   0.875E-02
   1 F= -.87857039E+03 E0= -.87857039E+03  d E =-.825684E-27
the core state eigenenergies are
  37-  1s  -3550.7471  2s   -355.2732  2p   -282.2249

       N       E                     dE             d eps       ncg     rms          rms(c)
DAV:  18    -0.101959001156E+04    0.62364E-04   -0.97299E-04  3608   0.861E-02    0.559E-02
DAV:  19    -0.101959000597E+04    0.55908E-05   -0.14519E-04  2248   0.446E-02
   1 F= -.10195900E+04 E0= -.10195900E+04  d E =-.884676E-31
```

VASP's list of core levels for the supercell without the hole has it at -282.2249 eV. So the hole adds (-1019.590) − (-878.570) + (-282.225) + 0.549 = -422.695 eV to the level's depth.

A hole in Sb3's 3d shell, on a 2×2×2 mesh. The settings with the hole are below, and then the last cycles without it and with it.

```
ENCUT = 450
LREAL = Auto
NBANDS = 194
ISMEAR = 0
SIGMA = 0.03
NELECT = 370.0
METAGGA = R2SCAN
ICORELEVEL = 2
CLNT = 3
CLN = 3
CLL = 2
CLZ = 1

       N       E                     dE             d eps       ncg     rms          rms(c)
DAV:   7    -0.875889557080E+03    0.32042E-04   -0.15340E-03  4376   0.168E-01    0.672E-02
DAV:   8    -0.875889609290E+03   -0.52210E-04   -0.29415E-04  2784   0.683E-02
   1 F= -.87588961E+03 E0= -.87588961E+03  d E =-.742268E-13
the core state eigenenergies are
  45-  1s -30412.7236  2s  -4648.0297  2p  -4178.3502  3s   -917.0311  3p   -762.7196
       3d   -527.3550  4s   -150.2314  4p   -102.4856

       N       E                     dE             d eps       ncg     rms          rms(c)
DAV:  15    -0.115536381478E+04    0.13792E-03   -0.22654E-03  4608   0.196E-01    0.768E-02
DAV:  16    -0.115536377590E+04    0.38877E-04   -0.25028E-04  2664   0.603E-02
   1 F= -.11553638E+04 E0= -.11553638E+04  d E =-.137733E-12
```

VASP's list of core levels for the supercell without the hole has it at -527.3550 eV. So the hole adds (-1155.364) − (-875.890) + (-527.355) + 0.549 = -806.280 eV to the level's depth.

A hole in Sb9's 3d shell, on a 2×2×2 mesh. The settings with the hole are below, and then the last cycles without it and with it.

```
ENCUT = 450
LREAL = Auto
NBANDS = 194
ISMEAR = 0
SIGMA = 0.03
NELECT = 370.0
METAGGA = R2SCAN
ICORELEVEL = 2
CLNT = 3
CLN = 3
CLL = 2
CLZ = 1

       N       E                     dE             d eps       ncg     rms          rms(c)
DAV:   7    -0.875893246457E+03    0.29966E-05   -0.13780E-03  4368   0.161E-01    0.651E-02
DAV:   8    -0.875893288013E+03   -0.41556E-04   -0.25562E-04  2624   0.709E-02
   1 F= -.87589329E+03 E0= -.87589329E+03  d E =-.539134E-24
the core state eigenenergies are
  45-  1s -30413.0652  2s  -4648.3680  2p  -4178.6890  3s   -917.3638  3p   -763.0523
       3d   -527.6882  4s   -150.5542  4p   -102.8071

       N       E                     dE             d eps       ncg     rms          rms(c)
DAV:  15    -0.115510601846E+04    0.97883E-04   -0.15878E-04  2312   0.107E-01    0.706E-02
DAV:  16    -0.115510599560E+04    0.22861E-04   -0.42351E-04  3296   0.860E-02
   1 F= -.11551060E+04 E0= -.11551060E+04  d E =-.502314E-35
```

VASP's list of core levels for the supercell without the hole has it at -527.6882 eV. So the hole adds (-1155.106) − (-875.893) + (-527.688) + 0.549 = -806.352 eV to the level's depth.

A hole in Sb11's 3d shell, on a 2×2×2 mesh. The settings with the hole are below, and then the last cycles without it and with it.

```
ENCUT = 450
LREAL = Auto
NBANDS = 194
ISMEAR = 0
SIGMA = 0.03
NELECT = 370.0
METAGGA = R2SCAN
ICORELEVEL = 2
CLNT = 3
CLN = 3
CLL = 2
CLZ = 1

       N       E                     dE             d eps       ncg     rms          rms(c)
DAV:   7    -0.875890401400E+03    0.58499E-05   -0.14655E-03  4320   0.165E-01    0.652E-02
DAV:   8    -0.875890447960E+03   -0.46560E-04   -0.26406E-04  2656   0.726E-02
   1 F= -.87589045E+03 E0= -.87589045E+03  d E =-.134550E-21
the core state eigenenergies are
  45-  1s -30412.8856  2s  -4648.1936  2p  -4178.5140  3s   -917.1961  3p   -762.8846
       3d   -527.5199  4s   -150.3986  4p   -102.6532

       N       E                     dE             d eps       ncg     rms          rms(c)
DAV:  15    -0.115523984903E+04    0.19635E-03   -0.11380E-03  4488   0.136E-01    0.886E-02
DAV:  16    -0.115523980947E+04    0.39559E-04   -0.10447E-04  1800   0.626E-02
   1 F= -.11552398E+04 E0= -.11552398E+04  d E =-.103524E-11
```

VASP's list of core levels for the supercell without the hole has it at -527.5199 eV. So the hole adds (-1155.240) − (-875.890) + (-527.520) + 0.549 = -806.320 eV to the level's depth.

A hole in Au1's 4f shell, on a 2×2×2 mesh. The settings with the hole are below, and then the last cycles without it and with it.

```
ENCUT = 450
LREAL = Auto
NBANDS = 193
ISMEAR = 0
SIGMA = 0.03
NELECT = 368.0
METAGGA = R2SCAN
ICORELEVEL = 2
CLNT = 4
CLN = 4
CLL = 3
CLZ = 1

       N       E                     dE             d eps       ncg     rms          rms(c)
DAV:   8    -0.875307689664E+03    0.89742E-04   -0.59362E-04  3640   0.996E-02    0.626E-02
DAV:   9    -0.875307720534E+03   -0.30870E-04   -0.45765E-04  2943   0.689E-02
   1 F= -.87530772E+03 E0= -.87530772E+03  d E =-.465104E-12
the core state eigenenergies are
  57-  1s -80956.3613  2s -14322.4061  2p -12389.2225  3s  -3396.3048  3p  -2834.0068
       3d  -2235.2556  4s   -744.7558  4p   -559.3264  4d   -336.4354  4f    -88.6775

       N       E                     dE             d eps       ncg     rms          rms(c)
DAV:  13    -0.124354728880E+04   -0.11293E-03   -0.20549E-03  4776   0.155E-01    0.105E-01
DAV:  14    -0.124354728418E+04    0.46261E-05   -0.80722E-05  1952   0.463E-02
   1 F= -.12435473E+04 E0= -.12435473E+04  d E =-.286582E-92
```

VASP's list of core levels for the supercell without the hole has it at -88.6775 eV. So the hole adds (-1243.547) − (-875.308) + (-88.677) + 0.549 = -456.368 eV to the level's depth.

A hole in Au2's 4f shell, on a 2×2×2 mesh. The settings with the hole are below, and then the last cycles without it and with it.

```
ENCUT = 450
LREAL = Auto
NBANDS = 193
ISMEAR = 0
SIGMA = 0.03
NELECT = 368.0
METAGGA = R2SCAN
ICORELEVEL = 2
CLNT = 4
CLN = 4
CLL = 3
CLZ = 1

       N       E                     dE             d eps       ncg     rms          rms(c)
DAV:   7    -0.875310386240E+03   -0.27241E-03   -0.27450E-03  4279   0.143E-01    0.132E-01
DAV:   8    -0.875310373760E+03    0.12480E-04   -0.17329E-04  2344   0.719E-02
   1 F= -.87531037E+03 E0= -.87531037E+03  d E =-.320101E-21
the core state eigenenergies are
  57-  1s -80956.6825  2s -14322.7281  2p -12389.5444  3s  -3396.6263  3p  -2834.3284
       3d  -2235.5772  4s   -745.0763  4p   -559.6468  4d   -336.7557  4f    -88.9978

       N       E                     dE             d eps       ncg     rms          rms(c)
DAV:  15    -0.124335632964E+04    0.83723E-04   -0.57160E-04  3616   0.102E-01    0.808E-02
DAV:  16    -0.124335634782E+04   -0.18187E-04   -0.41878E-04  3112   0.725E-02
   1 F= -.12433563E+04 E0= -.12433563E+04  d E =-.146856E-38
```

VASP's list of core levels for the supercell without the hole has it at -88.9978 eV. So the hole adds (-1243.356) − (-875.310) + (-88.998) + 0.549 = -456.495 eV to the level's depth.

A hole in Tl1's 4f shell, on a 2×2×2 mesh. The settings with the hole are below, and then the last cycles without it and with it.

```
ENCUT = 450
LREAL = Auto
NBANDS = 195
ISMEAR = 0
SIGMA = 0.03
NELECT = 372.0
METAGGA = R2SCAN
ICORELEVEL = 2
CLNT = 5
CLN = 4
CLL = 3
CLZ = 1

       N       E                     dE             d eps       ncg     rms          rms(c)
DAV:   8    -0.875770435439E+03   -0.71607E-04   -0.57776E-04  3536   0.837E-02    0.558E-02
DAV:   9    -0.875770413999E+03    0.21440E-04   -0.28132E-04  2712   0.545E-02
   1 F= -.87577041E+03 E0= -.87577041E+03  d E =-.113225-113
the core state eigenenergies are
  59-  1s -85806.8465  2s -15315.1642  2p -13179.0855  3s  -3670.1824  3p  -3053.7640
       3d  -2417.2524  4s   -825.3818  4p   -622.2596  4d   -383.9944  4f   -120.2261
       5p    -73.8943

       N       E                     dE             d eps       ncg     rms          rms(c)
DAV:  14    -0.112390827645E+04    0.15383E-03   -0.13704E-03  4485   0.195E-01    0.833E-02
DAV:  15    -0.112390828735E+04   -0.10905E-04   -0.47000E-04  3272   0.746E-02
   1 F= -.11239083E+04 E0= -.11239083E+04  d E =-.681845E-28
```

VASP's list of core levels for the supercell without the hole has it at -120.2261 eV. So the hole adds (-1123.908) − (-875.770) + (-120.226) + 0.549 = -367.815 eV to the level's depth.

A hole in Tl2's 4f shell, on a 2×2×2 mesh. The settings with the hole are below, and then the last cycles without it and with it.

```
ENCUT = 450
LREAL = Auto
NBANDS = 195
ISMEAR = 0
SIGMA = 0.03
NELECT = 372.0
METAGGA = R2SCAN
ICORELEVEL = 2
CLNT = 5
CLN = 4
CLL = 3
CLZ = 1

       N       E                     dE             d eps       ncg     rms          rms(c)
DAV:   8    -0.875769448367E+03   -0.11327E-03   -0.74661E-04  3816   0.937E-02    0.624E-02
DAV:   9    -0.875769416248E+03    0.32120E-04   -0.22376E-04  2464   0.531E-02
   1 F= -.87576942E+03 E0= -.87576942E+03  d E =-.155443-105
the core state eigenenergies are
  59-  1s -85806.9677  2s -15315.2844  2p -13179.2059  3s  -3670.3003  3p  -3053.8819
       3d  -2417.3706  4s   -825.4964  4p   -622.3738  4d   -384.1083  4f   -120.3396
       5p    -73.9996

       N       E                     dE             d eps       ncg     rms          rms(c)
DAV:  16    -0.112373902862E+04    0.89887E-04   -0.71964E-04  3492   0.104E-01    0.421E-02
DAV:  17    -0.112373901567E+04    0.12950E-04   -0.53844E-04  3680   0.786E-02
   1 F= -.11237390E+04 E0= -.11237390E+04  d E =-.282011E-96
```

VASP's list of core levels for the supercell without the hole has it at -120.3396 eV. So the hole adds (-1123.739) − (-875.769) + (-120.340) + 0.549 = -367.760 eV to the level's depth.

| Site | Depth (eV) | Hole taken from | What it adds (eV) | Sum (eV) |
| --- | --- | --- | --- | --- |
| O1 | 518.660 | O36 | -645.180 | -126.520 |
| O2 | 517.680 | O12 | -644.952 | -127.272 |
| O3 | 518.000 | O3 | -645.010 | -127.010 |
| O4 | 517.688 | O29 | -644.828 | -127.139 |
| O5 | 517.566 | O21 | -644.837 | -127.271 |
| O6 | 517.584 | O21 | -644.837 | -127.254 |
| O7 | 517.697 | O29 | -644.828 | -127.131 |
| O8 | 517.881 | O29 | -644.828 | -126.947 |
| O9 | 517.757 | O29 | -644.828 | -127.070 |
| O10 | 517.683 | O10 | -645.029 | -127.346 |
| O11 | 517.686 | O12 | -644.952 | -127.267 |
| O12 | 517.626 | O12 | -644.952 | -127.326 |
| O13 | 517.706 | O29 | -644.828 | -127.122 |
| O14 | 517.796 | O12 | -644.952 | -127.157 |
| O15 | 517.524 | O12 | -644.952 | -127.429 |
| O16 | 517.684 | O29 | -644.828 | -127.143 |
| O17 | 517.879 | O29 | -644.828 | -126.948 |
| O18 | 517.669 | O29 | -644.828 | -127.159 |
| O19 | 517.661 | O29 | -644.828 | -127.167 |
| O20 | 517.706 | O29 | -644.828 | -127.122 |
| O21 | 517.514 | O21 | -644.837 | -127.323 |
| O22 | 518.695 | O36 | -645.180 | -126.485 |
| O23 | 517.762 | O10 | -645.029 | -127.267 |
| O24 | 517.678 | O12 | -644.952 | -127.274 |
| O25 | 517.813 | O10 | -645.029 | -127.217 |
| O26 | 518.651 | O36 | -645.180 | -126.530 |
| O27 | 517.726 | O10 | -645.029 | -127.303 |
| O28 | 517.684 | O29 | -644.828 | -127.144 |
| O29 | 517.697 | O29 | -644.828 | -127.130 |
| O30 | 517.878 | O29 | -644.828 | -126.950 |
| O31 | 517.907 | O29 | -644.828 | -126.921 |
| O32 | 517.632 | O29 | -644.828 | -127.196 |
| O33 | 517.726 | O29 | -644.828 | -127.102 |
| O34 | 517.694 | O29 | -644.828 | -127.134 |
| O35 | 517.691 | O12 | -644.952 | -127.261 |
| O36 | 518.717 | O36 | -645.180 | -126.463 |
| K1 | 284.688 | K2 | -422.671 | -137.983 |
| K2 | 284.609 | K2 | -422.671 | -138.061 |
| K3 | 284.842 | K3 | -422.642 | -137.800 |
| K4 | 284.415 | K4 | -422.607 | -138.192 |
| K5 | 284.759 | K3 | -422.642 | -137.882 |
| K6 | 284.691 | K2 | -422.671 | -137.980 |
| K7 | 284.507 | K7 | -422.695 | -138.188 |
| K8 | 284.692 | K2 | -422.671 | -137.978 |
| Sb1 | 529.468 | Sb11 | -806.320 | -276.852 |
| Sb2 | 529.638 | Sb9 | -806.352 | -276.713 |
| Sb3 | 529.390 | Sb3 | -806.280 | -276.891 |
| Sb4 | 529.619 | Sb11 | -806.320 | -276.701 |
| Sb5 | 529.414 | Sb3 | -806.280 | -276.866 |
| Sb6 | 529.408 | Sb3 | -806.280 | -276.872 |
| Sb7 | 529.536 | Sb11 | -806.320 | -276.784 |
| Sb8 | 529.399 | Sb3 | -806.280 | -276.881 |
| Sb9 | 529.712 | Sb9 | -806.352 | -276.640 |
| Sb10 | 529.594 | Sb11 | -806.320 | -276.726 |
| Sb11 | 529.545 | Sb11 | -806.320 | -276.775 |
| Sb12 | 529.549 | Sb11 | -806.320 | -276.772 |
| Au1 | 90.738 | Au1 | -456.368 | -365.630 |
| Au2 | 91.054 | Au2 | -456.495 | -365.441 |
| Tl1 | 122.293 | Tl1 | -367.815 | -245.522 |
| Tl2 | 122.406 | Tl2 | -367.760 | -245.354 |

### K4TlSb6AuO18, polymorph F1, ordering F1-3

Within 0.02 Å its space group is P1, and its cell of 60 atoms has these vectors in Å, which fix x, y and z: a₁ = (9.2831, 0.0001, -0.0036); a₂ = (4.6405, 8.0780, 0.0024); a₃ = (2.8282, 0.1364, 12.3982). Each atom's number in VASP's tables for this cell (a supercell has its own), its site and its fractional coordinates are:

(This output is printed above, under “Field gradients at the nuclei of K4TlSb6AuO18, polymorph F1”.)

(This table is printed above, under “NMR shieldings of K4TlSb6AuO18, polymorph F1”.)

The ground state in r²SCAN, on a 3×3×2 mesh, where the highest filled level is at 3.1599 and the lowest empty one at 5.5041 eV. Its core levels, by atom, are:

```
       N       E                     dE             d eps       ncg     rms          rms(c)
DAV:  11    -0.893836168003E+03   -0.41205E-06   -0.60115E-05  6408   0.950E-02
   1 F= -.89383617E+03 E0= -.89383617E+03  d E =-.123917E-30

the core state eigenenergies are
   1-  1s   -515.5524
   2-  1s   -514.6058
   3-  1s   -514.8599
   4-  1s   -514.6463
   5-  1s   -514.5227
   6-  1s   -514.5550
   7-  1s   -514.6174
   8-  1s   -514.7460
   9-  1s   -514.6508
  10-  1s   -514.5410
  11-  1s   -514.7898
  12-  1s   -514.5499
  13-  1s   -514.5893
  14-  1s   -514.6907
  15-  1s   -514.4637
  16-  1s   -514.6067
  17-  1s   -514.8337
  18-  1s   -514.5691
  19-  1s   -514.5529
  20-  1s   -514.5975
  21-  1s   -514.4256
  22-  1s   -515.6321
  23-  1s   -514.5478
  24-  1s   -514.6821
  25-  1s   -514.7622
  26-  1s   -515.5657
  27-  1s   -514.6088
  28-  1s   -514.6555
  29-  1s   -514.6376
  30-  1s   -514.8453
  31-  1s   -514.8301
  32-  1s   -514.5676
  33-  1s   -514.6418
  34-  1s   -514.7557
  35-  1s   -514.6332
  36-  1s   -515.6428
  37-  1s  -3549.9198  2s   -354.4395  2p   -281.3919
  38-  1s  -3550.1553  2s   -354.6810  2p   -281.6327
  39-  1s  -3550.0656  2s   -354.5939  2p   -281.5453
  40-  1s  -3550.2832  2s   -354.8057  2p   -281.7577
  41-  1s  -3550.2163  2s   -354.7415  2p   -281.6933
  42-  1s  -3550.1415  2s   -354.6695  2p   -281.6210
  43-  1s  -3550.0746  2s   -354.5940  2p   -281.5464
  44-  1s  -3550.1390  2s   -354.6670  2p   -281.6185
  45-  1s -30411.7768  2s  -4647.0796  2p  -4177.4005  3s   -916.0758  3p   -761.7643
       3d   -526.4001  4s   -149.2673  4p   -101.5205
  46-  1s -30411.9191  2s  -4647.2212  2p  -4177.5424  3s   -916.2156  3p   -761.9041
       3d   -526.5401  4s   -149.4038  4p   -101.6566
  47-  1s -30411.7159  2s  -4647.0212  2p  -4177.3419  3s   -916.0210  3p   -761.7095
       3d   -526.3451  4s   -149.2189  4p   -101.4729
  48-  1s -30411.8644  2s  -4647.1711  2p  -4177.4916  3s   -916.1723  3p   -761.8608
       3d   -526.4962  4s   -149.3729  4p   -101.6274
  49-  1s -30411.7410  2s  -4647.0423  2p  -4177.3634  3s   -916.0370  3p   -761.7255
       3d   -526.3614  4s   -149.2256  4p   -101.4783
  50-  1s -30411.7035  2s  -4647.0050  2p  -4177.3262  3s   -915.9987  3p   -761.6872
       3d   -526.3233  4s   -149.1854  4p   -101.4380
  51-  1s -30411.8307  2s  -4647.1360  2p  -4177.4567  3s   -916.1352  3p   -761.8237
       3d   -526.4593  4s   -149.3323  4p   -101.5863
  52-  1s -30411.6942  2s  -4646.9984  2p  -4177.3193  3s   -915.9951  3p   -761.6836
       3d   -526.3194  4s   -149.1872  4p   -101.4405
  53-  1s -30412.0593  2s  -4647.3612  2p  -4177.6823  3s   -916.3550  3p   -762.0436
       3d   -526.6796  4s   -149.5425  4p   -101.7952
  54-  1s -30411.8926  2s  -4647.1959  2p  -4177.5168  3s   -916.1924  3p   -761.8809
       3d   -526.5168  4s   -149.3845  4p   -101.6378
  55-  1s -30411.8759  2s  -4647.1831  2p  -4177.5037  3s   -916.1839  3p   -761.8724
       3d   -526.5079  4s   -149.3836  4p   -101.6381
  56-  1s -30411.8163  2s  -4647.1217  2p  -4177.4423  3s   -916.1216  3p   -761.8101
       3d   -526.4456  4s   -149.3200  4p   -101.5742
  57-  1s -80955.3112  2s -14321.3551  2p -12388.1713  3s  -3395.2568  3p  -2832.9589
       3d  -2234.2070  4s   -743.7128  4p   -558.2839  4d   -335.3934  4f    -87.6367
  58-  1s -80955.5211  2s -14321.5641  2p -12388.3805  3s  -3395.4650  3p  -2833.1671
       3d  -2234.4153  4s   -743.9194  4p   -558.4904  4d   -335.5996  4f    -87.8427
  59-  1s -85805.9169  2s -15314.2308  2p -13178.1525  3s  -3669.2433  3p  -3052.8248
       3d  -2416.3140  4s   -824.4341  4p   -621.3109  4d   -383.0449  4f   -119.2758
       5p    -72.9282
  60-  1s -85805.7819  2s -15314.0951  2p -13178.0168  3s  -3669.1074  3p  -3052.6889
       3d  -2416.1780  4s   -824.2980  4p   -621.1748  4d   -382.9088  4f   -119.1396
       5p    -72.7933
```

The ground state in LAK, on a 3×3×2 mesh, where the highest filled level is at 3.2920 and the lowest empty one at 5.8028 eV. Its core levels, by atom, are:

```
       N       E                     dE             d eps       ncg     rms          rms(c)
DAV:  12     0.299044842152E+03   -0.35135E-05   -0.32761E-05  5840   0.655E-02
   1 F= 0.29904484E+03 E0= 0.29904484E+03  d E =-.136258E-35

the core state eigenenergies are
   1-  1s   -516.0440
   2-  1s   -515.1584
   3-  1s   -515.3659
   4-  1s   -515.1827
   5-  1s   -515.0623
   6-  1s   -515.0964
   7-  1s   -515.1596
   8-  1s   -515.2755
   9-  1s   -515.1886
  10-  1s   -515.0805
  11-  1s   -515.3088
  12-  1s   -515.0916
  13-  1s   -515.1206
  14-  1s   -515.1994
  15-  1s   -514.9871
  16-  1s   -515.1509
  17-  1s   -515.3627
  18-  1s   -515.0986
  19-  1s   -515.0875
  20-  1s   -515.1368
  21-  1s   -514.9615
  22-  1s   -516.1280
  23-  1s   -515.0937
  24-  1s   -515.1833
  25-  1s   -515.2739
  26-  1s   -516.0564
  27-  1s   -515.1470
  28-  1s   -515.1924
  29-  1s   -515.1766
  30-  1s   -515.3761
  31-  1s   -515.3583
  32-  1s   -515.1008
  33-  1s   -515.1755
  34-  1s   -515.2651
  35-  1s   -515.1580
  36-  1s   -516.1347
  37-  1s  -3555.8927  2s   -357.3669  2p   -284.3618
  38-  1s  -3556.1039  2s   -357.5832  2p   -284.5775
  39-  1s  -3556.0141  2s   -357.4962  2p   -284.4903
  40-  1s  -3556.2304  2s   -357.7064  2p   -284.7011
  41-  1s  -3556.1634  2s   -357.6421  2p   -284.6365
  42-  1s  -3556.0896  2s   -357.5713  2p   -284.5654
  43-  1s  -3556.0647  2s   -357.5388  2p   -284.5337
  44-  1s  -3556.0869  2s   -357.5685  2p   -284.5627
  45-  1s -30434.5230  2s  -4659.6065  2p  -4191.0552  3s   -920.9010  3p   -766.7120
       3d   -531.8905  4s   -151.4725  4p   -103.6073
  46-  1s -30434.6670  2s  -4659.7496  2p  -4191.1985  3s   -921.0422  3p   -766.8531
       3d   -532.0318  4s   -151.6099  4p   -103.7443
  47-  1s -30434.4638  2s  -4659.5498  2p  -4190.9982  3s   -920.8479  3p   -766.6588
       3d   -531.8370  4s   -151.4259  4p   -103.5615
  48-  1s -30434.6121  2s  -4659.6995  2p  -4191.1479  3s   -920.9988  3p   -766.8097
       3d   -531.9878  4s   -151.5790  4p   -103.7151
  49-  1s -30434.4854  2s  -4659.5675  2p  -4191.0164  3s   -920.8604  3p   -766.6714
       3d   -531.8501  4s   -151.4289  4p   -103.5633
  50-  1s -30434.4494  2s  -4659.5317  2p  -4190.9807  3s   -920.8239  3p   -766.6348
       3d   -531.8136  4s   -151.3907  4p   -103.5250
  51-  1s -30434.5752  2s  -4659.6614  2p  -4191.1099  3s   -920.9592  3p   -766.7701
       3d   -531.9484  4s   -151.5367  4p   -103.6724
  52-  1s -30434.4398  2s  -4659.5247  2p  -4190.9734  3s   -920.8199  3p   -766.6308
       3d   -531.8093  4s   -151.3923  4p   -103.5273
  53-  1s -30434.8083  2s  -4659.8908  2p  -4191.3398  3s   -921.1826  3p   -766.9936
       3d   -532.1723  4s   -151.7490  4p   -103.8834
  54-  1s -30434.6384  2s  -4659.7223  2p  -4191.1711  3s   -921.0170  3p   -766.8279
       3d   -532.0064  4s   -151.5886  4p   -103.7235
  55-  1s -30434.6235  2s  -4659.7117  2p  -4191.1600  3s   -921.0111  3p   -766.8220
       3d   -532.0002  4s   -151.5914  4p   -103.7275
  56-  1s -30434.5603  2s  -4659.6467  2p  -4191.0951  3s   -920.9458  3p   -766.7567
       3d   -531.9348  4s   -151.5256  4p   -103.6616
  57-  1s -80989.3496  2s -14342.8561  2p -12411.7552  3s  -3404.8614  3p  -2843.1106
       3d  -2245.6830  4s   -748.2577  4p   -562.7694  4d   -339.9215  4f    -91.5224
  58-  1s -80989.5380  2s -14343.0434  2p -12411.9426  3s  -3405.0485  3p  -2843.2977
       3d  -2245.8701  4s   -748.4441  4p   -562.9556  4d   -340.1076  4f    -91.7084
  59-  1s -85840.6634  2s -15336.3653  2p -13202.6164  3s  -3679.2009  3p  -3063.3915
       3d  -2428.2104  4s   -829.1213  4p   -625.9374  4d   -387.7433  4f   -123.4196
       5p    -74.2810
  60-  1s -85840.5326  2s -15336.2331  2p -13202.4843  3s  -3679.0683  3p  -3063.2589
       3d  -2428.0777  4s   -828.9881  4p   -625.8042  4d   -387.6099  4f   -123.2861
       5p    -74.1480
```

A level's depth is the highest filled level less its own energy:

| Site | Shell | Depth in r²SCAN (eV) | Depth in LAK (eV) |
| --- | --- | --- | --- |
| O1 | 1s | 518.712 | 519.336 |
| O2 | 1s | 517.766 | 518.450 |
| O3 | 1s | 518.020 | 518.658 |
| O4 | 1s | 517.806 | 518.475 |
| O5 | 1s | 517.683 | 518.354 |
| O6 | 1s | 517.715 | 518.388 |
| O7 | 1s | 517.777 | 518.452 |
| O8 | 1s | 517.906 | 518.567 |
| O9 | 1s | 517.811 | 518.481 |
| O10 | 1s | 517.701 | 518.373 |
| O11 | 1s | 517.950 | 518.601 |
| O12 | 1s | 517.710 | 518.384 |
| O13 | 1s | 517.749 | 518.413 |
| O14 | 1s | 517.851 | 518.491 |
| O15 | 1s | 517.624 | 518.279 |
| O16 | 1s | 517.767 | 518.443 |
| O17 | 1s | 517.994 | 518.655 |
| O18 | 1s | 517.729 | 518.391 |
| O19 | 1s | 517.713 | 518.380 |
| O20 | 1s | 517.757 | 518.429 |
| O21 | 1s | 517.586 | 518.254 |
| O22 | 1s | 518.792 | 519.420 |
| O23 | 1s | 517.708 | 518.386 |
| O24 | 1s | 517.842 | 518.475 |
| O25 | 1s | 517.922 | 518.566 |
| O26 | 1s | 518.726 | 519.348 |
| O27 | 1s | 517.769 | 518.439 |
| O28 | 1s | 517.815 | 518.484 |
| O29 | 1s | 517.798 | 518.469 |
| O30 | 1s | 518.005 | 518.668 |
| O31 | 1s | 517.990 | 518.650 |
| O32 | 1s | 517.727 | 518.393 |
| O33 | 1s | 517.802 | 518.468 |
| O34 | 1s | 517.916 | 518.557 |
| O35 | 1s | 517.793 | 518.450 |
| O36 | 1s | 518.803 | 519.427 |
| K1 | 2p | 284.552 | 287.654 |
| K2 | 2p | 284.793 | 287.869 |
| K3 | 2p | 284.705 | 287.782 |
| K4 | 2p | 284.918 | 287.993 |
| K5 | 2p | 284.853 | 287.928 |
| K6 | 2p | 284.781 | 287.857 |
| K7 | 2p | 284.706 | 287.826 |
| K8 | 2p | 284.778 | 287.855 |
| Sb1 | 3d | 529.560 | 535.183 |
| Sb2 | 3d | 529.700 | 535.324 |
| Sb3 | 3d | 529.505 | 535.129 |
| Sb4 | 3d | 529.656 | 535.280 |
| Sb5 | 3d | 529.521 | 535.142 |
| Sb6 | 3d | 529.483 | 535.106 |
| Sb7 | 3d | 529.619 | 535.240 |
| Sb8 | 3d | 529.479 | 535.101 |
| Sb9 | 3d | 529.840 | 535.464 |
| Sb10 | 3d | 529.677 | 535.298 |
| Sb11 | 3d | 529.668 | 535.292 |
| Sb12 | 3d | 529.606 | 535.227 |
| Au1 | 4f | 90.797 | 94.814 |
| Au2 | 4f | 91.003 | 95.000 |
| Tl1 | 4f | 122.436 | 126.712 |
| Tl2 | 4f | 122.299 | 126.578 |

Its holes are made in a supercell of 60 atoms, in which a hole's images lie at least 9.3 Å away. The electron leaves the cell, whose charge a uniform background cancels.

The charge's images are screened by the electrons' permittivity, which r²SCAN gives, for independent particles and at zero frequency, as:

```
  frequency dependent      REAL DIELECTRIC FUNCTION (independent particle, no local field effects) density-density
     E(ev)        X           Y           Z
  ------------------------------------------------
    0.000000    3.687000    3.659746    3.599655
```

Only the diagonal is shown and used.

With it, Ewald's sum for a point charge in this supercell gives 0.550 eV, which the images have taken off the hole's energy and is added back.

A hole in O3's 1s shell, on a 2×2×2 mesh. The settings with the hole are below, and then the last cycles without it and with it.

```
ENCUT = 450
LREAL = Auto
NBANDS = 189
ISMEAR = 0
SIGMA = 0.03
METAGGA = R2SCAN
ICORELEVEL = 2
CLNT = 1
CLN = 1
CLL = 0
CLZ = 1
NELECT = 360.0

       N       E                     dE             d eps       ncg     rms          rms(c)
DAV:   8    -0.875996409624E+03   -0.74919E-04   -0.38558E-04  2888   0.586E-02    0.420E-02
DAV:   9    -0.875996404459E+03    0.51651E-05   -0.18214E-04  2328   0.418E-02
   1 F= -.87599640E+03 E0= -.87599640E+03  d E =-.520570E-14
the core state eigenenergies are
   1-  1s   -515.9251

       N       E                     dE             d eps       ncg     rms          rms(c)
DAV:  16    -0.100562441117E+04    0.98979E-04   -0.57125E-04  3584   0.125E-01    0.210E-02
DAV:  17    -0.100562443306E+04   -0.21893E-04   -0.23472E-04  2475   0.441E-02
   1 F= -.10056244E+04 E0= -.10056244E+04  d E =-.215549E-11
```

VASP's list of core levels for the supercell without the hole has it at -515.9251 eV. So the hole adds (-1005.624) − (-875.996) + (-515.925) + 0.550 = -645.003 eV to the level's depth.

A hole in O10's 1s shell, on a 2×2×2 mesh. The settings with the hole are below, and then the last cycles without it and with it.

```
ENCUT = 450
LREAL = Auto
NBANDS = 189
ISMEAR = 0
SIGMA = 0.03
METAGGA = R2SCAN
ICORELEVEL = 2
CLNT = 1
CLN = 1
CLL = 0
CLZ = 1
NELECT = 360.0

       N       E                     dE             d eps       ncg     rms          rms(c)
DAV:   8    -0.876002264358E+03   -0.70166E-04   -0.35947E-04  2800   0.580E-02    0.415E-02
DAV:   9    -0.876002259317E+03    0.50411E-05   -0.21915E-04  2544   0.443E-02
   1 F= -.87600226E+03 E0= -.87600226E+03  d E =-.195811E-24
the core state eigenenergies are
   1-  1s   -515.6198

       N       E                     dE             d eps       ncg     rms          rms(c)
DAV:  16    -0.100586794935E+04    0.20541E-04   -0.67358E-04  3096   0.932E-02    0.283E-02
DAV:  17    -0.100586796281E+04   -0.13460E-04   -0.14377E-04  2216   0.385E-02
   1 F= -.10058680E+04 E0= -.10058680E+04  d E =-.303633E-27
```

VASP's list of core levels for the supercell without the hole has it at -515.6198 eV. So the hole adds (-1005.868) − (-876.002) + (-515.620) + 0.550 = -644.935 eV to the level's depth.

A hole in O15's 1s shell, on a 2×2×2 mesh. The settings with the hole are below, and then the last cycles without it and with it.

```
ENCUT = 450
LREAL = Auto
NBANDS = 189
ISMEAR = 0
SIGMA = 0.03
METAGGA = R2SCAN
ICORELEVEL = 2
CLNT = 1
CLN = 1
CLL = 0
CLZ = 1
NELECT = 360.0

       N       E                     dE             d eps       ncg     rms          rms(c)
DAV:   8    -0.876003396963E+03   -0.79067E-04   -0.38390E-04  2856   0.596E-02    0.438E-02
DAV:   9    -0.876003386328E+03    0.10634E-04   -0.20006E-04  2456   0.443E-02
   1 F= -.87600339E+03 E0= -.87600339E+03  d E =-.504976E-11
the core state eigenenergies are
   1-  1s   -515.5419

       N       E                     dE             d eps       ncg     rms          rms(c)
DAV:  17    -0.100601047740E+04    0.38019E-04   -0.75686E-04  3400   0.101E-01    0.321E-02
DAV:  18    -0.100601048546E+04   -0.80610E-05   -0.10713E-04  1896   0.376E-02
   1 F= -.10060105E+04 E0= -.10060105E+04  d E =-.104652E-24
```

VASP's list of core levels for the supercell without the hole has it at -515.5419 eV. So the hole adds (-1006.010) − (-876.003) + (-515.542) + 0.550 = -644.999 eV to the level's depth.

A hole in O21's 1s shell, on a 2×2×2 mesh. The settings with the hole are below, and then the last cycles without it and with it.

```
ENCUT = 450
LREAL = Auto
NBANDS = 189
ISMEAR = 0
SIGMA = 0.03
METAGGA = R2SCAN
ICORELEVEL = 2
CLNT = 1
CLN = 1
CLL = 0
CLZ = 1
NELECT = 360.0

       N       E                     dE             d eps       ncg     rms          rms(c)
DAV:   8    -0.875999838782E+03   -0.76012E-04   -0.40679E-04  3032   0.582E-02    0.428E-02
DAV:   9    -0.875999828030E+03    0.10752E-04   -0.17210E-04  2208   0.449E-02
   1 F= -.87599983E+03 E0= -.87599983E+03  d E =-.117827E-22
the core state eigenenergies are
   1-  1s   -515.4871

       N       E                     dE             d eps       ncg     rms          rms(c)
DAV:  16    -0.100591917310E+04    0.72869E-04   -0.77266E-04  3432   0.104E-01    0.489E-02
DAV:  17    -0.100591915667E+04    0.16435E-04   -0.16485E-04  2184   0.512E-02
   1 F= -.10059192E+04 E0= -.10059192E+04  d E =-.130888E-10
```

VASP's list of core levels for the supercell without the hole has it at -515.4871 eV. So the hole adds (-1005.919) − (-876.000) + (-515.487) + 0.550 = -644.856 eV to the level's depth.

A hole in O24's 1s shell, on a 2×2×2 mesh. The settings with the hole are below, and then the last cycles without it and with it.

```
ENCUT = 450
LREAL = Auto
NBANDS = 189
ISMEAR = 0
SIGMA = 0.03
METAGGA = R2SCAN
ICORELEVEL = 2
CLNT = 1
CLN = 1
CLL = 0
CLZ = 1
NELECT = 360.0

       N       E                     dE             d eps       ncg     rms          rms(c)
DAV:   8    -0.876000163702E+03   -0.74282E-04   -0.38338E-04  2848   0.588E-02    0.431E-02
DAV:   9    -0.876000156616E+03    0.70866E-05   -0.20998E-04  2496   0.445E-02
   1 F= -.87600016E+03 E0= -.87600016E+03  d E =-.353349E-12
the core state eigenenergies are
   1-  1s   -515.7574

       N       E                     dE             d eps       ncg     rms          rms(c)
DAV:  15    -0.100584705345E+04    0.19982E-03   -0.14646E-03  3960   0.179E-01    0.609E-02
DAV:  16    -0.100584706227E+04   -0.88223E-05   -0.53382E-04  3208   0.755E-02
   1 F= -.10058471E+04 E0= -.10058471E+04  d E =-.223614E-19
```

VASP's list of core levels for the supercell without the hole has it at -515.7574 eV. So the hole adds (-1005.847) − (-876.000) + (-515.757) + 0.550 = -645.054 eV to the level's depth.

A hole in O33's 1s shell, on a 2×2×2 mesh. The settings with the hole are below, and then the last cycles without it and with it.

```
ENCUT = 450
LREAL = Auto
NBANDS = 189
ISMEAR = 0
SIGMA = 0.03
METAGGA = R2SCAN
ICORELEVEL = 2
CLNT = 1
CLN = 1
CLL = 0
CLZ = 1
NELECT = 360.0

       N       E                     dE             d eps       ncg     rms          rms(c)
DAV:   7    -0.875999945589E+03    0.33493E-05   -0.18659E-03  3720   0.184E-01    0.695E-02
DAV:   8    -0.875999998606E+03   -0.53017E-04   -0.36303E-04  2888   0.597E-02
   1 F= -.87600000E+03 E0= -.87600000E+03  d E =-.164964E-13
the core state eigenenergies are
   1-  1s   -515.7204

       N       E                     dE             d eps       ncg     rms          rms(c)
DAV:  16    -0.100569145622E+04    0.10786E-05   -0.61730E-04  3192   0.822E-02    0.453E-02
DAV:  17    -0.100569142222E+04    0.34000E-04   -0.87986E-05  1840   0.500E-02
   1 F= -.10056914E+04 E0= -.10056914E+04  d E =-.260964E-26
```

VASP's list of core levels for the supercell without the hole has it at -515.7204 eV. So the hole adds (-1005.691) − (-876.000) + (-515.720) + 0.550 = -644.862 eV to the level's depth.

A hole in O34's 1s shell, on a 2×2×2 mesh. The settings with the hole are below, and then the last cycles without it and with it.

```
ENCUT = 450
LREAL = Auto
NBANDS = 189
ISMEAR = 0
SIGMA = 0.03
METAGGA = R2SCAN
ICORELEVEL = 2
CLNT = 1
CLN = 1
CLL = 0
CLZ = 1
NELECT = 360.0

       N       E                     dE             d eps       ncg     rms          rms(c)
DAV:   7    -0.875998243464E+03   -0.12513E-04   -0.16946E-03  3504   0.165E-01    0.704E-02
DAV:   8    -0.875998300461E+03   -0.56997E-04   -0.36449E-04  2824   0.595E-02
   1 F= -.87599830E+03 E0= -.87599830E+03  d E =-.177808E-13
the core state eigenenergies are
   1-  1s   -515.8232

       N       E                     dE             d eps       ncg     rms          rms(c)
DAV:  16    -0.100572439642E+04    0.74938E-04   -0.26542E-04  2424   0.105E-01    0.198E-02
DAV:  17    -0.100572442324E+04   -0.26818E-04   -0.34882E-04  2872   0.502E-02
   1 F= -.10057244E+04 E0= -.10057244E+04  d E =-.182031E-11
```

VASP's list of core levels for the supercell without the hole has it at -515.8232 eV. So the hole adds (-1005.724) − (-875.998) + (-515.823) + 0.550 = -644.999 eV to the level's depth.

A hole in O36's 1s shell, on a 2×2×2 mesh. The settings with the hole are below, and then the last cycles without it and with it.

```
ENCUT = 450
LREAL = Auto
NBANDS = 189
ISMEAR = 0
SIGMA = 0.03
METAGGA = R2SCAN
ICORELEVEL = 2
CLNT = 1
CLN = 1
CLL = 0
CLZ = 1
NELECT = 360.0

       N       E                     dE             d eps       ncg     rms          rms(c)
DAV:   8    -0.875988473472E+03   -0.71201E-04   -0.32210E-04  2784   0.548E-02    0.364E-02
DAV:   9    -0.875988469436E+03    0.40366E-05   -0.17110E-04  2184   0.416E-02
   1 F= -.87598847E+03 E0= -.87598847E+03  d E =-.115222E-13
the core state eigenenergies are
   1-  1s   -516.7512

       N       E                     dE             d eps       ncg     rms          rms(c)
DAV:  15    -0.100496225960E+04    0.11093E-03   -0.86330E-04  3744   0.125E-01    0.516E-02
DAV:  16    -0.100496222184E+04    0.37758E-04   -0.25487E-04  2432   0.534E-02
   1 F= -.10049622E+04 E0= -.10049622E+04  d E =-.285992E-11
```

VASP's list of core levels for the supercell without the hole has it at -516.7512 eV. So the hole adds (-1004.962) − (-875.988) + (-516.751) + 0.550 = -645.175 eV to the level's depth.

A hole in K1's 2p shell, on a 2×2×2 mesh. The settings with the hole are below, and then the last cycles without it and with it.

```
ENCUT = 450
LREAL = Auto
NBANDS = 190
ISMEAR = 0
SIGMA = 0.03
NELECT = 362.0
METAGGA = R2SCAN
ICORELEVEL = 2
CLNT = 2
CLN = 2
CLL = 1
CLZ = 1

       N       E                     dE             d eps       ncg     rms          rms(c)
DAV:   7    -0.878559395351E+03   -0.10209E-03   -0.26168E-03  3202   0.170E-01    0.816E-02
DAV:   8    -0.878559381093E+03    0.14258E-04   -0.44635E-04  3344   0.917E-02
   1 F= -.87855938E+03 E0= -.87855938E+03  d E =-.153597E-18
the core state eigenenergies are
  37-  1s  -3550.6903  2s   -355.2160  2p   -282.1678

       N       E                     dE             d eps       ncg     rms          rms(c)
DAV:  17    -0.101957904213E+04    0.70086E-04   -0.74275E-04  3898   0.917E-02    0.608E-02
DAV:  18    -0.101957900017E+04    0.41959E-04   -0.38267E-04  3216   0.577E-02
   1 F= -.10195790E+04 E0= -.10195790E+04  d E =-.685185E-16
```

VASP's list of core levels for the supercell without the hole has it at -282.1678 eV. So the hole adds (-1019.579) − (-878.559) + (-282.168) + 0.550 = -422.637 eV to the level's depth.

A hole in K4's 2p shell, on a 2×2×2 mesh. The settings with the hole are below, and then the last cycles without it and with it.

```
ENCUT = 450
LREAL = Auto
NBANDS = 190
ISMEAR = 0
SIGMA = 0.03
NELECT = 362.0
METAGGA = R2SCAN
ICORELEVEL = 2
CLNT = 2
CLN = 2
CLL = 1
CLZ = 1

       N       E                     dE             d eps       ncg     rms          rms(c)
DAV:   7    -0.878571410981E+03   -0.50967E-04   -0.17953E-03  3176   0.165E-01    0.559E-02
DAV:   8    -0.878571409048E+03    0.19330E-05   -0.34327E-04  3096   0.716E-02
   1 F= -.87857141E+03 E0= -.87857141E+03  d E =-.147514E-19
the core state eigenenergies are
  37-  1s  -3551.0519  2s   -355.5810  2p   -282.5324

       N       E                     dE             d eps       ncg     rms          rms(c)
DAV:  15    -0.101923143746E+04   -0.19239E-04   -0.11278E-03  3984   0.118E-01    0.620E-02
DAV:  16    -0.101923142004E+04    0.17425E-04   -0.21622E-04  2488   0.479E-02
   1 F= -.10192314E+04 E0= -.10192314E+04  d E =-.126645E-34
```

VASP's list of core levels for the supercell without the hole has it at -282.5324 eV. So the hole adds (-1019.231) − (-878.571) + (-282.532) + 0.550 = -422.642 eV to the level's depth.

A hole in K6's 2p shell, on a 2×2×2 mesh. The settings with the hole are below, and then the last cycles without it and with it.

```
ENCUT = 450
LREAL = Auto
NBANDS = 190
ISMEAR = 0
SIGMA = 0.03
NELECT = 362.0
METAGGA = R2SCAN
ICORELEVEL = 2
CLNT = 2
CLN = 2
CLL = 1
CLZ = 1

       N       E                     dE             d eps       ncg     rms          rms(c)
DAV:   7    -0.878585774325E+03   -0.13524E-04   -0.19377E-03  3304   0.174E-01    0.609E-02
DAV:   8    -0.878585786503E+03   -0.12178E-04   -0.35955E-04  3152   0.740E-02
   1 F= -.87858579E+03 E0= -.87858579E+03  d E =-.386732E-28
the core state eigenenergies are
  37-  1s  -3550.9098  2s   -355.4442  2p   -282.3951

       N       E                     dE             d eps       ncg     rms          rms(c)
DAV:  15    -0.101940759465E+04   -0.44534E-04   -0.60259E-04  3696   0.828E-02    0.547E-02
DAV:  16    -0.101940760214E+04   -0.74936E-05   -0.15741E-04  2262   0.554E-02
   1 F= -.10194076E+04 E0= -.10194076E+04  d E =-.248592E-30
```

VASP's list of core levels for the supercell without the hole has it at -282.3951 eV. So the hole adds (-1019.408) − (-878.586) + (-282.395) + 0.550 = -422.667 eV to the level's depth.

A hole in K7's 2p shell, on a 2×2×2 mesh. The settings with the hole are below, and then the last cycles without it and with it.

```
ENCUT = 450
LREAL = Auto
NBANDS = 190
ISMEAR = 0
SIGMA = 0.03
NELECT = 362.0
METAGGA = R2SCAN
ICORELEVEL = 2
CLNT = 2
CLN = 2
CLL = 1
CLZ = 1

       N       E                     dE             d eps       ncg     rms          rms(c)
DAV:   7    -0.878557648689E+03   -0.11727E-03   -0.24342E-03  3370   0.161E-01    0.787E-02
DAV:   8    -0.878557639097E+03    0.95923E-05   -0.41722E-04  3296   0.868E-02
   1 F= -.87855764E+03 E0= -.87855764E+03  d E =-.263404E-13
the core state eigenenergies are
  37-  1s  -3550.8503  2s   -355.3757  2p   -282.3275

       N       E                     dE             d eps       ncg     rms          rms(c)
DAV:  18    -0.101946278996E+04    0.18873E-03   -0.10780E-03  3162   0.976E-02    0.486E-02
DAV:  19    -0.101946274119E+04    0.48773E-04   -0.14346E-04  2120   0.578E-02
   1 F= -.10194627E+04 E0= -.10194627E+04  d E =-.249551E-37
```

VASP's list of core levels for the supercell without the hole has it at -282.3275 eV. So the hole adds (-1019.463) − (-878.558) + (-282.327) + 0.550 = -422.682 eV to the level's depth.

A hole in Sb7's 3d shell, on a 2×2×2 mesh. The settings with the hole are below, and then the last cycles without it and with it.

```
ENCUT = 450
LREAL = Auto
NBANDS = 194
ISMEAR = 0
SIGMA = 0.03
NELECT = 370.0
METAGGA = R2SCAN
ICORELEVEL = 2
CLNT = 3
CLN = 3
CLL = 2
CLZ = 1

       N       E                     dE             d eps       ncg     rms          rms(c)
DAV:   7    -0.875877193096E+03    0.22592E-04   -0.15110E-03  4304   0.165E-01    0.633E-02
DAV:   8    -0.875877241427E+03   -0.48331E-04   -0.27041E-04  2648   0.653E-02
   1 F= -.87587724E+03 E0= -.87587724E+03  d E =-.219084E-20
the core state eigenenergies are
  45-  1s -30412.8673  2s  -4648.1739  2p  -4178.4944  3s   -917.1754  3p   -762.8639
       3d   -527.4993  4s   -150.3762  4p   -102.6306

       N       E                     dE             d eps       ncg     rms          rms(c)
DAV:  15    -0.115525207617E+04    0.49401E-04   -0.70579E-04  3912   0.149E-01    0.697E-02
DAV:  16    -0.115525205749E+04    0.18677E-04   -0.83337E-05  1872   0.491E-02
   1 F= -.11552521E+04 E0= -.11552521E+04  d E =-.667537E-33
```

VASP's list of core levels for the supercell without the hole has it at -527.4993 eV. So the hole adds (-1155.252) − (-875.877) + (-527.499) + 0.550 = -806.324 eV to the level's depth.

A hole in Sb8's 3d shell, on a 2×2×2 mesh. The settings with the hole are below, and then the last cycles without it and with it.

```
ENCUT = 450
LREAL = Auto
NBANDS = 194
ISMEAR = 0
SIGMA = 0.03
NELECT = 370.0
METAGGA = R2SCAN
ICORELEVEL = 2
CLNT = 3
CLN = 3
CLL = 2
CLZ = 1

       N       E                     dE             d eps       ncg     rms          rms(c)
DAV:   7    -0.875877186296E+03    0.32933E-04   -0.14500E-03  4320   0.163E-01    0.632E-02
DAV:   8    -0.875877238856E+03   -0.52560E-04   -0.26836E-04  2672   0.643E-02
   1 F= -.87587724E+03 E0= -.87587724E+03  d E =-.135988E-24
the core state eigenenergies are
  45-  1s -30412.7260  2s  -4648.0314  2p  -4178.3521  3s   -917.0304  3p   -762.7189
       3d   -527.3545  4s   -150.2263  4p   -102.4800

       N       E                     dE             d eps       ncg     rms          rms(c)
DAV:  15    -0.115536473777E+04    0.50990E-04   -0.26011E-03  4688   0.182E-01    0.848E-02
DAV:  16    -0.115536469225E+04    0.45516E-04   -0.22604E-04  2480   0.874E-02
   1 F= -.11553647E+04 E0= -.11553647E+04  d E =-.685337E-26
```

VASP's list of core levels for the supercell without the hole has it at -527.3545 eV. So the hole adds (-1155.365) − (-875.877) + (-527.355) + 0.550 = -806.292 eV to the level's depth.

A hole in Sb9's 3d shell, on a 2×2×2 mesh. The settings with the hole are below, and then the last cycles without it and with it.

```
ENCUT = 450
LREAL = Auto
NBANDS = 194
ISMEAR = 0
SIGMA = 0.03
NELECT = 370.0
METAGGA = R2SCAN
ICORELEVEL = 2
CLNT = 3
CLN = 3
CLL = 2
CLZ = 1

       N       E                     dE             d eps       ncg     rms          rms(c)
DAV:   7    -0.875879770757E+03    0.16116E-04   -0.13377E-03  4352   0.157E-01    0.646E-02
DAV:   8    -0.875879818570E+03   -0.47813E-04   -0.23669E-04  2448   0.659E-02
   1 F= -.87587982E+03 E0= -.87587982E+03  d E =-.124484E-17
the core state eigenenergies are
  45-  1s -30413.0990  2s  -4648.4021  2p  -4178.7231  3s   -917.3984  3p   -763.0869
       3d   -527.7227  4s   -150.5896  4p   -102.8427

       N       E                     dE             d eps       ncg     rms          rms(c)
DAV:  15    -0.115508035349E+04    0.81817E-04   -0.60814E-05  1752   0.722E-02    0.758E-02
DAV:  16    -0.115508031555E+04    0.37941E-04   -0.57842E-04  3600   0.114E-01
   1 F= -.11550803E+04 E0= -.11550803E+04  d E =-.218482E-21
```

VASP's list of core levels for the supercell without the hole has it at -527.7227 eV. So the hole adds (-1155.080) − (-875.880) + (-527.723) + 0.550 = -806.373 eV to the level's depth.

A hole in Au1's 4f shell, on a 2×2×2 mesh. The settings with the hole are below, and then the last cycles without it and with it.

```
ENCUT = 450
LREAL = Auto
NBANDS = 193
ISMEAR = 0
SIGMA = 0.03
NELECT = 368.0
METAGGA = R2SCAN
ICORELEVEL = 2
CLNT = 4
CLN = 4
CLL = 3
CLZ = 1

       N       E                     dE             d eps       ncg     rms          rms(c)
DAV:   7    -0.875294124392E+03   -0.30879E-03   -0.28431E-03  4136   0.158E-01    0.123E-01
DAV:   8    -0.875294162052E+03   -0.37660E-04   -0.25344E-04  2768   0.708E-02
   1 F= -.87529416E+03 E0= -.87529416E+03  d E =-.154239E-13
the core state eigenenergies are
  57-  1s -80956.3235  2s -14322.3679  2p -12389.1843  3s  -3396.2666  3p  -2833.9686
       3d  -2235.2173  4s   -744.7176  4p   -559.2883  4d   -336.3972  4f    -88.6394

       N       E                     dE             d eps       ncg     rms          rms(c)
DAV:  14    -0.124356520654E+04   -0.84308E-04   -0.33658E-04  2760   0.956E-02    0.326E-01
DAV:  15    -0.124356518413E+04    0.22412E-04   -0.51377E-04  3520   0.106E-01
   1 F= -.12435652E+04 E0= -.12435652E+04  d E =-.103942E-86
```

VASP's list of core levels for the supercell without the hole has it at -88.6394 eV. So the hole adds (-1243.565) − (-875.294) + (-88.639) + 0.550 = -456.360 eV to the level's depth.

A hole in Au2's 4f shell, on a 2×2×2 mesh. The settings with the hole are below, and then the last cycles without it and with it.

```
ENCUT = 450
LREAL = Auto
NBANDS = 193
ISMEAR = 0
SIGMA = 0.03
NELECT = 368.0
METAGGA = R2SCAN
ICORELEVEL = 2
CLNT = 4
CLN = 4
CLL = 3
CLZ = 1

       N       E                     dE             d eps       ncg     rms          rms(c)
DAV:   9    -0.875294408274E+03   -0.47454E-04   -0.78347E-04  3592   0.896E-02    0.396E-02
DAV:  10    -0.875294374524E+03    0.33750E-04   -0.64150E-05  1904   0.536E-02
   1 F= -.87529437E+03 E0= -.87529437E+03  d E =-.819854E-94
the core state eigenenergies are
  57-  1s -80956.5477  2s -14322.5918  2p -12389.4082  3s  -3396.4896  3p  -2834.1917
       3d  -2235.4405  4s   -744.9391  4p   -559.5096  4d   -336.6184  4f    -88.8603

       N       E                     dE             d eps       ncg     rms          rms(c)
DAV:  13    -0.124340770084E+04   -0.46143E-04   -0.67423E-04  4144   0.132E-01    0.172E-01
DAV:  14    -0.124340771807E+04   -0.17232E-04   -0.23173E-04  2600   0.480E-02
   1 F= -.12434077E+04 E0= -.12434077E+04  d E =-.257359E-20
```

VASP's list of core levels for the supercell without the hole has it at -88.8603 eV. So the hole adds (-1243.408) − (-875.294) + (-88.860) + 0.550 = -456.423 eV to the level's depth.

A hole in Tl1's 4f shell, on a 2×2×2 mesh. The settings with the hole are below, and then the last cycles without it and with it.

```
ENCUT = 450
LREAL = Auto
NBANDS = 195
ISMEAR = 0
SIGMA = 0.03
NELECT = 372.0
METAGGA = R2SCAN
ICORELEVEL = 2
CLNT = 5
CLN = 4
CLL = 3
CLZ = 1

       N       E                     dE             d eps       ncg     rms          rms(c)
DAV:   8    -0.875757163223E+03   -0.10293E-03   -0.71222E-04  3712   0.927E-02    0.620E-02
DAV:   9    -0.875757134514E+03    0.28708E-04   -0.27324E-04  2648   0.555E-02
   1 F= -.87575713E+03 E0= -.87575713E+03  d E =-.227148E-80
the core state eigenenergies are
  59-  1s -85806.9127  2s -15315.2291  2p -13179.1505  3s  -3670.2449  3p  -3053.8265
       3d  -2417.3152  4s   -825.4408  4p   -622.3182  4d   -384.0526  4f   -120.2839
       5p    -73.9432

       N       E                     dE             d eps       ncg     rms          rms(c)
DAV:  16    -0.112381749725E+04    0.86941E-04   -0.20641E-03  4000   0.191E-01    0.847E-02
DAV:  17    -0.112381744826E+04    0.48992E-04   -0.34497E-04  3016   0.946E-02
   1 F= -.11238174E+04 E0= -.11238174E+04  d E =-.110566E-40
```

VASP's list of core levels for the supercell without the hole has it at -120.2839 eV. So the hole adds (-1123.817) − (-875.757) + (-120.284) + 0.550 = -367.794 eV to the level's depth.

A hole in Tl2's 4f shell, on a 2×2×2 mesh. The settings with the hole are below, and then the last cycles without it and with it.

```
ENCUT = 450
LREAL = Auto
NBANDS = 195
ISMEAR = 0
SIGMA = 0.03
NELECT = 372.0
METAGGA = R2SCAN
ICORELEVEL = 2
CLNT = 5
CLN = 4
CLL = 3
CLZ = 1

       N       E                     dE             d eps       ncg     rms          rms(c)
DAV:   8    -0.875760919658E+03   -0.78321E-04   -0.64872E-04  3624   0.894E-02    0.597E-02
DAV:   9    -0.875760899880E+03    0.19778E-04   -0.33609E-04  2808   0.588E-02
   1 F= -.87576090E+03 E0= -.87576090E+03  d E =-.258521-109
the core state eigenenergies are
  59-  1s -85806.7742  2s -15315.0897  2p -13179.0112  3s  -3670.1054  3p  -3053.6869
       3d  -2417.1756  4s   -825.3012  4p   -622.1785  4d   -383.9129  4f   -120.1442
       5p    -73.8047

       N       E                     dE             d eps       ncg     rms          rms(c)
DAV:  17    -0.112391914344E+04    0.12333E-03   -0.16539E-03  4488   0.195E-01    0.580E-02
DAV:  18    -0.112391919385E+04   -0.50408E-04   -0.12376E-04  2109   0.509E-02
   1 F= -.11239192E+04 E0= -.11239192E+04  d E =-.114951E-93
```

VASP's list of core levels for the supercell without the hole has it at -120.1442 eV. So the hole adds (-1123.919) − (-875.761) + (-120.144) + 0.550 = -367.752 eV to the level's depth.

| Site | Depth (eV) | Hole taken from | What it adds (eV) | Sum (eV) |
| --- | --- | --- | --- | --- |
| O1 | 518.712 | O36 | -645.175 | -126.462 |
| O2 | 517.766 | O10 | -644.935 | -127.170 |
| O3 | 518.020 | O3 | -645.003 | -126.983 |
| O4 | 517.806 | O33 | -644.862 | -127.055 |
| O5 | 517.683 | O21 | -644.856 | -127.174 |
| O6 | 517.715 | O33 | -644.862 | -127.147 |
| O7 | 517.777 | O33 | -644.862 | -127.084 |
| O8 | 517.906 | O33 | -644.862 | -126.956 |
| O9 | 517.811 | O33 | -644.862 | -127.051 |
| O10 | 517.701 | O10 | -644.935 | -127.234 |
| O11 | 517.950 | O24 | -645.054 | -127.104 |
| O12 | 517.710 | O33 | -644.862 | -127.152 |
| O13 | 517.749 | O10 | -644.935 | -127.186 |
| O14 | 517.851 | O15 | -644.999 | -127.148 |
| O15 | 517.624 | O15 | -644.999 | -127.375 |
| O16 | 517.767 | O33 | -644.862 | -127.095 |
| O17 | 517.994 | O33 | -644.862 | -126.868 |
| O18 | 517.729 | O33 | -644.862 | -127.133 |
| O19 | 517.713 | O33 | -644.862 | -127.149 |
| O20 | 517.757 | O33 | -644.862 | -127.104 |
| O21 | 517.586 | O21 | -644.856 | -127.271 |
| O22 | 518.792 | O36 | -645.175 | -126.383 |
| O23 | 517.708 | O10 | -644.935 | -127.228 |
| O24 | 517.842 | O24 | -645.054 | -127.212 |
| O25 | 517.922 | O3 | -645.003 | -127.081 |
| O26 | 518.726 | O36 | -645.175 | -126.449 |
| O27 | 517.769 | O10 | -644.935 | -127.167 |
| O28 | 517.815 | O33 | -644.862 | -127.046 |
| O29 | 517.798 | O33 | -644.862 | -127.064 |
| O30 | 518.005 | O33 | -644.862 | -126.856 |
| O31 | 517.990 | O33 | -644.862 | -126.872 |
| O32 | 517.727 | O33 | -644.862 | -127.134 |
| O33 | 517.802 | O33 | -644.862 | -127.060 |
| O34 | 517.916 | O34 | -644.999 | -127.084 |
| O35 | 517.793 | O10 | -644.935 | -127.142 |
| O36 | 518.803 | O36 | -645.175 | -126.372 |
| K1 | 284.552 | K1 | -422.637 | -138.085 |
| K2 | 284.793 | K6 | -422.667 | -137.874 |
| K3 | 284.705 | K6 | -422.667 | -137.962 |
| K4 | 284.918 | K4 | -422.642 | -137.725 |
| K5 | 284.853 | K4 | -422.642 | -137.789 |
| K6 | 284.781 | K6 | -422.667 | -137.886 |
| K7 | 284.706 | K7 | -422.682 | -137.976 |
| K8 | 284.778 | K6 | -422.667 | -137.888 |
| Sb1 | 529.560 | Sb7 | -806.324 | -276.764 |
| Sb2 | 529.700 | Sb7 | -806.324 | -276.624 |
| Sb3 | 529.505 | Sb8 | -806.292 | -276.787 |
| Sb4 | 529.656 | Sb7 | -806.324 | -276.668 |
| Sb5 | 529.521 | Sb8 | -806.292 | -276.770 |
| Sb6 | 529.483 | Sb8 | -806.292 | -276.809 |
| Sb7 | 529.619 | Sb7 | -806.324 | -276.705 |
| Sb8 | 529.479 | Sb8 | -806.292 | -276.812 |
| Sb9 | 529.840 | Sb9 | -806.373 | -276.534 |
| Sb10 | 529.677 | Sb7 | -806.324 | -276.647 |
| Sb11 | 529.668 | Sb7 | -806.324 | -276.656 |
| Sb12 | 529.606 | Sb7 | -806.324 | -276.718 |
| Au1 | 90.797 | Au1 | -456.360 | -365.564 |
| Au2 | 91.003 | Au2 | -456.423 | -365.421 |
| Tl1 | 122.436 | Tl1 | -367.794 | -245.358 |
| Tl2 | 122.299 | Tl2 | -367.752 | -245.453 |

### KSbO3, a competing phase

Within 0.02 Å its space group is Pn-3, and its cell of 60 atoms has these vectors in Å, which fix x, y and z: a₁ = (9.5922, 0.0000, 0.0000); a₂ = (0.0000, 9.5922, 0.0000); a₃ = (0.0000, 0.0000, 9.5922). Each atom's number in VASP's tables for this cell (a supercell has its own), its site and its fractional coordinates are:

(This output is printed above, under “NMR shieldings of K4TlSb6AuO18, polymorph F1”.)

(This table is printed above, under “NMR shieldings of K4TlSb6AuO18, polymorph F1”.)

The ground state in r²SCAN, on a 3×3×3 mesh, where the highest filled level is at 2.9767 and the lowest empty one at 5.8214 eV. Its core levels, by atom, are:

```
       N       E                     dE             d eps       ncg     rms          rms(c)
DAV:   8    -0.733831631847E+03   -0.80992E-05   -0.94312E-05  2752   0.159E-01
   1 F= -.73383163E+03 E0= -.73383163E+03  d E =-.593772E-19

the core state eigenenergies are
   1-  1s   -513.7728
   2-  1s   -513.7728
   3-  1s   -513.7728
   4-  1s   -513.7728
   5-  1s   -513.7728
   6-  1s   -513.7728
   7-  1s   -513.7728
   8-  1s   -513.7728
   9-  1s   -513.7728
  10-  1s   -513.7728
  11-  1s   -513.7728
  12-  1s   -513.7728
  13-  1s   -513.7728
  14-  1s   -513.7728
  15-  1s   -513.6876
  16-  1s   -513.7728
  17-  1s   -513.7728
  18-  1s   -513.7728
  19-  1s   -513.7728
  20-  1s   -513.7728
  21-  1s   -513.7728
  22-  1s   -513.7728
  23-  1s   -513.7728
  24-  1s   -513.7728
  25-  1s   -513.6876
  26-  1s   -513.6876
  27-  1s   -513.6876
  28-  1s   -513.6876
  29-  1s   -513.6876
  30-  1s   -513.6876
  31-  1s   -513.6876
  32-  1s   -513.6876
  33-  1s   -513.6876
  34-  1s   -513.6876
  35-  1s   -513.6876
  36-  1s   -513.7728
  37-  1s  -3548.8693  2s   -353.4180  2p   -280.3674
  38-  1s  -3548.8693  2s   -353.4180  2p   -280.3674
  39-  1s  -3548.8693  2s   -353.4180  2p   -280.3674
  40-  1s  -3548.8693  2s   -353.4180  2p   -280.3674
  41-  1s  -3549.8423  2s   -354.3541  2p   -281.3073
  42-  1s  -3549.8423  2s   -354.3541  2p   -281.3073
  43-  1s  -3549.8423  2s   -354.3541  2p   -281.3073
  44-  1s  -3549.8423  2s   -354.3541  2p   -281.3073
  45-  1s  -3549.8423  2s   -354.3541  2p   -281.3073
  46-  1s  -3549.8423  2s   -354.3541  2p   -281.3073
  47-  1s  -3549.8423  2s   -354.3541  2p   -281.3073
  48-  1s  -3549.8423  2s   -354.3541  2p   -281.3073
  49-  1s -30411.0075  2s  -4646.3013  2p  -4176.6227  3s   -915.2974  3p   -760.9859
       3d   -525.6214  4s   -148.4891  4p   -100.7417
  50-  1s -30411.0075  2s  -4646.3013  2p  -4176.6227  3s   -915.2974  3p   -760.9859
       3d   -525.6214  4s   -148.4891  4p   -100.7417
  51-  1s -30411.0075  2s  -4646.3013  2p  -4176.6227  3s   -915.2974  3p   -760.9859
       3d   -525.6214  4s   -148.4891  4p   -100.7417
  52-  1s -30411.0075  2s  -4646.3013  2p  -4176.6227  3s   -915.2974  3p   -760.9859
       3d   -525.6214  4s   -148.4891  4p   -100.7417
  53-  1s -30411.0075  2s  -4646.3013  2p  -4176.6227  3s   -915.2974  3p   -760.9859
       3d   -525.6214  4s   -148.4891  4p   -100.7417
  54-  1s -30411.0075  2s  -4646.3013  2p  -4176.6227  3s   -915.2974  3p   -760.9859
       3d   -525.6214  4s   -148.4891  4p   -100.7417
  55-  1s -30411.0075  2s  -4646.3013  2p  -4176.6227  3s   -915.2974  3p   -760.9859
       3d   -525.6214  4s   -148.4891  4p   -100.7417
  56-  1s -30411.0075  2s  -4646.3013  2p  -4176.6227  3s   -915.2974  3p   -760.9859
       3d   -525.6214  4s   -148.4891  4p   -100.7417
  57-  1s -30411.0075  2s  -4646.3013  2p  -4176.6227  3s   -915.2974  3p   -760.9859
       3d   -525.6214  4s   -148.4891  4p   -100.7417
  58-  1s -30411.0075  2s  -4646.3013  2p  -4176.6227  3s   -915.2974  3p   -760.9859
       3d   -525.6214  4s   -148.4891  4p   -100.7417
  59-  1s -30411.0075  2s  -4646.3013  2p  -4176.6227  3s   -915.2974  3p   -760.9859
       3d   -525.6214  4s   -148.4891  4p   -100.7417
  60-  1s -30411.0075  2s  -4646.3013  2p  -4176.6227  3s   -915.2974  3p   -760.9859
       3d   -525.6214  4s   -148.4891  4p   -100.7417
```

The ground state in LAK, on a 3×3×3 mesh, where the highest filled level is at 3.0879 and the lowest empty one at 6.0890 eV. Its core levels, by atom, are:

```
       N       E                     dE             d eps       ncg     rms          rms(c)
DAV:  17     0.630976520922E+02   -0.68756E-05   -0.45801E-06  1856   0.346E-02
   1 F= 0.63097652E+02 E0= 0.63097652E+02  d E =-.171320E-29

the core state eigenenergies are
   1-  1s   -514.2933
   2-  1s   -514.2933
   3-  1s   -514.2933
   4-  1s   -514.2933
   5-  1s   -514.2933
   6-  1s   -514.2933
   7-  1s   -514.2933
   8-  1s   -514.2933
   9-  1s   -514.2933
  10-  1s   -514.2933
  11-  1s   -514.2933
  12-  1s   -514.2933
  13-  1s   -514.2933
  14-  1s   -514.2933
  15-  1s   -514.2434
  16-  1s   -514.2933
  17-  1s   -514.2933
  18-  1s   -514.2933
  19-  1s   -514.2933
  20-  1s   -514.2933
  21-  1s   -514.2933
  22-  1s   -514.2933
  23-  1s   -514.2933
  24-  1s   -514.2933
  25-  1s   -514.2434
  26-  1s   -514.2434
  27-  1s   -514.2434
  28-  1s   -514.2434
  29-  1s   -514.2434
  30-  1s   -514.2434
  31-  1s   -514.2434
  32-  1s   -514.2434
  33-  1s   -514.2434
  34-  1s   -514.2434
  35-  1s   -514.2434
  36-  1s   -514.2933
  37-  1s  -3554.8589  2s   -356.3638  2p   -283.3558
  38-  1s  -3554.8589  2s   -356.3638  2p   -283.3558
  39-  1s  -3554.8589  2s   -356.3638  2p   -283.3558
  40-  1s  -3554.8589  2s   -356.3638  2p   -283.3558
  41-  1s  -3555.8072  2s   -357.2740  2p   -284.2696
  42-  1s  -3555.8072  2s   -357.2740  2p   -284.2696
  43-  1s  -3555.8072  2s   -357.2740  2p   -284.2696
  44-  1s  -3555.8072  2s   -357.2740  2p   -284.2696
  45-  1s  -3555.8072  2s   -357.2740  2p   -284.2696
  46-  1s  -3555.8072  2s   -357.2740  2p   -284.2696
  47-  1s  -3555.8072  2s   -357.2740  2p   -284.2696
  48-  1s  -3555.8072  2s   -357.2740  2p   -284.2696
  49-  1s -30433.7697  2s  -4658.8440  2p  -4190.2931  3s   -920.1360  3p   -765.9470
       3d   -531.1255  4s   -150.7044  4p   -102.8381
  50-  1s -30433.7698  2s  -4658.8440  2p  -4190.2931  3s   -920.1360  3p   -765.9470
       3d   -531.1255  4s   -150.7044  4p   -102.8381
  51-  1s -30433.7697  2s  -4658.8440  2p  -4190.2931  3s   -920.1360  3p   -765.9470
       3d   -531.1255  4s   -150.7044  4p   -102.8381
  52-  1s -30433.7698  2s  -4658.8440  2p  -4190.2931  3s   -920.1360  3p   -765.9470
       3d   -531.1255  4s   -150.7044  4p   -102.8381
  53-  1s -30433.7697  2s  -4658.8440  2p  -4190.2931  3s   -920.1360  3p   -765.9470
       3d   -531.1255  4s   -150.7044  4p   -102.8381
  54-  1s -30433.7697  2s  -4658.8440  2p  -4190.2931  3s   -920.1360  3p   -765.9470
       3d   -531.1255  4s   -150.7044  4p   -102.8381
  55-  1s -30433.7697  2s  -4658.8440  2p  -4190.2931  3s   -920.1360  3p   -765.9470
       3d   -531.1255  4s   -150.7044  4p   -102.8381
  56-  1s -30433.7698  2s  -4658.8440  2p  -4190.2931  3s   -920.1360  3p   -765.9470
       3d   -531.1255  4s   -150.7044  4p   -102.8381
  57-  1s -30433.7697  2s  -4658.8440  2p  -4190.2931  3s   -920.1360  3p   -765.9470
       3d   -531.1255  4s   -150.7044  4p   -102.8381
  58-  1s -30433.7698  2s  -4658.8440  2p  -4190.2931  3s   -920.1360  3p   -765.9470
       3d   -531.1255  4s   -150.7044  4p   -102.8381
  59-  1s -30433.7697  2s  -4658.8440  2p  -4190.2931  3s   -920.1360  3p   -765.9470
       3d   -531.1255  4s   -150.7044  4p   -102.8381
  60-  1s -30433.7697  2s  -4658.8440  2p  -4190.2931  3s   -920.1360  3p   -765.9470
       3d   -531.1255  4s   -150.7044  4p   -102.8381
```

A level's depth is the highest filled level less its own energy:

| Site | Shell | Depth in r²SCAN (eV) | Depth in LAK (eV) |
| --- | --- | --- | --- |
| O1 | 1s | 516.750 | 517.381 |
| O2 | 1s | 516.664 | 517.331 |
| K1 | 2p | 283.344 | 286.444 |
| K2 | 2p | 284.284 | 287.358 |
| Sb1 | 3d | 528.598 | 534.213 |

Its holes are made in a supercell of 60 atoms, in which a hole's images lie at least 9.6 Å away. The electron leaves the cell, whose charge a uniform background cancels.

The charge's images are screened by the electrons' permittivity, which r²SCAN gives, for independent particles and at zero frequency, as:

```
  frequency dependent      REAL DIELECTRIC FUNCTION (independent particle, no local field effects) density-density
     E(ev)        X           Y           Z          XY          YZ          ZX
  --------------------------------------------------------------------------------------------------------------
    0.000000    3.302124    3.302124    3.302124   -0.000000    0.000000   -0.000000
```

With it, Ewald's sum for a point charge in this supercell gives 0.645 eV, which the images have taken off the hole's energy and is added back.

A hole in O1's 1s shell, on a 2×2×2 mesh. The settings with the hole are below, and then the last cycles without it and with it.

```
ENCUT = 450
LREAL = Auto
NBANDS = 189
ISMEAR = 0
SIGMA = 0.03
METAGGA = R2SCAN
ICORELEVEL = 2
CLNT = 1
CLN = 1
CLL = 0
CLZ = 1
NELECT = 360.0

       N       E                     dE             d eps       ncg     rms          rms(c)
DAV:   9    -0.703766077829E+03   -0.80667E-04   -0.20997E-04  2536   0.349E-02    0.218E-02
DAV:  10    -0.703766094595E+03   -0.16766E-04   -0.17160E-05  1744   0.209E-02
   1 F= -.70376609E+03 E0= -.70376609E+03  d E =-.676110E-21
the core state eigenenergies are
   1-  1s   -515.7198

       N       E                     dE             d eps       ncg     rms          rms(c)
DAV:  15    -0.833449172667E+03    0.17007E-03   -0.18283E-04  2384   0.414E-02    0.203E-02
DAV:  16    -0.833449141440E+03    0.31227E-04   -0.80086E-05  1984   0.460E-02
   1 F= -.83344914E+03 E0= -.83344914E+03  d E =-.958567E-16
```

VASP's list of core levels for the supercell without the hole has it at -515.7198 eV. So the hole adds (-833.449) − (-703.766) + (-515.720) + 0.645 = -644.758 eV to the level's depth.

A hole in K1's 2p shell, on a 2×2×2 mesh. The settings with the hole are below, and then the last cycles without it and with it.

```
ENCUT = 450
LREAL = Auto
NBANDS = 190
ISMEAR = 0
SIGMA = 0.03
NELECT = 362.0
METAGGA = R2SCAN
ICORELEVEL = 2
CLNT = 2
CLN = 2
CLL = 1
CLZ = 1

       N       E                     dE             d eps       ncg     rms          rms(c)
DAV:   7    -0.706410642290E+03   -0.10226E-03   -0.50321E-04  1384   0.684E-02    0.238E-02
DAV:   8    -0.706410663372E+03   -0.21082E-04   -0.50369E-05   960   0.365E-02
   1 F= -.70641066E+03 E0= -.70641066E+03  d E =-.716529E-23
the core state eigenenergies are
  37-  1s  -3550.5241  2s   -355.0793  2p   -282.0280

       N       E                     dE             d eps       ncg     rms          rms(c)
DAV:  19    -0.847666119097E+03    0.24391E-03   -0.46260E-04  1640   0.648E-02    0.237E-01
DAV:  20    -0.847666067229E+03    0.51868E-04   -0.59874E-05   944   0.271E-02
   1 F= -.84766607E+03 E0= -.84766607E+03  d E =-.208673E-28
```

VASP's list of core levels for the supercell without the hole has it at -282.0280 eV. So the hole adds (-847.666) − (-706.411) + (-282.028) + 0.645 = -422.638 eV to the level's depth.

A hole in K2's 2p shell, on a 2×2×2 mesh. The settings with the hole are below, and then the last cycles without it and with it.

```
ENCUT = 450
LREAL = Auto
NBANDS = 190
ISMEAR = 0
SIGMA = 0.03
NELECT = 362.0
METAGGA = R2SCAN
ICORELEVEL = 2
CLNT = 2
CLN = 2
CLL = 1
CLZ = 1

       N       E                     dE             d eps       ncg     rms          rms(c)
DAV:   7    -0.706337552300E+03   -0.76927E-04   -0.35586E-04  1360   0.699E-02    0.177E-02
DAV:   8    -0.706337592750E+03   -0.40450E-04   -0.86634E-05   960   0.437E-02
   1 F= -.70633759E+03 E0= -.70633759E+03  d E =-.440319E-20
the core state eigenenergies are
  37-  1s  -3551.4964  2s   -356.0159  2p   -282.9682

       N       E                     dE             d eps       ncg     rms          rms(c)
DAV:  15    -0.846531672161E+03   -0.70276E-04   -0.27484E-04  1448   0.643E-02    0.379E-02
DAV:  16    -0.846531694024E+03   -0.21863E-04   -0.18066E-04  1264   0.427E-02
   1 F= -.84653169E+03 E0= -.84653169E+03  d E =-.183323E-16
```

VASP's list of core levels for the supercell without the hole has it at -282.9682 eV. So the hole adds (-846.532) − (-706.338) + (-282.968) + 0.645 = -422.517 eV to the level's depth.

A hole in Sb1's 3d shell, on a 2×2×2 mesh. The settings with the hole are below, and then the last cycles without it and with it.

```
ENCUT = 450
LREAL = Auto
NBANDS = 194
ISMEAR = 0
SIGMA = 0.03
NELECT = 370.0
METAGGA = R2SCAN
ICORELEVEL = 2
CLNT = 3
CLN = 3
CLL = 2
CLZ = 1

       N       E                     dE             d eps       ncg     rms          rms(c)
DAV:   7    -0.703666042635E+03   -0.80584E-04   -0.21341E-04  2440   0.478E-02    0.311E-02
DAV:   8    -0.703666026939E+03    0.15696E-04   -0.37171E-05  1776   0.670E-02
   1 F= -.70366603E+03 E0= -.70366603E+03  d E =-.563963E-11
the core state eigenenergies are
  49-  1s -30412.9367  2s  -4648.2318  2p  -4178.5530  3s   -917.2303  3p   -762.9188
       3d   -527.5540  4s   -150.4259  4p   -102.6789

       N       E                     dE             d eps       ncg     rms          rms(c)
DAV:  13    -0.983022131403E+03    0.42978E-04   -0.60863E-04  4216   0.812E-02    0.799E-02
DAV:  14    -0.983022134283E+03   -0.28799E-05   -0.74453E-05  2016   0.326E-02
   1 F= -.98302213E+03 E0= -.98302213E+03  d E =-.744515E-40
```

VASP's list of core levels for the supercell without the hole has it at -527.5540 eV. So the hole adds (-983.022) − (-703.666) + (-527.554) + 0.645 = -806.265 eV to the level's depth.

| Site | Depth (eV) | Hole taken from | What it adds (eV) | Sum (eV) |
| --- | --- | --- | --- | --- |
| O1 | 516.750 | O1 | -644.758 | -128.008 |
| O2 | 516.664 | O1 | -644.758 | -128.094 |
| K1 | 283.344 | K1 | -422.638 | -139.294 |
| K2 | 284.284 | K2 | -422.517 | -138.233 |
| Sb1 | 528.598 | Sb1 | -806.265 | -277.667 |

### KSb5O13, a competing phase

Within 0.02 Å its space group is Cmcm, and its cell of 38 atoms has these vectors in Å, which fix x, y and z: a₁ = (3.2972, -4.4736, 0.0000); a₂ = (3.2972, 4.4736, 0.0000); a₃ = (0.0000, 0.0000, 16.8155). Each atom's number in VASP's tables for this cell (a supercell has its own), its site and its fractional coordinates are:

(This output is printed above, under “NMR shieldings of K4TlSb6AuO18, polymorph F1”.)

(This table is printed above, under “NMR shieldings of K4TlSb6AuO18, polymorph F1”.)

The ground state in r²SCAN, on a 5×5×2 mesh, where the highest filled level is at 3.4382 and the lowest empty one at 5.1908 eV. Its core levels, by atom, are:

```
       N       E                     dE             d eps       ncg     rms          rms(c)
DAV:  12    -0.490089647205E+03   -0.17926E-05   -0.60124E-06  5400   0.590E-02
   1 F= -.49008965E+03 E0= -.49008965E+03  d E =-.951457E-13

the core state eigenenergies are
   1-  1s   -513.4655
   2-  1s   -513.4655
   3-  1s   -513.7535
   4-  1s   -513.7535
   5-  1s   -513.7535
   6-  1s   -513.7535
   7-  1s   -513.7430
   8-  1s   -513.7430
   9-  1s   -513.7430
  10-  1s   -513.7430
  11-  1s   -514.7144
  12-  1s   -514.7144
  13-  1s   -514.7144
  14-  1s   -514.7144
  15-  1s   -513.5449
  16-  1s   -513.5449
  17-  1s   -513.5449
  18-  1s   -513.5449
  19-  1s   -513.5449
  20-  1s   -513.5449
  21-  1s   -513.5449
  22-  1s   -513.5449
  23-  1s   -514.4750
  24-  1s   -514.4750
  25-  1s   -514.4750
  26-  1s   -514.4750
  27-  1s  -3547.9889  2s   -352.5174  2p   -279.4689
  28-  1s  -3547.9889  2s   -352.5174  2p   -279.4689
  29-  1s -30411.3519  2s  -4646.6380  2p  -4176.9601  3s   -915.6258  3p   -761.3143
       3d   -525.9504  4s   -148.8029  4p   -101.0534
  30-  1s -30411.3519  2s  -4646.6380  2p  -4176.9601  3s   -915.6258  3p   -761.3143
       3d   -525.9504  4s   -148.8029  4p   -101.0534
  31-  1s -30411.3519  2s  -4646.6380  2p  -4176.9601  3s   -915.6258  3p   -761.3143
       3d   -525.9504  4s   -148.8029  4p   -101.0534
  32-  1s -30411.3519  2s  -4646.6380  2p  -4176.9601  3s   -915.6258  3p   -761.3143
       3d   -525.9504  4s   -148.8029  4p   -101.0534
  33-  1s -30411.4402  2s  -4646.7400  2p  -4177.0609  3s   -915.7395  3p   -761.4280
       3d   -526.0633  4s   -148.9381  4p   -101.1920
  34-  1s -30411.4402  2s  -4646.7400  2p  -4177.0609  3s   -915.7395  3p   -761.4280
       3d   -526.0633  4s   -148.9381  4p   -101.1920
  35-  1s -30411.0015  2s  -4646.2877  2p  -4176.6094  3s   -915.2835  3p   -760.9720
       3d   -525.6072  4s   -148.4754  4p   -100.7276
  36-  1s -30411.0015  2s  -4646.2877  2p  -4176.6094  3s   -915.2835  3p   -760.9720
       3d   -525.6072  4s   -148.4754  4p   -100.7276
  37-  1s -30411.0015  2s  -4646.2877  2p  -4176.6094  3s   -915.2835  3p   -760.9720
       3d   -525.6072  4s   -148.4754  4p   -100.7276
  38-  1s -30411.0015  2s  -4646.2877  2p  -4176.6094  3s   -915.2835  3p   -760.9720
       3d   -525.6072  4s   -148.4754  4p   -100.7276
```

The ground state in LAK, on a 5×5×2 mesh, where the highest filled level is at 3.5873 and the lowest empty one at 5.6050 eV. Its core levels, by atom, are:

```
       N       E                     dE             d eps       ncg     rms          rms(c)
DAV:  13     0.102647140737E+03    0.71988E-06   -0.37791E-06  5544   0.382E-02
   1 F= 0.10264714E+03 E0= 0.10264714E+03  d E =-.178373E-12

the core state eigenenergies are
   1-  1s   -513.9392
   2-  1s   -513.9392
   3-  1s   -514.2403
   4-  1s   -514.2403
   5-  1s   -514.2403
   6-  1s   -514.2403
   7-  1s   -514.2195
   8-  1s   -514.2195
   9-  1s   -514.2195
  10-  1s   -514.2195
  11-  1s   -515.2295
  12-  1s   -515.2295
  13-  1s   -515.2295
  14-  1s   -515.2295
  15-  1s   -514.0263
  16-  1s   -514.0263
  17-  1s   -514.0263
  18-  1s   -514.0263
  19-  1s   -514.0263
  20-  1s   -514.0263
  21-  1s   -514.0263
  22-  1s   -514.0263
  23-  1s   -514.9804
  24-  1s   -514.9804
  25-  1s   -514.9804
  26-  1s   -514.9804
  27-  1s  -3553.8926  2s   -355.3735  2p   -282.3678
  28-  1s  -3553.8926  2s   -355.3735  2p   -282.3678
  29-  1s -30434.0945  2s  -4659.1600  2p  -4190.6101  3s   -920.4420  3p   -766.2530
       3d   -531.4324  4s   -150.9921  4p   -103.1231
  30-  1s -30434.0945  2s  -4659.1600  2p  -4190.6101  3s   -920.4420  3p   -766.2530
       3d   -531.4324  4s   -150.9921  4p   -103.1231
  31-  1s -30434.0945  2s  -4659.1600  2p  -4190.6101  3s   -920.4420  3p   -766.2530
       3d   -531.4324  4s   -150.9921  4p   -103.1231
  32-  1s -30434.0945  2s  -4659.1600  2p  -4190.6101  3s   -920.4420  3p   -766.2530
       3d   -531.4324  4s   -150.9921  4p   -103.1231
  33-  1s -30434.1869  2s  -4659.2665  2p  -4190.7153  3s   -920.5618  3p   -766.3727
       3d   -531.5510  4s   -151.1362  4p   -103.2713
  34-  1s -30434.1869  2s  -4659.2665  2p  -4190.7153  3s   -920.5618  3p   -766.3727
       3d   -531.5510  4s   -151.1362  4p   -103.2713
  35-  1s -30433.7181  2s  -4658.7832  2p  -4190.2328  3s   -920.0719  3p   -765.8829
       3d   -531.0616  4s   -150.6355  4p   -102.7678
  36-  1s -30433.7181  2s  -4658.7832  2p  -4190.2328  3s   -920.0719  3p   -765.8829
       3d   -531.0616  4s   -150.6355  4p   -102.7678
  37-  1s -30433.7181  2s  -4658.7832  2p  -4190.2328  3s   -920.0719  3p   -765.8829
       3d   -531.0616  4s   -150.6355  4p   -102.7678
  38-  1s -30433.7181  2s  -4658.7832  2p  -4190.2328  3s   -920.0719  3p   -765.8829
       3d   -531.0616  4s   -150.6355  4p   -102.7678
```

A level's depth is the highest filled level less its own energy:

| Site | Shell | Depth in r²SCAN (eV) | Depth in LAK (eV) |
| --- | --- | --- | --- |
| O1 | 1s | 516.904 | 517.527 |
| O2 | 1s | 517.192 | 517.828 |
| O3 | 1s | 517.181 | 517.807 |
| O4 | 1s | 518.153 | 518.817 |
| O5 | 1s | 516.983 | 517.614 |
| O6 | 1s | 517.913 | 518.568 |
| K1 | 2p | 282.907 | 285.955 |
| Sb1 | 3d | 529.389 | 535.020 |
| Sb2 | 3d | 529.502 | 535.138 |
| Sb3 | 3d | 529.045 | 534.649 |

Its holes are made in a supercell of 114 atoms, in which a hole's images lie at least 8.9 Å away. The electron leaves the cell, whose charge a uniform background cancels.

The charge's images are screened by the electrons' permittivity, which r²SCAN gives, for independent particles and at zero frequency, as:

```
  frequency dependent      REAL DIELECTRIC FUNCTION (independent particle, no local field effects) density-density
     E(ev)        X           Y           Z          XY          YZ          ZX
  --------------------------------------------------------------------------------------------------------------
    0.000000    3.706166    3.897043    3.845494    0.000000    0.000000    0.000000
```

With it, Ewald's sum for a point charge in this supercell gives 0.408 eV, which the images have taken off the hole's energy and is added back.

A hole in O1's 1s shell, on a 3×2×2 mesh. The settings with the hole are below, and then the last cycles without it and with it.

```
ENCUT = 450
LREAL = Auto
NBANDS = 348
ISMEAR = 0
SIGMA = 0.03
METAGGA = R2SCAN
ICORELEVEL = 2
CLNT = 1
CLN = 1
CLL = 0
CLZ = 1
NELECT = 660.0

       N       E                     dE             d eps       ncg     rms          rms(c)
DAV:   8    -0.145680295740E+04   -0.21388E-03   -0.32671E-03  6010   0.121E-01    0.646E-02
DAV:   9    -0.145680305236E+04   -0.94961E-04   -0.61679E-04  5300   0.508E-02
   1 F= -.14568031E+04 E0= -.14568031E+04  d E =-.133237E-16
the core state eigenenergies are
   1-  1s   -513.6348

       N       E                     dE             d eps       ncg     rms          rms(c)
DAV:  15    -0.158829337509E+04    0.20122E-03   -0.22885E-03  6660   0.101E-01    0.823E-02
DAV:  16    -0.158829335529E+04    0.19799E-04   -0.19830E-04  3690   0.514E-02
   1 F= -.15882934E+04 E0= -.15882934E+04  d E =-.141160E-24
```

VASP's list of core levels for the supercell without the hole has it at -513.6348 eV. So the hole adds (-1588.293) − (-1456.803) + (-513.635) + 0.408 = -644.718 eV to the level's depth.

A hole in O2's 1s shell, on a 3×2×2 mesh. The settings with the hole are below, and then the last cycles without it and with it.

```
ENCUT = 450
LREAL = Auto
NBANDS = 348
ISMEAR = 0
SIGMA = 0.03
METAGGA = R2SCAN
ICORELEVEL = 2
CLNT = 1
CLN = 1
CLL = 0
CLZ = 1
NELECT = 660.0

       N       E                     dE             d eps       ncg     rms          rms(c)
DAV:   8    -0.145681015304E+04   -0.24859E-03   -0.29644E-03  5990   0.115E-01    0.595E-02
DAV:   9    -0.145681023266E+04   -0.79626E-04   -0.57657E-04  5070   0.502E-02
   1 F= -.14568102E+04 E0= -.14568102E+04  d E =-.297260E-17
the core state eigenenergies are
   1-  1s   -513.9428

       N       E                     dE             d eps       ncg     rms          rms(c)
DAV:  16    -0.158814460147E+04   -0.49615E-05   -0.12958E-03  5710   0.865E-02    0.768E-02
DAV:  17    -0.158814450340E+04    0.98076E-04   -0.23531E-04  3390   0.804E-02
   1 F= -.15881445E+04 E0= -.15881445E+04  d E =-.799238E-19
```

VASP's list of core levels for the supercell without the hole has it at -513.9428 eV. So the hole adds (-1588.145) − (-1456.810) + (-513.943) + 0.408 = -644.870 eV to the level's depth.

A hole in O3's 1s shell, on a 3×2×2 mesh. The settings with the hole are below, and then the last cycles without it and with it.

```
ENCUT = 450
LREAL = Auto
NBANDS = 348
ISMEAR = 0
SIGMA = 0.03
METAGGA = R2SCAN
ICORELEVEL = 2
CLNT = 1
CLN = 1
CLL = 0
CLZ = 1
NELECT = 660.0

       N       E                     dE             d eps       ncg     rms          rms(c)
DAV:   8    -0.145681912796E+04   -0.29924E-03   -0.30549E-03  5990   0.115E-01    0.628E-02
DAV:   9    -0.145681919631E+04   -0.68348E-04   -0.52197E-04  4790   0.506E-02
   1 F= -.14568192E+04 E0= -.14568192E+04  d E =-.160292E-16
the core state eigenenergies are
   1-  1s   -513.9412

       N       E                     dE             d eps       ncg     rms          rms(c)
DAV:  19    -0.158816031501E+04    0.13982E-03   -0.43787E-04  4310   0.903E-02    0.374E-02
DAV:  20    -0.158816030309E+04    0.11920E-04   -0.32933E-04  4140   0.440E-02
   1 F= -.15881603E+04 E0= -.15881603E+04  d E =-.415654E-18
```

VASP's list of core levels for the supercell without the hole has it at -513.9412 eV. So the hole adds (-1588.160) − (-1456.819) + (-513.941) + 0.408 = -644.875 eV to the level's depth.

A hole in O4's 1s shell, on a 3×2×2 mesh. The settings with the hole are below, and then the last cycles without it and with it.

```
ENCUT = 450
LREAL = Auto
NBANDS = 348
ISMEAR = 0
SIGMA = 0.03
METAGGA = R2SCAN
ICORELEVEL = 2
CLNT = 1
CLN = 1
CLL = 0
CLZ = 1
NELECT = 660.0

       N       E                     dE             d eps       ncg     rms          rms(c)
DAV:   8    -0.145679666173E+04   -0.38698E-03   -0.37654E-03  5930   0.114E-01    0.612E-02
DAV:   9    -0.145679673532E+04   -0.73594E-04   -0.24000E-04  3390   0.365E-02
   1 F= -.14567967E+04 E0= -.14567967E+04  d E =-.663128E-17
the core state eigenenergies are
   1-  1s   -514.9130

       N       E                     dE             d eps       ncg     rms          rms(c)
DAV:  17    -0.158726041852E+04   -0.22549E-03   -0.30720E-03  5940   0.104E-01    0.118E-01
DAV:  18    -0.158726043168E+04   -0.13157E-04   -0.10275E-04  3310   0.236E-02
   1 F= -.15872604E+04 E0= -.15872604E+04  d E =-.354005E-22
```

VASP's list of core levels for the supercell without the hole has it at -514.9130 eV. So the hole adds (-1587.260) − (-1456.797) + (-514.913) + 0.408 = -644.969 eV to the level's depth.

A hole in K1's 2p shell, on a 3×2×2 mesh. The settings with the hole are below, and then the last cycles without it and with it.

```
ENCUT = 450
LREAL = Auto
NBANDS = 349
ISMEAR = 0
SIGMA = 0.03
NELECT = 662.0
METAGGA = R2SCAN
ICORELEVEL = 2
CLNT = 2
CLN = 2
CLL = 1
CLZ = 1

       N       E                     dE             d eps       ncg     rms          rms(c)
DAV:   8    -0.145938348005E+04   -0.34595E-05   -0.15481E-03  7056   0.104E-01    0.473E-02
DAV:   9    -0.145938356075E+04   -0.80699E-04   -0.38815E-04  4210   0.434E-02
   1 F= -.14593836E+04 E0= -.14593836E+04  d E =-.309961E-12
the core state eigenenergies are
  79-  1s  -3547.9055  2s   -352.4410  2p   -279.3918

       N       E                     dE             d eps       ncg     rms          rms(c)
DAV:  19    -0.160294523766E+04   -0.35257E-03   -0.29047E-03  6290   0.110E-01    0.110E+00
DAV:  20    -0.160294527652E+04   -0.38864E-04   -0.56660E-05  3328   0.232E-02
   1 F= -.16029453E+04 E0= -.16029453E+04  d E =-.198188E-27
```

VASP's list of core levels for the supercell without the hole has it at -279.3918 eV. So the hole adds (-1602.945) − (-1459.384) + (-279.392) + 0.408 = -422.546 eV to the level's depth.

A hole in Sb2's 3d shell, on a 3×2×2 mesh. The settings with the hole are below, and then the last cycles without it and with it.

```
ENCUT = 450
LREAL = Auto
NBANDS = 353
ISMEAR = 0
SIGMA = 0.03
NELECT = 670.0
METAGGA = R2SCAN
ICORELEVEL = 2
CLNT = 3
CLN = 3
CLL = 2
CLZ = 1

       N       E                     dE             d eps       ncg     rms          rms(c)
DAV:   8    -0.145670081395E+04    0.24464E-03   -0.35913E-03  9024   0.149E-01    0.425E-02
DAV:   9    -0.145670092086E+04   -0.10691E-03   -0.54584E-04  5080   0.506E-02
   1 F= -.14567009E+04 E0= -.14567009E+04  d E =-.449130E-26
the core state eigenenergies are
  85-  1s -30411.5635  2s  -4646.8644  2p  -4177.1852  3s   -915.8659  3p   -761.5544
       3d   -526.1895  4s   -149.0675  4p   -101.3218

       N       E                     dE             d eps       ncg     rms          rms(c)
DAV:  13    -0.173725038610E+04   -0.74417E-03   -0.10527E-02  8536   0.289E-01    0.272E-01
DAV:  14    -0.173725033923E+04    0.46862E-04   -0.15945E-04  3408   0.404E-02
   1 F= -.17372503E+04 E0= -.17372503E+04  d E =-.119906E-39
```

VASP's list of core levels for the supercell without the hole has it at -526.1895 eV. So the hole adds (-1737.250) − (-1456.701) + (-526.189) + 0.408 = -806.331 eV to the level's depth.

A hole in Sb3's 3d shell, on a 3×2×2 mesh. The settings with the hole are below, and then the last cycles without it and with it.

```
ENCUT = 450
LREAL = Auto
NBANDS = 353
ISMEAR = 0
SIGMA = 0.03
NELECT = 670.0
METAGGA = R2SCAN
ICORELEVEL = 2
CLNT = 3
CLN = 3
CLL = 2
CLZ = 1

       N       E                     dE             d eps       ncg     rms          rms(c)
DAV:   8    -0.145671180378E+04    0.21919E-03   -0.31569E-03  9480   0.149E-01    0.488E-02
DAV:   9    -0.145671183581E+04   -0.32027E-04   -0.43339E-04  4640   0.445E-02
   1 F= -.14567118E+04 E0= -.14567118E+04  d E =-.229859E-13
the core state eigenenergies are
  85-  1s -30411.1106  2s  -4646.3979  2p  -4176.7194  3s   -915.3963  3p   -761.0848
       3d   -525.7197  4s   -148.5925  4p   -100.8451

       N       E                     dE             d eps       ncg     rms          rms(c)
DAV:  20    -0.173774766772E+04    0.10770E-03   -0.16710E-03  7576   0.197E-01    0.609E-02
DAV:  21    -0.173774767324E+04   -0.55148E-05   -0.36559E-04  4160   0.522E-02
   1 F= -.17377477E+04 E0= -.17377477E+04  d E =-.183284E-15
```

VASP's list of core levels for the supercell without the hole has it at -525.7197 eV. So the hole adds (-1737.748) − (-1456.712) + (-525.720) + 0.408 = -806.348 eV to the level's depth.

| Site | Depth (eV) | Hole taken from | What it adds (eV) | Sum (eV) |
| --- | --- | --- | --- | --- |
| O1 | 516.904 | O1 | -644.718 | -127.814 |
| O2 | 517.192 | O2 | -644.870 | -127.678 |
| O3 | 517.181 | O3 | -644.875 | -127.694 |
| O4 | 518.153 | O4 | -644.969 | -126.817 |
| O5 | 516.983 | O1 | -644.718 | -127.734 |
| O6 | 517.913 | O4 | -644.969 | -127.056 |
| K1 | 282.907 | K1 | -422.546 | -139.639 |
| Sb1 | 529.389 | Sb2 | -806.331 | -276.943 |
| Sb2 | 529.502 | Sb2 | -806.331 | -276.830 |
| Sb3 | 529.045 | Sb3 | -806.348 | -277.303 |

### TlSbO4, a competing phase

Within 0.02 Å its space group is P21/c, and its cell of 24 atoms has these vectors in Å, which fix x, y and z: a₁ = (0.0000, 5.3156, 0.0000); a₂ = (-1.4016, 0.0000, 7.3553); a₃ = (7.6857, 0.0000, 0.0026). Each atom's number in VASP's tables for this cell (a supercell has its own), its site and its fractional coordinates are:

(This output is printed above, under “Field gradients at the nuclei of K4TlSb6AuO18, polymorph F1”.)

(This table is printed above, under “Field gradients at the nuclei of K4TlSb6AuO18, polymorph F1”.)

The ground state in r²SCAN, on a 5×3×3 mesh, where the highest filled level is at 3.3152 and the lowest empty one at 4.0268 eV. Its core levels, by atom, are:

```
       N       E                     dE             d eps       ncg     rms          rms(c)
DAV:   9    -0.441234090338E+03   -0.47999E-05   -0.39148E-05  4224   0.692E-02
   1 F= -.44123409E+03 E0= -.44123409E+03  d E =-.152396E-13

the core state eigenenergies are
   1-  1s   -513.7402
   2-  1s   -513.7402
   3-  1s   -513.9092
   4-  1s   -513.9092
   5-  1s   -513.9092
   6-  1s   -513.9092
   7-  1s   -513.7402
   8-  1s   -513.7402
   9-  1s   -513.6992
  10-  1s   -513.6992
  11-  1s   -513.6992
  12-  1s   -513.6992
  13-  1s   -513.7096
  14-  1s   -513.7096
  15-  1s   -513.7096
  16-  1s   -513.7096
  17-  1s -30410.8889  2s  -4646.1780  2p  -4176.4997  3s   -915.1719  3p   -760.8604
       3d   -525.4959  4s   -148.3600  4p   -100.6119
  18-  1s -30410.8889  2s  -4646.1780  2p  -4176.4997  3s   -915.1719  3p   -760.8604
       3d   -525.4959  4s   -148.3600  4p   -100.6119
  19-  1s -30410.8889  2s  -4646.1780  2p  -4176.4997  3s   -915.1719  3p   -760.8604
       3d   -525.4959  4s   -148.3600  4p   -100.6119
  20-  1s -30410.8889  2s  -4646.1780  2p  -4176.4997  3s   -915.1719  3p   -760.8604
       3d   -525.4959  4s   -148.3600  4p   -100.6119
  21-  1s -85805.2909  2s -15313.5456  2p -13177.4640  3s  -3668.6120  3p  -3052.1944
       3d  -2415.6733  4s   -823.8718  4p   -620.7520  4d   -382.4873  4f   -118.7272
       5p    -72.5432
  22-  1s -85805.2909  2s -15313.5456  2p -13177.4640  3s  -3668.6120  3p  -3052.1944
       3d  -2415.6733  4s   -823.8718  4p   -620.7520  4d   -382.4873  4f   -118.7272
       5p    -72.5432
  23-  1s -85805.2909  2s -15313.5456  2p -13177.4640  3s  -3668.6120  3p  -3052.1944
       3d  -2415.6733  4s   -823.8718  4p   -620.7520  4d   -382.4873  4f   -118.7272
       5p    -72.5432
  24-  1s -85805.2909  2s -15313.5456  2p -13177.4640  3s  -3668.6120  3p  -3052.1944
       3d  -2415.6733  4s   -823.8718  4p   -620.7520  4d   -382.4873  4f   -118.7272
       5p    -72.5432
```

The ground state in LAK, on a 5×3×3 mesh, where the highest filled level is at 3.5201 and the lowest empty one at 4.4469 eV. Its core levels, by atom, are:

```
       N       E                     dE             d eps       ncg     rms          rms(c)
DAV:  11     0.232061098257E+03   -0.15604E-05   -0.42818E-05  3776   0.673E-02
   1 F= 0.23206110E+03 E0= 0.23206110E+03  d E =-.104181E-55

the core state eigenenergies are
   1-  1s   -514.1584
   2-  1s   -514.1584
   3-  1s   -514.3111
   4-  1s   -514.3111
   5-  1s   -514.3111
   6-  1s   -514.3111
   7-  1s   -514.1584
   8-  1s   -514.1584
   9-  1s   -514.0386
  10-  1s   -514.0386
  11-  1s   -514.0386
  12-  1s   -514.0386
  13-  1s   -514.0636
  14-  1s   -514.0636
  15-  1s   -514.0636
  16-  1s   -514.0636
  17-  1s -30433.5525  2s  -4658.6219  2p  -4190.0714  3s   -919.9117  3p   -765.7226
       3d   -530.9013  4s   -150.4763  4p   -102.6092
  18-  1s -30433.5525  2s  -4658.6219  2p  -4190.0714  3s   -919.9117  3p   -765.7226
       3d   -530.9013  4s   -150.4763  4p   -102.6092
  19-  1s -30433.5525  2s  -4658.6219  2p  -4190.0714  3s   -919.9117  3p   -765.7226
       3d   -530.9013  4s   -150.4763  4p   -102.6092
  20-  1s -30433.5525  2s  -4658.6219  2p  -4190.0714  3s   -919.9117  3p   -765.7226
       3d   -530.9013  4s   -150.4763  4p   -102.6092
  21-  1s -85839.8929  2s -15335.5376  2p -13201.7848  3s  -3678.4440  3p  -3062.6361
       3d  -2427.4430  4s   -828.4589  4p   -625.2773  4d   -387.0842  4f   -122.7776
       5p    -73.9406
  22-  1s -85839.8929  2s -15335.5376  2p -13201.7848  3s  -3678.4440  3p  -3062.6361
       3d  -2427.4430  4s   -828.4589  4p   -625.2773  4d   -387.0842  4f   -122.7776
       5p    -73.9406
  23-  1s -85839.8929  2s -15335.5376  2p -13201.7848  3s  -3678.4440  3p  -3062.6361
       3d  -2427.4430  4s   -828.4589  4p   -625.2773  4d   -387.0842  4f   -122.7776
       5p    -73.9406
  24-  1s -85839.8929  2s -15335.5376  2p -13201.7848  3s  -3678.4440  3p  -3062.6361
       3d  -2427.4430  4s   -828.4589  4p   -625.2773  4d   -387.0842  4f   -122.7776
       5p    -73.9406
```

A level's depth is the highest filled level less its own energy:

| Site | Shell | Depth in r²SCAN (eV) | Depth in LAK (eV) |
| --- | --- | --- | --- |
| O1 | 1s | 517.055 | 517.678 |
| O2 | 1s | 517.224 | 517.831 |
| O3 | 1s | 517.014 | 517.559 |
| O4 | 1s | 517.025 | 517.584 |
| Sb1 | 3d | 528.811 | 534.421 |
| Tl1 | 4f | 122.042 | 126.298 |

Its holes are made in a supercell of 48 atoms, in which a hole's images lie at least 9.2 Å away. The electron leaves the cell, whose charge a uniform background cancels.

The charge's images are screened by the electrons' permittivity, which r²SCAN gives, for independent particles and at zero frequency, as:

```
  frequency dependent      REAL DIELECTRIC FUNCTION (independent particle, no local field effects) density-density
     E(ev)        X           Y           Z          XY          YZ          ZX
  --------------------------------------------------------------------------------------------------------------
    0.000000    5.064355    5.590659    5.367452    0.000000    0.000000   -0.012553
```

With it, Ewald's sum for a point charge in this supercell gives 0.461 eV, which the images have taken off the hole's energy and is added back.

A hole in O1's 1s shell, on a 3×3×3 mesh. The settings with the hole are below, and then the last cycles without it and with it.

```
ENCUT = 450
LREAL = Auto
NBANDS = 136
ISMEAR = 0
SIGMA = 0.03
METAGGA = R2SCAN
ICORELEVEL = 2
CLNT = 1
CLN = 1
CLL = 0
CLZ = 1
NELECT = 256.0

       N       E                     dE             d eps       ncg     rms          rms(c)
DAV:   9    -0.881795854718E+03    0.49168E-05   -0.55576E-04  5032   0.699E-02    0.450E-02
DAV:  10    -0.881795825430E+03    0.29288E-04   -0.72604E-05  2240   0.335E-02
   1 F= -.88179583E+03 E0= -.88179583E+03  d E =-.185495E-15
the core state eigenenergies are
   1-  1s   -513.1148

       N       E                     dE             d eps       ncg     rms          rms(c)
DAV:  13    -0.101437327692E+04   -0.53171E-04   -0.23087E-04  2768   0.568E-02    0.345E-02
DAV:  14    -0.101437328395E+04   -0.70341E-05   -0.61795E-05  2240   0.359E-02
   1 F= -.10143733E+04 E0= -.10143733E+04  d E =-.461639E-22
```

VASP's list of core levels for the supercell without the hole has it at -513.1148 eV. So the hole adds (-1014.373) − (-881.796) + (-513.115) + 0.461 = -645.231 eV to the level's depth.

A hole in O2's 1s shell, on a 3×3×3 mesh. The settings with the hole are below, and then the last cycles without it and with it.

```
ENCUT = 450
LREAL = Auto
NBANDS = 136
ISMEAR = 0
SIGMA = 0.03
METAGGA = R2SCAN
ICORELEVEL = 2
CLNT = 1
CLN = 1
CLL = 0
CLZ = 1
NELECT = 256.0

       N       E                     dE             d eps       ncg     rms          rms(c)
DAV:   9    -0.881790509055E+03    0.42397E-05   -0.64695E-04  5248   0.755E-02    0.407E-02
DAV:  10    -0.881790485548E+03    0.23507E-04   -0.42558E-05  2240   0.256E-02
   1 F= -.88179049E+03 E0= -.88179049E+03  d E =-.256456E-13
the core state eigenenergies are
   1-  1s   -513.2704

       N       E                     dE             d eps       ncg     rms          rms(c)
DAV:  13    -0.101431940605E+04    0.15790E-04   -0.48240E-04  3104   0.113E-01    0.287E-02
DAV:  14    -0.101431941865E+04   -0.12599E-04   -0.11226E-04  2528   0.336E-02
   1 F= -.10143194E+04 E0= -.10143194E+04  d E =-.313183E-17
```

VASP's list of core levels for the supercell without the hole has it at -513.2704 eV. So the hole adds (-1014.319) − (-881.790) + (-513.270) + 0.461 = -645.338 eV to the level's depth.

A hole in O3's 1s shell, on a 3×3×3 mesh. The settings with the hole are below, and then the last cycles without it and with it.

```
ENCUT = 450
LREAL = Auto
NBANDS = 136
ISMEAR = 0
SIGMA = 0.03
METAGGA = R2SCAN
ICORELEVEL = 2
CLNT = 1
CLN = 1
CLL = 0
CLZ = 1
NELECT = 256.0

       N       E                     dE             d eps       ncg     rms          rms(c)
DAV:   9    -0.881794189504E+03    0.20107E-04   -0.11760E-03  5480   0.131E-01    0.482E-02
DAV:  10    -0.881794169733E+03    0.19771E-04   -0.11917E-04  2392   0.439E-02
   1 F= -.88179417E+03 E0= -.88179417E+03  d E =-.187314E-23
the core state eigenenergies are
   1-  1s   -513.0548

       N       E                     dE             d eps       ncg     rms          rms(c)
DAV:  13    -0.101493756790E+04   -0.55606E-04   -0.35326E-04  2928   0.113E-01    0.330E-02
DAV:  14    -0.101493757161E+04   -0.37119E-05   -0.70929E-05  2464   0.485E-02
   1 F= -.10149376E+04 E0= -.10149376E+04  d E =-.136517E-13
```

VASP's list of core levels for the supercell without the hole has it at -513.0548 eV. So the hole adds (-1014.938) − (-881.794) + (-513.055) + 0.461 = -645.737 eV to the level's depth.

A hole in Sb1's 3d shell, on a 3×3×3 mesh. The settings with the hole are below, and then the last cycles without it and with it.

```
ENCUT = 450
LREAL = Auto
NBANDS = 141
ISMEAR = 0
SIGMA = 0.03
NELECT = 266.0
METAGGA = R2SCAN
ICORELEVEL = 2
CLNT = 2
CLN = 3
CLL = 2
CLZ = 1

       N       E                     dE             d eps       ncg     rms          rms(c)
DAV:   8    -0.881697372066E+03    0.97052E-04   -0.91342E-05  2646   0.717E-02    0.273E-02
DAV:   9    -0.881697402663E+03   -0.30598E-04   -0.39102E-04  4713   0.115E-01
   1 F= -.88169740E+03 E0= -.88169740E+03  d E =-.326982E-19
the core state eigenenergies are
  33-  1s -30410.2694  2s  -4645.5592  2p  -4175.8808  3s   -914.5547  3p   -760.2432
       3d   -524.8785  4s   -147.7452  4p    -99.9972

       N       E                     dE             d eps       ncg     rms          rms(c)
DAV:  13    -0.116391429785E+04    0.20135E-03   -0.12807E-03  6351   0.224E-01    0.861E-02
DAV:  14    -0.116391430846E+04   -0.10608E-04   -0.17177E-04  3257   0.561E-02
   1 F= -.11639143E+04 E0= -.11639143E+04  d E =-.730055E-14
```

VASP's list of core levels for the supercell without the hole has it at -524.8785 eV. So the hole adds (-1163.914) − (-881.697) + (-524.879) + 0.461 = -806.634 eV to the level's depth.

A hole in Tl1's 4f shell, on a 3×3×3 mesh. The settings with the hole are below, and then the last cycles without it and with it.

```
ENCUT = 450
LREAL = Auto
NBANDS = 142
ISMEAR = 0
SIGMA = 0.03
NELECT = 268.0
METAGGA = R2SCAN
ICORELEVEL = 2
CLNT = 3
CLN = 4
CLL = 3
CLZ = 1

       N       E                     dE             d eps       ncg     rms          rms(c)
DAV:   8    -0.881968093657E+03    0.11155E-03   -0.12241E-03  4858   0.117E-01    0.302E-02
DAV:   9    -0.881968083623E+03    0.10034E-04   -0.66572E-05  2510   0.526E-02
   1 F= -.88196808E+03 E0= -.88196808E+03  d E =-.122608E-41
the core state eigenenergies are
  41-  1s -85804.6184  2s -15312.8757  2p -13176.7938  3s  -3667.9456  3p  -3051.5280
       3d  -2415.0065  4s   -823.2108  4p   -620.0916  4d   -381.8274  4f   -118.0677
       5p    -71.8902

       N       E                     dE             d eps       ncg     rms          rms(c)
DAV:  10    -0.113266589970E+04   -0.16867E-04   -0.19822E-03  6064   0.300E-01    0.660E-02
DAV:  11    -0.113266586058E+04    0.39123E-04   -0.31226E-04  4180   0.774E-02
   1 F= -.11326659E+04 E0= -.11326659E+04  d E =-.143750E-22
```

VASP's list of core levels for the supercell without the hole has it at -118.0677 eV. So the hole adds (-1132.666) − (-881.968) + (-118.068) + 0.461 = -368.304 eV to the level's depth.

| Site | Depth (eV) | Hole taken from | What it adds (eV) | Sum (eV) |
| --- | --- | --- | --- | --- |
| O1 | 517.055 | O1 | -645.231 | -128.175 |
| O2 | 517.224 | O2 | -645.338 | -128.113 |
| O3 | 517.014 | O3 | -645.737 | -128.722 |
| O4 | 517.025 | O3 | -645.737 | -128.712 |
| Sb1 | 528.811 | Sb1 | -806.634 | -277.823 |
| Tl1 | 122.042 | Tl1 | -368.304 | -246.262 |

### TlSbO3, a competing phase

Within 0.02 Å its space group is R-3, and its cell of 10 atoms has these vectors in Å, which fix x, y and z: a₁ = (-5.3295, 0.0000, 0.0000); a₂ = (2.6647, -4.6155, 0.0000); a₃ = (2.6647, 1.5385, 7.0420). Each atom's number in VASP's tables for this cell (a supercell has its own), its site and its fractional coordinates are:

(This output is printed above, under “NMR shieldings of K4TlSb6AuO18, polymorph F1”.)

(This table is printed above, under “NMR shieldings of K4TlSb6AuO18, polymorph F1”.)

The ground state in r²SCAN, on a 6×5×4 mesh, where the highest filled level is at 2.2017 and the lowest empty one at 5.0118 eV. Its core levels, by atom, are:

```
       N       E                     dE             d eps       ncg     rms          rms(c)
DAV:   9    -0.207631042647E+03   -0.41720E-06   -0.10845E-06  5288   0.525E-02
   1 F= -.20763104E+03 E0= -.20763104E+03  d E =-.100095E-24

the core state eigenenergies are
   1-  1s   -515.8794
   2-  1s   -515.8794
   3-  1s   -515.8794
   4-  1s   -515.8794
   5-  1s   -515.8794
   6-  1s   -515.8794
   7-  1s -30412.9012  2s  -4648.2067  2p  -4178.5272  3s   -917.2085  3p   -762.8970
       3d   -527.5323  4s   -150.4105  4p   -102.6651
   8-  1s -30412.9012  2s  -4648.2067  2p  -4178.5272  3s   -917.2085  3p   -762.8970
       3d   -527.5323  4s   -150.4105  4p   -102.6651
   9-  1s -85807.2333  2s -15315.5432  2p -13179.4649  3s  -3670.5548  3p  -3054.1363
       3d  -2417.6255  4s   -825.7434  4p   -622.6198  4d   -384.3534  4f   -120.5839
       5p    -74.2290
  10-  1s -85807.2333  2s -15315.5432  2p -13179.4649  3s  -3670.5548  3p  -3054.1363
       3d  -2417.6255  4s   -825.7434  4p   -622.6198  4d   -384.3534  4f   -120.5839
       5p    -74.2290
```

The ground state in LAK, on a 6×5×4 mesh, where the highest filled level is at 2.3629 and the lowest empty one at 5.3610 eV. Its core levels, by atom, are:

```
       N       E                     dE             d eps       ncg     rms          rms(c)
DAV:  14     0.125945726168E+03   -0.11002E-05   -0.37308E-07  5208   0.201E-02
   1 F= 0.12594573E+03 E0= 0.12594573E+03  d E =-.405750E-15

the core state eigenenergies are
   1-  1s   -516.3666
   2-  1s   -516.3655
   3-  1s   -516.3661
   4-  1s   -516.3666
   5-  1s   -516.3661
   6-  1s   -516.3655
   7-  1s -30435.6200  2s  -4660.7067  2p  -4192.1550  3s   -922.0075  3p   -767.8184
       3d   -532.9963  4s   -152.5907  4p   -104.7270
   8-  1s -30435.6200  2s  -4660.7067  2p  -4192.1550  3s   -922.0075  3p   -767.8184
       3d   -532.9963  4s   -152.5907  4p   -104.7270
   9-  1s -85841.9507  2s -15337.6476  2p -13203.8987  3s  -3680.4831  3p  -3064.6737
       3d  -2429.4925  4s   -830.4025  4p   -627.2181  4d   -389.0234  4f   -124.6998
       5p    -75.5580
  10-  1s -85841.9507  2s -15337.6476  2p -13203.8987  3s  -3680.4831  3p  -3064.6737
       3d  -2429.4925  4s   -830.4025  4p   -627.2181  4d   -389.0234  4f   -124.6998
       5p    -75.5580
```

A level's depth is the highest filled level less its own energy:

| Site | Shell | Depth in r²SCAN (eV) | Depth in LAK (eV) |
| --- | --- | --- | --- |
| O1 | 1s | 518.081 | 518.729 |
| Sb1 | 3d | 529.734 | 535.359 |
| Tl1 | 4f | 122.786 | 127.063 |

Its holes are made in a supercell of 40 atoms, in which a hole's images lie at least 9.4 Å away. The electron leaves the cell, whose charge a uniform background cancels.

The charge's images are screened by the electrons' permittivity, which r²SCAN gives, for independent particles and at zero frequency, as:

```
  frequency dependent      REAL DIELECTRIC FUNCTION (independent particle, no local field effects) density-density
     E(ev)        X           Y           Z          XY          YZ          ZX
  --------------------------------------------------------------------------------------------------------------
    0.000000    4.243021    4.243021    4.092187    0.002349   -0.000000    0.000000
```

With it, Ewald's sum for a point charge in this supercell gives 0.558 eV, which the images have taken off the hole's energy and is added back.

A hole in O1's 1s shell, on a 2×2×2 mesh. The settings with the hole are below, and then the last cycles without it and with it.

```
ENCUT = 450
LREAL = Auto
NBANDS = 112
ISMEAR = 0
SIGMA = 0.03
METAGGA = R2SCAN
ICORELEVEL = 2
CLNT = 1
CLN = 1
CLL = 0
CLZ = 1
NELECT = 208.0

       N       E                     dE             d eps       ncg     rms          rms(c)
DAV:   7    -0.832677071570E+03   -0.45486E-04   -0.35809E-04  2368   0.832E-02    0.263E-02
DAV:   8    -0.832677053226E+03    0.18344E-04   -0.41229E-05  1088   0.604E-02
   1 F= -.83267705E+03 E0= -.83267705E+03  d E =-.492963E-14
the core state eigenenergies are
   1-  1s   -515.2481

       N       E                     dE             d eps       ncg     rms          rms(c)
DAV:  13    -0.963151374399E+03    0.56506E-04   -0.64611E-04  1992   0.117E-01    0.709E-02
DAV:  14    -0.963151360875E+03    0.13525E-04   -0.20881E-04  1672   0.536E-02
   1 F= -.96315136E+03 E0= -.96315136E+03  d E =-.100420E-24
```

VASP's list of core levels for the supercell without the hole has it at -515.2481 eV. So the hole adds (-963.151) − (-832.677) + (-515.248) + 0.558 = -645.164 eV to the level's depth.

A hole in Sb1's 3d shell, on a 2×2×2 mesh. The settings with the hole are below, and then the last cycles without it and with it.

```
ENCUT = 450
LREAL = Auto
NBANDS = 117
ISMEAR = 0
SIGMA = 0.03
NELECT = 218.0
METAGGA = R2SCAN
ICORELEVEL = 2
CLNT = 2
CLN = 3
CLL = 2
CLZ = 1

       N       E                     dE             d eps       ncg     rms          rms(c)
DAV:   6    -0.832560988622E+03    0.45880E-03   -0.46976E-03  1568   0.393E-01    0.469E-02
DAV:   7    -0.832561003170E+03   -0.14547E-04   -0.28774E-04  1120   0.660E-02
   1 F= -.83256100E+03 E0= -.83256100E+03  d E =-.932656E-14
the core state eigenenergies are
  25-  1s -30412.2549  2s  -4647.5615  2p  -4177.8819  3s   -916.5658  3p   -762.2543
       3d   -526.8893  4s   -149.7716  4p   -102.0265

       N       E                     dE             d eps       ncg     rms          rms(c)
DAV:  13    -0.111269173962E+04    0.48705E-04   -0.18888E-04   984   0.290E-01    0.133E-02
DAV:  14    -0.111269173927E+04    0.35112E-06   -0.71019E-05   696   0.463E-02
   1 F= -.11126917E+04 E0= -.11126917E+04  d E =-.652208E-18
```

VASP's list of core levels for the supercell without the hole has it at -526.8893 eV. So the hole adds (-1112.692) − (-832.561) + (-526.889) + 0.558 = -806.462 eV to the level's depth.

A hole in Tl1's 4f shell, on a 2×2×2 mesh. The settings with the hole are below, and then the last cycles without it and with it.

```
ENCUT = 450
LREAL = Auto
NBANDS = 118
ISMEAR = 0
SIGMA = 0.03
NELECT = 220.0
METAGGA = R2SCAN
ICORELEVEL = 2
CLNT = 3
CLN = 4
CLL = 3
CLZ = 1

       N       E                     dE             d eps       ncg     rms          rms(c)
DAV:   6    -0.832491265143E+03    0.53534E-04   -0.10234E-03  1304   0.112E-01    0.470E-02
DAV:   7    -0.832491304279E+03   -0.39136E-04   -0.94387E-05   656   0.467E-02
   1 F= -.83249130E+03 E0= -.83249130E+03  d E =-.164301-103
the core state eigenenergies are
  33-  1s -85806.5613  2s -15314.8739  2p -13178.7953  3s  -3669.8890  3p  -3053.4706
       3d  -2416.9593  4s   -825.0830  4p   -621.9600  4d   -383.6940  4f   -119.9250
       5p    -73.5770

       N       E                     dE             d eps       ncg     rms          rms(c)
DAV:  12    -0.108094931375E+04   -0.81029E-05   -0.80983E-04  1368   0.139E-01    0.314E-02
DAV:  13    -0.108094934505E+04   -0.31301E-04   -0.12679E-04   752   0.844E-02
   1 F= -.10809493E+04 E0= -.10809493E+04  d E =-.231874E-47
```

VASP's list of core levels for the supercell without the hole has it at -119.9250 eV. So the hole adds (-1080.949) − (-832.491) + (-119.925) + 0.558 = -367.825 eV to the level's depth.

| Site | Depth (eV) | Hole taken from | What it adds (eV) | Sum (eV) |
| --- | --- | --- | --- | --- |
| O1 | 518.081 | O1 | -645.164 | -127.083 |
| Sb1 | 529.734 | Sb1 | -806.462 | -276.728 |
| Tl1 | 122.786 | Tl1 | -367.825 | -245.039 |

### Au, a competing phase

Within 0.02 Å its space group is Fm-3m, and its cell of 1 atom has these vectors in Å, which fix x, y and z: a₁ = (0.0000, 2.0514, 2.0514); a₂ = (2.0514, 0.0000, 2.0514); a₃ = (2.0514, 2.0514, 0.0000). Each atom's number in VASP's tables for this cell (a supercell has its own), its site and its fractional coordinates are:

```
  1 Au1   0.50000 0.50000 0.50000
```

| Site | Atoms in the cell | Neighbours (within 1.2 times either atom's nearest, as they are or scaled by covalent radii, with no atom but hydrogen between; a cation among anions lists only those) |
| --- | --- | --- |
| Au1 | 1 | 12 Au at 2.90 Å |

The ground state in r²SCAN, on a 14×14×14 mesh, where the Fermi level is at 8.3817 eV. Its core levels, by atom, are:

```
       N       E                     dE             d eps       ncg     rms          rms(c)
DAV:   7    -0.498839658713E+02   -0.59089E-07   -0.11054E-08  2432   0.263E-03
   1 F= -.49883966E+02 E0= -.49883359E+02  d E =-.121470E-02

the core state eigenenergies are
   1-  1s -80951.9610  2s -14318.0118  2p -12384.8276  3s  -3391.9137  3p  -2829.6157
       3d  -2230.8646  4s   -740.3646  4p   -554.9352  4d   -332.0445  4f    -84.2882
```

The ground state in LAK, on a 14×14×14 mesh, where the Fermi level is at 8.8516 eV. Its core levels, by atom, are:

```
       N       E                     dE             d eps       ncg     rms          rms(c)
DAV:   7     0.565352377776E+02    0.10686E-06   -0.29416E-07  4275   0.188E-02
   1 F= 0.56535238E+02 E0= 0.56536059E+02  d E =-.164323E-02

the core state eigenenergies are
   1-  1s -80985.6348  2s -14339.1474  2p -12408.0455  3s  -3401.1644  3p  -2839.4138
       3d  -2241.9850  4s   -744.5748  4p   -559.0876  4d   -336.2407  4f    -87.8443
```

A level's depth is the Fermi level less its own energy:

| Site | Shell | Depth in r²SCAN (eV) | Depth in LAK (eV) |
| --- | --- | --- | --- |
| Au1 | 4f | 92.670 | 96.696 |

Its holes are made in a supercell of 27 atoms, in which a hole's images lie at least 8.7 Å away. It has no gap, so the electron stays in the cell, at the Fermi level.

A hole in Au1's 4f shell, on a 5×5×5 mesh. The settings with the hole are below, and then the last cycles without it and with it.

```
ENCUT = 450
LREAL = Auto
NBANDS = 165
ISMEAR = 0
SIGMA = 0.1
NELECT = 306.0
METAGGA = R2SCAN
ICORELEVEL = 2
CLNT = 1
CLN = 4
CLL = 3
CLZ = 1

       N       E                     dE             d eps       ncg     rms          rms(c)
DAV:   8    -0.136531378374E+04    0.30035E-04   -0.31191E-04  7676   0.184E-01    0.269E-02
DAV:   9    -0.136531380800E+04   -0.24262E-04   -0.22831E-04  6147   0.397E-02
   1 F= -.13653138E+04 E0= -.13652997E+04  d E =-.281264E-01
the core state eigenenergies are
   1-  1s -80951.3494  2s -14317.4011  2p -12384.2170  3s  -3391.3001  3p  -2829.0020
       3d  -2230.2515  4s   -739.7462  4p   -554.3163  4d   -331.4251  4f    -83.6677

       N       E                     dE             d eps       ncg     rms          rms(c)
DAV:   9    -0.173013749478E+04   -0.39438E-04   -0.13851E-03 10802   0.214E-01    0.527E-01
DAV:  10    -0.173013749936E+04   -0.45795E-05   -0.13648E-04  5215   0.905E-02
   1 F= -.17301375E+04 E0= -.17301057E+04  d E =-.635654E-01
```

VASP's list of core levels for the supercell without the hole has it at -83.6677 eV, and that run has its Fermi level at 9.2103 eV. So the hole adds (-1730.106) − (-1365.300) + (-83.668) − (9.210) = -457.684 eV to the level's depth.

| Site | Depth (eV) | Hole taken from | What it adds (eV) | Sum (eV) |
| --- | --- | --- | --- | --- |
| Au1 | 92.670 | Au1 | -457.684 | -365.014 |

### Shifts

The mean of O's sums in KSbO3, weighted by atoms, is -128.037 eV. So O1's line lies at -126.520 − (-128.037) = +1.52 eV from it. The column without the hole is the same difference of the depths alone, and the error bar is how much that changes in LAK.

| Element | Reference | Mean of its sums (eV) |
| --- | --- | --- |
| O | KSbO3 | -128.037 |
| K | KSbO3 | -138.587 |
| Sb | KSbO3 | -277.667 |
| Au | Au | -365.014 |
| Tl | TlSbO4 | -246.262 |

| Line | Phase | Site | Atoms | Reference | Shift (eV) | That shell's level, without the hole (eV) | Own hole |
| --- | --- | --- | --- | --- | --- | --- | --- |
| O 1s | F1-14 | O1 | 1 | KSbO3 | +1.52 ± 0.03 | +1.94 | no |
| O 1s | F1-14 | O2 | 1 | KSbO3 | +0.76 ± 0.02 | +0.96 | no |
| O 1s | F1-14 | O3 | 1 | KSbO3 | +1.03 ± 0.01 | +1.28 | yes |
| O 1s | F1-14 | O4 | 1 | KSbO3 | +0.90 ± 0.02 | +0.97 | no |
| O 1s | F1-14 | O5 | 1 | KSbO3 | +0.77 ± 0.02 | +0.85 | no |
| O 1s | F1-14 | O6 | 1 | KSbO3 | +0.78 ± 0.02 | +0.86 | no |
| O 1s | F1-14 | O7 | 1 | KSbO3 | +0.91 ± 0.02 | +0.98 | no |
| O 1s | F1-14 | O8 | 1 | KSbO3 | +1.09 ± 0.01 | +1.16 | no |
| O 1s | F1-14 | O9 | 1 | KSbO3 | +0.97 ± 0.02 | +1.04 | no |
| O 1s | F1-14 | O10 | 1 | KSbO3 | +0.69 ± 0.01 | +0.96 | yes |
| O 1s | F1-14 | O11 | 1 | KSbO3 | +0.77 ± 0.03 | +0.96 | no |
| O 1s | F1-14 | O12 | 1 | KSbO3 | +0.71 ± <0.01 | +0.91 | yes |
| O 1s | F1-14 | O13 | 1 | KSbO3 | +0.91 ± 0.03 | +0.98 | no |
| O 1s | F1-14 | O14 | 1 | KSbO3 | +0.88 ± <0.01 | +1.07 | no |
| O 1s | F1-14 | O15 | 1 | KSbO3 | +0.61 ± 0.03 | +0.80 | no |
| O 1s | F1-14 | O16 | 1 | KSbO3 | +0.89 ± 0.02 | +0.96 | no |
| O 1s | F1-14 | O17 | 1 | KSbO3 | +1.09 ± 0.01 | +1.16 | no |
| O 1s | F1-14 | O18 | 1 | KSbO3 | +0.88 ± 0.02 | +0.95 | no |
| O 1s | F1-14 | O19 | 1 | KSbO3 | +0.87 ± 0.02 | +0.94 | no |
| O 1s | F1-14 | O20 | 1 | KSbO3 | +0.92 ± 0.02 | +0.99 | no |
| O 1s | F1-14 | O21 | 1 | KSbO3 | +0.71 ± 0.02 | +0.79 | yes |
| O 1s | F1-14 | O22 | 1 | KSbO3 | +1.55 ± 0.02 | +1.97 | no |
| O 1s | F1-14 | O23 | 1 | KSbO3 | +0.77 ± <0.01 | +1.04 | no |
| O 1s | F1-14 | O24 | 1 | KSbO3 | +0.76 ± 0.01 | +0.96 | no |
| O 1s | F1-14 | O25 | 1 | KSbO3 | +0.82 ± 0.03 | +1.09 | no |
| O 1s | F1-14 | O26 | 1 | KSbO3 | +1.51 ± 0.03 | +1.93 | no |
| O 1s | F1-14 | O27 | 1 | KSbO3 | +0.73 ± <0.01 | +1.01 | no |
| O 1s | F1-14 | O28 | 1 | KSbO3 | +0.89 ± 0.02 | +0.96 | no |
| O 1s | F1-14 | O29 | 1 | KSbO3 | +0.91 ± 0.02 | +0.98 | yes |
| O 1s | F1-14 | O30 | 1 | KSbO3 | +1.09 ± 0.01 | +1.16 | no |
| O 1s | F1-14 | O31 | 1 | KSbO3 | +1.12 ± 0.01 | +1.19 | no |
| O 1s | F1-14 | O32 | 1 | KSbO3 | +0.84 ± 0.02 | +0.91 | no |
| O 1s | F1-14 | O33 | 1 | KSbO3 | +0.94 ± 0.02 | +1.00 | no |
| O 1s | F1-14 | O34 | 1 | KSbO3 | +0.90 ± 0.02 | +0.97 | no |
| O 1s | F1-14 | O35 | 1 | KSbO3 | +0.78 ± 0.01 | +0.97 | no |
| O 1s | F1-14 | O36 | 1 | KSbO3 | +1.57 ± 0.02 | +2.00 | yes |
| O 1s | F1-3 | O1 | 1 | KSbO3 | +1.57 ± 0.02 | +1.99 | no |
| O 1s | F1-3 | O2 | 1 | KSbO3 | +0.87 ± 0.04 | +1.04 | no |
| O 1s | F1-3 | O3 | 1 | KSbO3 | +1.05 ± 0.01 | +1.30 | yes |
| O 1s | F1-3 | O4 | 1 | KSbO3 | +0.98 ± 0.03 | +1.09 | no |
| O 1s | F1-3 | O5 | 1 | KSbO3 | +0.86 ± 0.03 | +0.96 | no |
| O 1s | F1-3 | O6 | 1 | KSbO3 | +0.89 ± 0.03 | +0.99 | no |
| O 1s | F1-3 | O7 | 1 | KSbO3 | +0.95 ± 0.03 | +1.06 | no |
| O 1s | F1-3 | O8 | 1 | KSbO3 | +1.08 ± 0.02 | +1.18 | no |
| O 1s | F1-3 | O9 | 1 | KSbO3 | +0.99 ± 0.03 | +1.09 | no |
| O 1s | F1-3 | O10 | 1 | KSbO3 | +0.80 ± 0.03 | +0.98 | yes |
| O 1s | F1-3 | O11 | 1 | KSbO3 | +0.93 ± 0.01 | +1.23 | no |
| O 1s | F1-3 | O12 | 1 | KSbO3 | +0.88 ± 0.03 | +0.99 | no |
| O 1s | F1-3 | O13 | 1 | KSbO3 | +0.85 ± 0.02 | +1.03 | no |
| O 1s | F1-3 | O14 | 1 | KSbO3 | +0.89 ± <0.01 | +1.13 | no |
| O 1s | F1-3 | O15 | 1 | KSbO3 | +0.66 ± 0.01 | +0.90 | yes |
| O 1s | F1-3 | O16 | 1 | KSbO3 | +0.94 ± 0.03 | +1.05 | no |
| O 1s | F1-3 | O17 | 1 | KSbO3 | +1.17 ± 0.02 | +1.27 | no |
| O 1s | F1-3 | O18 | 1 | KSbO3 | +0.90 ± 0.02 | +1.01 | no |
| O 1s | F1-3 | O19 | 1 | KSbO3 | +0.89 ± 0.02 | +0.99 | no |
| O 1s | F1-3 | O20 | 1 | KSbO3 | +0.93 ± 0.03 | +1.04 | no |
| O 1s | F1-3 | O21 | 1 | KSbO3 | +0.77 ± 0.02 | +0.86 | yes |
| O 1s | F1-3 | O22 | 1 | KSbO3 | +1.65 ± 0.02 | +2.07 | no |
| O 1s | F1-3 | O23 | 1 | KSbO3 | +0.81 ± 0.03 | +0.99 | no |
| O 1s | F1-3 | O24 | 1 | KSbO3 | +0.82 ± 0.01 | +1.12 | yes |
| O 1s | F1-3 | O25 | 1 | KSbO3 | +0.96 ± <0.01 | +1.20 | no |
| O 1s | F1-3 | O26 | 1 | KSbO3 | +1.59 ± 0.02 | +2.00 | no |
| O 1s | F1-3 | O27 | 1 | KSbO3 | +0.87 ± 0.03 | +1.05 | no |
| O 1s | F1-3 | O28 | 1 | KSbO3 | +0.99 ± 0.03 | +1.09 | no |
| O 1s | F1-3 | O29 | 1 | KSbO3 | +0.97 ± 0.03 | +1.08 | no |
| O 1s | F1-3 | O30 | 1 | KSbO3 | +1.18 ± 0.02 | +1.28 | no |
| O 1s | F1-3 | O31 | 1 | KSbO3 | +1.17 ± 0.02 | +1.27 | no |
| O 1s | F1-3 | O32 | 1 | KSbO3 | +0.90 ± 0.02 | +1.01 | no |
| O 1s | F1-3 | O33 | 1 | KSbO3 | +0.98 ± 0.02 | +1.08 | yes |
| O 1s | F1-3 | O34 | 1 | KSbO3 | +0.95 ± <0.01 | +1.19 | yes |
| O 1s | F1-3 | O35 | 1 | KSbO3 | +0.89 ± 0.01 | +1.07 | no |
| O 1s | F1-3 | O36 | 1 | KSbO3 | +1.66 ± 0.02 | +2.08 | yes |
| O 1s | KSbO3 | O1 | 24 | KSbO3 | +0.03 ± 0.01 | +0.03 | yes |
| O 1s | KSbO3 | O2 | 12 | KSbO3 | -0.06 ± 0.02 | -0.06 | no |
| O 1s | KSb5O13 | O1 | 2 | KSbO3 | +0.22 ± 0.02 | +0.18 | yes |
| O 1s | KSb5O13 | O2 | 4 | KSbO3 | +0.36 ± 0.01 | +0.47 | yes |
| O 1s | KSb5O13 | O3 | 4 | KSbO3 | +0.34 ± 0.02 | +0.46 | yes |
| O 1s | KSb5O13 | O4 | 4 | KSbO3 | +1.22 ± 0.02 | +1.43 | yes |
| O 1s | KSb5O13 | O5 | 8 | KSbO3 | +0.30 ± 0.01 | +0.26 | no |
| O 1s | KSb5O13 | O6 | 4 | KSbO3 | +0.98 ± 0.01 | +1.19 | no |
| O 1s | TlSbO4 | O1 | 4 | KSbO3 | -0.14 ± 0.02 | +0.33 | yes |
| O 1s | TlSbO4 | O2 | 4 | KSbO3 | -0.08 ± 0.04 | +0.50 | yes |
| O 1s | TlSbO4 | O3 | 4 | KSbO3 | -0.69 ± 0.10 | +0.29 | yes |
| O 1s | TlSbO4 | O4 | 4 | KSbO3 | -0.68 ± 0.08 | +0.30 | no |
| O 1s | TlSbO3 | O1 | 6 | KSbO3 | +0.95 ± <0.01 | +1.36 | yes |
| K 2p | F1-14 | K1 | 1 | KSbO3 | +0.60 ± 0.01 | +0.72 | no |
| K 2p | F1-14 | K2 | 1 | KSbO3 | +0.53 ± 0.01 | +0.64 | yes |
| K 2p | F1-14 | K3 | 1 | KSbO3 | +0.79 ± 0.01 | +0.87 | yes |
| K 2p | F1-14 | K4 | 1 | KSbO3 | +0.39 ± <0.01 | +0.44 | yes |
| K 2p | F1-14 | K5 | 1 | KSbO3 | +0.70 ± 0.01 | +0.79 | no |
| K 2p | F1-14 | K6 | 1 | KSbO3 | +0.61 ± 0.01 | +0.72 | no |
| K 2p | F1-14 | K7 | 1 | KSbO3 | +0.40 ± 0.02 | +0.54 | yes |
| K 2p | F1-14 | K8 | 1 | KSbO3 | +0.61 ± 0.01 | +0.72 | no |
| K 2p | F1-3 | K1 | 1 | KSbO3 | +0.50 ± 0.02 | +0.58 | yes |
| K 2p | F1-3 | K2 | 1 | KSbO3 | +0.71 ± 0.01 | +0.82 | no |
| K 2p | F1-3 | K3 | 1 | KSbO3 | +0.63 ± 0.01 | +0.73 | no |
| K 2p | F1-3 | K4 | 1 | KSbO3 | +0.86 ± 0.01 | +0.95 | yes |
| K 2p | F1-3 | K5 | 1 | KSbO3 | +0.80 ± 0.01 | +0.88 | no |
| K 2p | F1-3 | K6 | 1 | KSbO3 | +0.70 ± 0.01 | +0.81 | yes |
| K 2p | F1-3 | K7 | 1 | KSbO3 | +0.61 ± 0.04 | +0.74 | yes |
| K 2p | F1-3 | K8 | 1 | KSbO3 | +0.70 ± 0.01 | +0.81 | no |
| K 2p | KSbO3 | K1 | 4 | KSbO3 | -0.71 ± 0.02 | -0.63 | yes |
| K 2p | KSbO3 | K2 | 8 | KSbO3 | +0.35 ± 0.01 | +0.31 | yes |
| K 2p | KSb5O13 | K1 | 2 | KSbO3 | -1.05 ± 0.03 | -1.06 | yes |
| Sb 3d | F1-14 | Sb1 | 1 | KSbO3 | +0.82 ± <0.01 | +0.87 | no |
| Sb 3d | F1-14 | Sb2 | 1 | KSbO3 | +0.95 ± <0.01 | +1.04 | no |
| Sb 3d | F1-14 | Sb3 | 1 | KSbO3 | +0.78 ± <0.01 | +0.79 | yes |
| Sb 3d | F1-14 | Sb4 | 1 | KSbO3 | +0.97 ± <0.01 | +1.02 | no |
| Sb 3d | F1-14 | Sb5 | 1 | KSbO3 | +0.80 ± <0.01 | +0.82 | no |
| Sb 3d | F1-14 | Sb6 | 1 | KSbO3 | +0.80 ± <0.01 | +0.81 | no |
| Sb 3d | F1-14 | Sb7 | 1 | KSbO3 | +0.88 ± <0.01 | +0.94 | no |
| Sb 3d | F1-14 | Sb8 | 1 | KSbO3 | +0.79 ± <0.01 | +0.80 | no |
| Sb 3d | F1-14 | Sb9 | 1 | KSbO3 | +1.03 ± <0.01 | +1.11 | yes |
| Sb 3d | F1-14 | Sb10 | 1 | KSbO3 | +0.94 ± <0.01 | +1.00 | no |
| Sb 3d | F1-14 | Sb11 | 1 | KSbO3 | +0.89 ± <0.01 | +0.95 | yes |
| Sb 3d | F1-14 | Sb12 | 1 | KSbO3 | +0.90 ± <0.01 | +0.95 | no |
| Sb 3d | F1-3 | Sb1 | 1 | KSbO3 | +0.90 ± 0.01 | +0.96 | no |
| Sb 3d | F1-3 | Sb2 | 1 | KSbO3 | +1.04 ± 0.01 | +1.10 | no |
| Sb 3d | F1-3 | Sb3 | 1 | KSbO3 | +0.88 ± 0.01 | +0.91 | no |
| Sb 3d | F1-3 | Sb4 | 1 | KSbO3 | +1.00 ± 0.01 | +1.06 | no |
| Sb 3d | F1-3 | Sb5 | 1 | KSbO3 | +0.90 ± 0.01 | +0.92 | no |
| Sb 3d | F1-3 | Sb6 | 1 | KSbO3 | +0.86 ± 0.01 | +0.89 | no |
| Sb 3d | F1-3 | Sb7 | 1 | KSbO3 | +0.96 ± 0.01 | +1.02 | yes |
| Sb 3d | F1-3 | Sb8 | 1 | KSbO3 | +0.85 ± 0.01 | +0.88 | yes |
| Sb 3d | F1-3 | Sb9 | 1 | KSbO3 | +1.13 ± 0.01 | +1.24 | yes |
| Sb 3d | F1-3 | Sb10 | 1 | KSbO3 | +1.02 ± 0.01 | +1.08 | no |
| Sb 3d | F1-3 | Sb11 | 1 | KSbO3 | +1.01 ± 0.01 | +1.07 | no |
| Sb 3d | F1-3 | Sb12 | 1 | KSbO3 | +0.95 ± 0.01 | +1.01 | no |
| Sb 3d | KSb5O13 | Sb1 | 4 | KSbO3 | +0.72 ± 0.02 | +0.79 | no |
| Sb 3d | KSb5O13 | Sb2 | 2 | KSbO3 | +0.84 ± 0.02 | +0.90 | yes |
| Sb 3d | KSb5O13 | Sb3 | 4 | KSbO3 | +0.36 ± 0.01 | +0.45 | yes |
| Sb 3d | TlSbO4 | Sb1 | 4 | KSbO3 | -0.16 ± <0.01 | +0.21 | yes |
| Sb 3d | TlSbO3 | Sb1 | 2 | KSbO3 | +0.94 ± 0.01 | +1.14 | yes |
| Au 4f | F1-14 | Au1 | 1 | Au | -0.62 ± 0.01 | -1.93 | yes |
| Au 4f | F1-14 | Au2 | 1 | Au | -0.43 ± 0.04 | -1.62 | yes |
| Au 4f | F1-3 | Au1 | 1 | Au | -0.55 ± 0.01 | -1.87 | yes |
| Au 4f | F1-3 | Au2 | 1 | Au | -0.41 ± 0.03 | -1.67 | yes |
| Tl 4f | F1-14 | Tl1 | 1 | TlSbO4 | +0.74 ± 0.02 | +0.25 | yes |
| Tl 4f | F1-14 | Tl2 | 1 | TlSbO4 | +0.91 ± 0.02 | +0.36 | yes |
| Tl 4f | F1-3 | Tl1 | 1 | TlSbO4 | +0.90 ± 0.02 | +0.39 | yes |
| Tl 4f | F1-3 | Tl2 | 1 | TlSbO4 | +0.81 ± 0.02 | +0.26 | yes |
| Tl 4f | TlSbO3 | Tl1 | 2 | TlSbO4 | +1.22 ± 0.02 | +0.74 | yes |

The spacing of two elements' lines needs no valence top, and no correction for images while both holes stay compact, so its change from a competing phase is the surer mark. Its error bar is how much the same change, taken from the depths alone, differs in LAK.

| Lines | Phase | Competing phase | Difference of the mean sums (eV) | The same in the competing phase (eV) | Change (eV) |
| --- | --- | --- | --- | --- | --- |
| K 2p − O 1s | F1-14 | KSbO3 | -10.911 | -10.550 | -0.36 ± 0.02 |
| K 2p − O 1s | F1-14 | KSb5O13 | -10.911 | -12.159 | +1.25 ± 0.01 |
| K 2p − O 1s | F1-3 | KSbO3 | -10.869 | -10.550 | -0.32 ± 0.01 |
| K 2p − O 1s | F1-3 | KSb5O13 | -10.869 | -12.159 | +1.29 ± 0.02 |
| Sb 3d − O 1s | F1-14 | KSbO3 | -149.692 | -149.630 | -0.06 ± 0.01 |
| Sb 3d − O 1s | F1-14 | KSb5O13 | -149.692 | -149.584 | -0.11 ± 0.02 |
| Sb 3d − O 1s | F1-14 | TlSbO4 | -149.692 | -149.392 | -0.30 ± 0.06 |
| Sb 3d − O 1s | F1-14 | TlSbO3 | -149.692 | -149.645 | -0.05 ± 0.01 |
| Sb 3d − O 1s | F1-3 | KSbO3 | -149.679 | -149.630 | -0.05 ± 0.01 |
| Sb 3d − O 1s | F1-3 | KSb5O13 | -149.679 | -149.584 | -0.09 ± 0.02 |
| Sb 3d − O 1s | F1-3 | TlSbO4 | -149.679 | -149.392 | -0.29 ± 0.06 |
| Sb 3d − O 1s | F1-3 | TlSbO3 | -149.679 | -149.645 | -0.03 ± 0.01 |
| Tl 4f − O 1s | F1-14 | TlSbO4 | -118.341 | -117.831 | -0.51 ± 0.05 |
| Tl 4f − O 1s | F1-14 | TlSbO3 | -118.341 | -117.956 | -0.38 ± 0.01 |
| Tl 4f − O 1s | F1-3 | TlSbO4 | -118.376 | -117.831 | -0.55 ± 0.05 |
| Tl 4f − O 1s | F1-3 | TlSbO3 | -118.376 | -117.956 | -0.42 ± 0.01 |
| Sb 3d − K 2p | F1-14 | KSbO3 | -138.781 | -139.080 | +0.30 ± 0.01 |
| Sb 3d − K 2p | F1-14 | KSb5O13 | -138.781 | -137.425 | -1.36 ± 0.03 |
| Sb 3d − K 2p | F1-3 | KSbO3 | -138.810 | -139.080 | +0.27 ± <0.01 |
| Sb 3d − K 2p | F1-3 | KSb5O13 | -138.810 | -137.425 | -1.38 ± 0.04 |
| Tl 4f − Sb 3d | F1-14 | TlSbO4 | 31.351 | 31.561 | -0.21 ± 0.02 |
| Tl 4f − Sb 3d | F1-14 | TlSbO3 | 31.351 | 31.689 | -0.34 ± 0.01 |
| Tl 4f − Sb 3d | F1-3 | TlSbO4 | 31.302 | 31.561 | -0.26 ± 0.01 |
| Tl 4f − Sb 3d | F1-3 | TlSbO3 | 31.302 | 31.689 | -0.39 ± <0.01 |

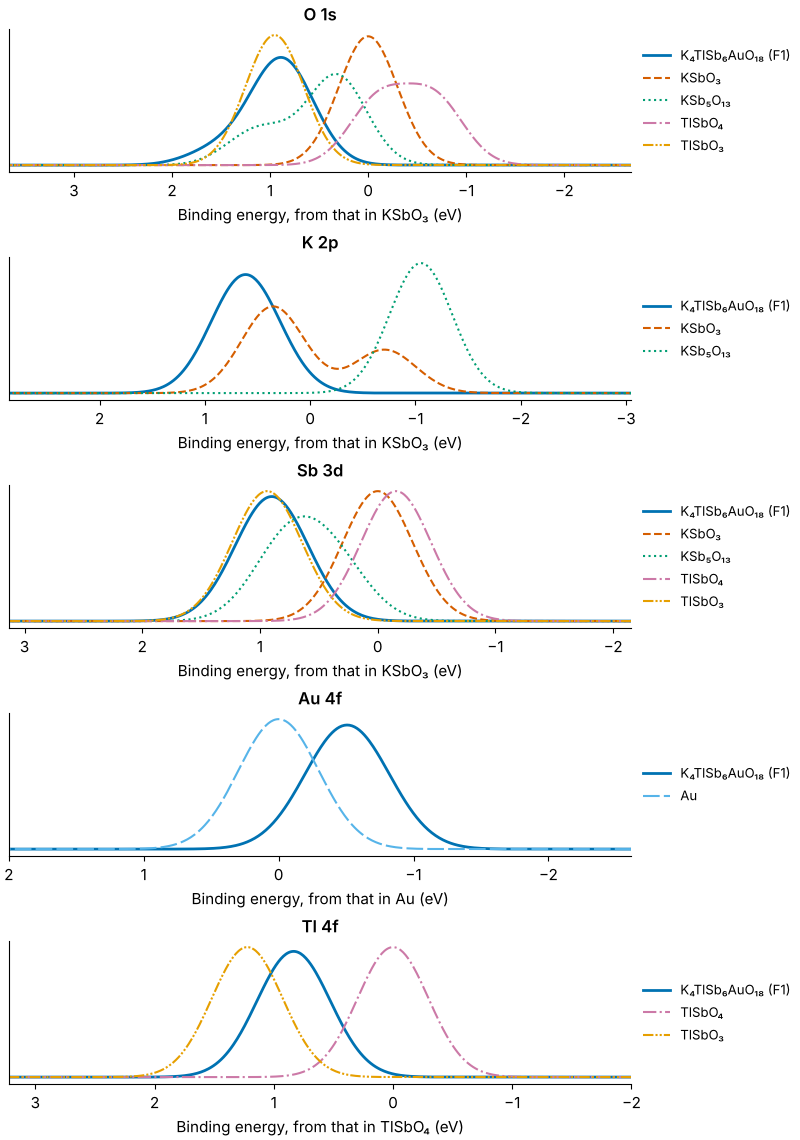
The core-level photoemission lines of K4TlSb6AuO18 (F1) and of its competing phases, with a core hole, in r²SCAN. Each crystal's energies are counted from its own valence top, or Fermi level if it has no gap, so unless both are metals, an offset between two crystals' lines includes the difference between those zeros. Each panel's zero is the mean line of the phase that its axis names. Lines are drawn 0.7 eV wide, without spin–orbit partners or satellites.

### Wall times

Each is the whole time from the start to the converged result. Like runs can differ several times over from one machine to another.

```
VASP, r²SCAN, core levels, K4TlSb6AuO18 (F1-14), 60 atoms, 500 eV, 3×3×2 k-points: 47.6 min on 16 virtual CPU cores (AMD EPYC)
VASP, LAK, core levels, K4TlSb6AuO18 (F1-14), 60 atoms, 500 eV, 3×3×2 k-points: 43.1 min on 16 virtual CPU cores (Intel(R) Xeon(R) Processor)
VASP, r²SCAN, permittivity, K4TlSb6AuO18 (F1-14), 60 atoms, 450 eV, 4×4×2 k-points: 18.0 min on 60 virtual CPU cores (AMD EPYC)
VASP, r²SCAN, ground state, a hole in O3's 1s and its K edge, K4TlSb6AuO18 (F1-14), 60 atoms, 450 eV, 2×2×2 k-points, then 704 bands on 3×3×2: 15.3 min on 16 virtual CPU cores (AMD EPYC)
VASP, r²SCAN, ground state, a hole in O10's 1s and its K edge, K4TlSb6AuO18 (F1-14), 60 atoms, 450 eV, 2×2×2 k-points, then 704 bands on 3×3×2: 8.4 min on 16 virtual CPU cores (AMD EPYC)
VASP, r²SCAN, ground state, a hole in O12's 1s and its K edge, K4TlSb6AuO18 (F1-14), 60 atoms, 450 eV, 2×2×2 k-points, then 704 bands on 3×3×2: 10.9 min on 16 virtual CPU cores (AMD EPYC)
VASP, r²SCAN, ground state, a hole in O21's 1s and its K edge, K4TlSb6AuO18 (F1-14), 60 atoms, 450 eV, 2×2×2 k-points, then 704 bands on 3×3×2: 16.5 min on 16 virtual CPU cores (AMD EPYC)
VASP, r²SCAN, ground state, a hole in O29's 1s and its K edge, K4TlSb6AuO18 (F1-14), 60 atoms, 450 eV, 2×2×2 k-points, then 704 bands on 3×3×2: 15.0 min on 16 virtual CPU cores (AMD EPYC)
VASP, r²SCAN, ground state, a hole in O36's 1s and its K edge, K4TlSb6AuO18 (F1-14), 60 atoms, 450 eV, 2×2×2 k-points, then 704 bands on 3×3×2: 9.9 min on 16 virtual CPU cores (AMD EPYC)
VASP, r²SCAN, ground state and a hole in K2's 2p, K4TlSb6AuO18 (F1-14), 60 atoms, 450 eV, 2×2×2 k-points: 5.4 min on 16 virtual CPU cores (AMD EPYC)
VASP, r²SCAN, ground state and a hole in K3's 2p, K4TlSb6AuO18 (F1-14), 60 atoms, 450 eV, 2×2×2 k-points: 5.6 min on 16 virtual CPU cores (AMD EPYC)
VASP, r²SCAN, ground state and a hole in K4's 2p, K4TlSb6AuO18 (F1-14), 60 atoms, 450 eV, 2×2×2 k-points: 4.6 min on 16 virtual CPU cores (AMD EPYC)
VASP, r²SCAN, ground state and a hole in K7's 2p, K4TlSb6AuO18 (F1-14), 60 atoms, 450 eV, 2×2×2 k-points: 6.8 min on 16 virtual CPU cores (AMD EPYC)
VASP, r²SCAN, ground state and a hole in Sb3's 3d, K4TlSb6AuO18 (F1-14), 60 atoms, 450 eV, 2×2×2 k-points: 5.5 min on 16 virtual CPU cores (AMD EPYC)
VASP, r²SCAN, ground state and a hole in Sb9's 3d, K4TlSb6AuO18 (F1-14), 60 atoms, 450 eV, 2×2×2 k-points: 7.0 min on 16 virtual CPU cores (Intel(R) Xeon(R) Processor)
VASP, r²SCAN, ground state and a hole in Sb11's 3d, K4TlSb6AuO18 (F1-14), 60 atoms, 450 eV, 2×2×2 k-points: 5.8 min on 16 virtual CPU cores (AMD EPYC)
VASP, r²SCAN, ground state and a hole in Au1's 4f, K4TlSb6AuO18 (F1-14), 60 atoms, 450 eV, 2×2×2 k-points: 5.7 min on 16 virtual CPU cores (AMD EPYC)
VASP, r²SCAN, ground state and a hole in Au2's 4f, K4TlSb6AuO18 (F1-14), 60 atoms, 450 eV, 2×2×2 k-points: 5.4 min on 16 virtual CPU cores (AMD EPYC)
VASP, r²SCAN, ground state and a hole in Tl1's 4f, K4TlSb6AuO18 (F1-14), 60 atoms, 450 eV, 2×2×2 k-points: 7.4 min on 16 virtual CPU cores (AMD EPYC)
VASP, r²SCAN, ground state and a hole in Tl2's 4f, K4TlSb6AuO18 (F1-14), 60 atoms, 450 eV, 2×2×2 k-points: 8.3 min on 16 virtual CPU cores (Intel(R) Xeon(R) Processor)
VASP, r²SCAN, core levels, K4TlSb6AuO18 (F1-3), 60 atoms, 500 eV, 3×3×2 k-points: 31.1 min on 16 virtual CPU cores (AMD EPYC)
VASP, LAK, core levels, K4TlSb6AuO18 (F1-3), 60 atoms, 500 eV, 3×3×2 k-points: 23.1 min on 16 virtual CPU cores (AMD EPYC)
VASP, r²SCAN, permittivity, K4TlSb6AuO18 (F1-3), 60 atoms, 450 eV, 4×4×2 k-points: 13.2 min on 60 virtual CPU cores (Intel(R) Xeon(R) Processor)
VASP, r²SCAN, ground state, a hole in O3's 1s and its K edge, K4TlSb6AuO18 (F1-3), 60 atoms, 450 eV, 2×2×2 k-points, then 704 bands on 3×3×2: 8.9 min on 16 virtual CPU cores (AMD EPYC)
VASP, r²SCAN, ground state, a hole in O10's 1s and its K edge, K4TlSb6AuO18 (F1-3), 60 atoms, 450 eV, 2×2×2 k-points, then 704 bands on 3×3×2: 9.6 min on 16 virtual CPU cores (AMD EPYC)
VASP, r²SCAN, ground state, a hole in O15's 1s and its K edge, K4TlSb6AuO18 (F1-3), 60 atoms, 450 eV, 2×2×2 k-points, then 704 bands on 3×3×2: 10.9 min on 16 virtual CPU cores (AMD EPYC)
VASP, r²SCAN, ground state, a hole in O21's 1s and its K edge, K4TlSb6AuO18 (F1-3), 60 atoms, 450 eV, 2×2×2 k-points, then 704 bands on 3×3×2: 11.3 min on 16 virtual CPU cores (AMD EPYC)
VASP, r²SCAN, ground state, a hole in O24's 1s and its K edge, K4TlSb6AuO18 (F1-3), 60 atoms, 450 eV, 2×2×2 k-points, then 704 bands on 3×3×2: 13.6 min on 16 virtual CPU cores (AMD EPYC)
VASP, r²SCAN, ground state, a hole in O33's 1s and its K edge, K4TlSb6AuO18 (F1-3), 60 atoms, 450 eV, 2×2×2 k-points, then 704 bands on 3×3×2: 9.8 min on 16 virtual CPU cores (AMD EPYC)
VASP, r²SCAN, ground state, a hole in O34's 1s and its K edge, K4TlSb6AuO18 (F1-3), 60 atoms, 450 eV, 2×2×2 k-points, then 704 bands on 3×3×2: 8.6 min on 16 virtual CPU cores (AMD EPYC)
VASP, r²SCAN, ground state, a hole in O36's 1s and its K edge, K4TlSb6AuO18 (F1-3), 60 atoms, 450 eV, 2×2×2 k-points, then 704 bands on 3×3×2: 10.0 min on 16 virtual CPU cores (AMD EPYC)
VASP, r²SCAN, ground state and a hole in K1's 2p, K4TlSb6AuO18 (F1-3), 60 atoms, 450 eV, 2×2×2 k-points: 6.0 min on 16 virtual CPU cores (AMD EPYC)
VASP, r²SCAN, ground state and a hole in K4's 2p, K4TlSb6AuO18 (F1-3), 60 atoms, 450 eV, 2×2×2 k-points: 5.1 min on 16 virtual CPU cores (AMD EPYC)
VASP, r²SCAN, ground state and a hole in K6's 2p, K4TlSb6AuO18 (F1-3), 60 atoms, 450 eV, 2×2×2 k-points: 7.1 min on 16 virtual CPU cores (AMD EPYC)
VASP, r²SCAN, ground state and a hole in K7's 2p, K4TlSb6AuO18 (F1-3), 60 atoms, 450 eV, 2×2×2 k-points: 5.5 min on 16 virtual CPU cores (AMD EPYC)
VASP, r²SCAN, ground state and a hole in Sb7's 3d, K4TlSb6AuO18 (F1-3), 60 atoms, 450 eV, 2×2×2 k-points: 5.5 min on 16 virtual CPU cores (AMD EPYC)
VASP, r²SCAN, ground state and a hole in Sb8's 3d, K4TlSb6AuO18 (F1-3), 60 atoms, 450 eV, 2×2×2 k-points: 7.5 min on 16 virtual CPU cores (AMD EPYC)
VASP, r²SCAN, ground state and a hole in Sb9's 3d, K4TlSb6AuO18 (F1-3), 60 atoms, 450 eV, 2×2×2 k-points: 7.2 min on 16 virtual CPU cores (AMD EPYC)
VASP, r²SCAN, ground state and a hole in Au1's 4f, K4TlSb6AuO18 (F1-3), 60 atoms, 450 eV, 2×2×2 k-points: 5.8 min on 16 virtual CPU cores (AMD EPYC)
VASP, r²SCAN, ground state and a hole in Au2's 4f, K4TlSb6AuO18 (F1-3), 60 atoms, 450 eV, 2×2×2 k-points: 6.2 min on 16 virtual CPU cores (AMD EPYC)
VASP, r²SCAN, ground state and a hole in Tl1's 4f, K4TlSb6AuO18 (F1-3), 60 atoms, 450 eV, 2×2×2 k-points: 7.0 min on 16 virtual CPU cores (AMD EPYC)
VASP, r²SCAN, ground state and a hole in Tl2's 4f, K4TlSb6AuO18 (F1-3), 60 atoms, 450 eV, 2×2×2 k-points: 5.9 min on 16 virtual CPU cores (AMD EPYC)
VASP, r²SCAN, core levels, KSbO3, 60 atoms, 500 eV, 3×3×3 k-points: 11.5 min on 16 virtual CPU cores (AMD EPYC)
VASP, LAK, core levels, KSbO3, 60 atoms, 500 eV, 3×3×3 k-points: 8.6 min on 16 virtual CPU cores (AMD EPYC)
VASP, r²SCAN, permittivity, KSbO3, 60 atoms, 450 eV, 3×3×3 k-points: 4.9 min on 16 virtual CPU cores (AMD EPYC)
VASP, r²SCAN, ground state, a hole in O1's 1s and its K edge, KSbO3, 60 atoms, 450 eV, 2×2×2 k-points, then 688 bands on 3×3×3: 17.0 min on 16 virtual CPU cores (AMD EPYC)
VASP, r²SCAN, ground state and a hole in K1's 2p, KSbO3, 60 atoms, 450 eV, 2×2×2 k-points: 2.8 min on 16 virtual CPU cores (AMD EPYC)
VASP, r²SCAN, ground state and a hole in K2's 2p, KSbO3, 60 atoms, 450 eV, 2×2×2 k-points: 4.9 min on 16 virtual CPU cores (AMD EPYC)
VASP, r²SCAN, ground state and a hole in Sb1's 3d, KSbO3, 60 atoms, 450 eV, 2×2×2 k-points: 6.2 min on 16 virtual CPU cores (Intel(R) Xeon(R) Processor)
VASP, r²SCAN, core levels, KSb5O13, 38 atoms, 500 eV, 5×5×2 k-points: 8.6 min on 16 virtual CPU cores (AMD EPYC)
VASP, LAK, core levels, KSb5O13, 38 atoms, 500 eV, 5×5×2 k-points: 26.5 min on 16 virtual CPU cores (AMD EPYC)
VASP, r²SCAN, permittivity, KSb5O13, 38 atoms, 450 eV, 5×5×2 k-points: 6.3 min on 16 virtual CPU cores (AMD EPYC)
VASP, r²SCAN, ground state, a hole in O1's 1s and its K edge, KSb5O13, 114 atoms, 450 eV, 3×2×2 k-points, then 1200 bands on 3×3×2: 13.6 min on 60 virtual CPU cores (AMD EPYC)
VASP, r²SCAN, ground state, a hole in O2's 1s and its K edge, KSb5O13, 114 atoms, 450 eV, 3×2×2 k-points, then 1200 bands on 3×3×2: 15.0 min on 60 virtual CPU cores (AMD EPYC)
VASP, r²SCAN, ground state, a hole in O3's 1s and its K edge, KSb5O13, 114 atoms, 450 eV, 3×2×2 k-points, then 1200 bands on 3×3×2: 26.9 min on 60 virtual CPU cores (Intel(R) Xeon(R) Processor)
VASP, r²SCAN, ground state, a hole in O4's 1s and its K edge, KSb5O13, 114 atoms, 450 eV, 3×2×2 k-points, then 1200 bands on 3×3×2: 18.6 min on 60 virtual CPU cores (AMD EPYC)
VASP, r²SCAN, ground state and a hole in K1's 2p, KSb5O13, 114 atoms, 450 eV, 3×2×2 k-points: 41.7 min on 16 virtual CPU cores (AMD EPYC)
VASP, r²SCAN, ground state and a hole in Sb2's 3d, KSb5O13, 114 atoms, 450 eV, 3×2×2 k-points: 35.1 min on 16 virtual CPU cores (AMD EPYC)
VASP, r²SCAN, ground state and a hole in Sb3's 3d, KSb5O13, 114 atoms, 450 eV, 3×2×2 k-points: 24.3 min on 16 virtual CPU cores (AMD EPYC)
VASP, r²SCAN, core levels, TlSbO4, 24 atoms, 500 eV, 5×3×3 k-points: 2.5 min on 16 virtual CPU cores (AMD EPYC)
VASP, LAK, core levels, TlSbO4, 24 atoms, 500 eV, 5×3×3 k-points: 3.9 min on 16 virtual CPU cores (AMD EPYC)
VASP, r²SCAN, permittivity, TlSbO4, 24 atoms, 450 eV, 6×5×5 k-points: 6.8 min on 16 virtual CPU cores (AMD EPYC)
VASP, r²SCAN, ground state, a hole in O1's 1s and its K edge, TlSbO4, 48 atoms, 450 eV, 3×3×3 k-points, then 480 bands on 4×3×4: 15.0 min on 16 virtual CPU cores (AMD EPYC)
VASP, r²SCAN, ground state, a hole in O2's 1s and its K edge, TlSbO4, 48 atoms, 450 eV, 3×3×3 k-points, then 480 bands on 4×3×4: 8.5 min on 16 virtual CPU cores (AMD EPYC)
VASP, r²SCAN, ground state, a hole in O3's 1s and its K edge, TlSbO4, 48 atoms, 450 eV, 3×3×3 k-points, then 480 bands on 4×3×4: 15.1 min on 16 virtual CPU cores (AMD EPYC)
VASP, r²SCAN, ground state and a hole in Sb1's 3d, TlSbO4, 48 atoms, 450 eV, 3×3×3 k-points: 4.8 min on 16 virtual CPU cores (AMD EPYC)
VASP, r²SCAN, ground state and a hole in Tl1's 4f, TlSbO4, 48 atoms, 450 eV, 3×3×3 k-points: 4.2 min on 16 virtual CPU cores (AMD EPYC)
VASP, r²SCAN, core levels, TlSbO3, 10 atoms, 500 eV, 6×5×4 k-points: 2.0 min on 16 virtual CPU cores (AMD EPYC)
VASP, LAK, core levels, TlSbO3, 10 atoms, 500 eV, 6×5×4 k-points: 2.6 min on 16 virtual CPU cores (Intel(R) Xeon(R) Processor)
VASP, r²SCAN, permittivity, TlSbO3, 10 atoms, 450 eV, 7×6×4 k-points: 2.9 min on 16 virtual CPU cores (AMD EPYC)
VASP, r²SCAN, ground state, a hole in O1's 1s and its K edge, TlSbO3, 40 atoms, 450 eV, 2×2×2 k-points, then 496 bands on 3×3×3: 8.7 min on 16 virtual CPU cores (AMD EPYC)
VASP, r²SCAN, ground state and a hole in Sb1's 3d, TlSbO3, 40 atoms, 450 eV, 2×2×2 k-points: 2.5 min on 16 virtual CPU cores (AMD EPYC)
VASP, r²SCAN, ground state and a hole in Tl1's 4f, TlSbO3, 40 atoms, 450 eV, 2×2×2 k-points: 2.6 min on 16 virtual CPU cores (AMD EPYC)
VASP, r²SCAN, core levels, Au, 1 atoms, 500 eV, 14×14×14 k-points: 0.20 min on 16 virtual CPU cores (Intel(R) Xeon(R) Processor)
VASP, LAK, core levels, Au, 1 atoms, 500 eV, 14×14×14 k-points: 0.25 min on 16 virtual CPU cores (Intel(R) Xeon(R) Processor @ 2.80GHz)
VASP, r²SCAN, ground state and a hole in Au1's 4f, Au, 27 atoms, 450 eV, 5×5×5 k-points: 7.5 min on 16 virtual CPU cores (Intel(R) Xeon(R) Processor)
```

## Valence photoemission of K4TlSb6AuO18, polymorph F1

An X-ray ejects a valence electron from close to a nucleus, where its orbital is much as in the free atom. So the spectrum is the density of filled states, with each element's s, p, d and f parts weighted by that atomic shell's cross-section: I(E) = Σ (σ/s) × D(E), with s the share that is explained below. The weights fall at different rates as the photons harden, so two photon energies tell the orbitals apart.

The states are from r²SCAN, at a cutoff of 500 eV, on the structure that r²SCAN+rVV10 relaxed, and are repeated in LAK, a meta-GGA of another design, for an error bar. Their energies are Kohn–Sham levels, which put localised bands at too small a binding energy. Spin–orbit splitting, satellites, lifetimes and the angle of emission are left out. Spectra are broadened to 0.6 eV at half height.

A cross-section is for a whole electron, while D(E) counts only the part of each state that lies inside the atoms' spheres. So each cross-section is divided by the share of the free atom's orbital that lies inside the same sphere. That is rough where the share is small, as for a cation's empty outer shells.

Nothing bound by more than 34 eV is shown.

Orderings of polymorph F1: F1-14, P1, 60 atoms, standing for orderings with 64% of the polymorph's weight at 300 K; F1-3, P1, 60 atoms, standing for orderings with 26% of the polymorph's weight at 300 K. Taken as metals: Au.

For reference, KSbO3, KSb5O13, TlSbO4, TlSbO3 and Au are relaxed in the same way and put through the same calculation. They made up the lowest mixture of competing phases at 0 K in the learned potential of the structure search. DFT may favour another mixture, so a sample that split could hold other phases, with other spectra.

The cross-sections are calculated for free atoms in their ground configurations, in the Hartree–Fock–Slater model, without relativity. For each electron of a shell l they are σ = (4π²αω/3)[l R(l − 1)² + (l + 1) R(l + 1)²]/(2l + 1), with R the radial dipole integral to the continuum. Each orbital is given the cross-section of the element's outermost shell of that kind. Where the filled s or p shell beneath is in the valence too, states within 6 eV of that deep band's peak are given the deep shell's cross-section instead. A d or f part with no such shell in the valence is mostly the neighbours' tails, and gets no weight.

| Shell | Level in the free atom (eV) | Barns per electron at 1.5 keV | Barns per electron at 6 keV | Radius set for the sphere (Å) | Share inside it |
| --- | --- | --- | --- | --- | --- |
| O 2s | -29.2 | 934 | 18.3 | 0.85 | 0.85 |
| O 2p | -14.2 | 63.5 | 0.31 | 0.85 | 0.778 |
| K 4s | -4.2 | 92.7 | 3.65 | 1.45 | 0.0918 |
| K 3s | -40.2 | 1890 | 75.2 | 1.45 | 0.992 |
| K 4p | -2.7 | 19.1 | 0.226 | 1.45 | 0.0236 |
| K 3p | -23.6 | 799 | 9.34 | 1.45 | 0.975 |
| K 3d | -1.8 | 2.96 | 0.00784 | 1.45 | 0.185 |
| Sb 5s | -14.9 | 737 | 50.7 | 1.39 | 0.737 |
| Sb 5p | -7.3 | 516 | 23.3 | 1.39 | 0.503 |
| Sb 4d | -43.0 | 4230 | 58.2 | 1.39 | 0.998 |
| Au 6s | -6.5 | 273 | 21.2 | 1.36 | 0.304 |
| Au 5d | -12.6 | 2590 | 94.9 | 1.36 | 0.938 |
| Tl 6s | -10.0 | 470 | 36.6 | 1.45 | 0.576 |
| Tl 5d | -24.0 | 3410 | 132 | 1.45 | 0.985 |
| Tl 6p | -4.6 | 237 | 17.1 | 1.45 | 0.273 |
| Au 6p | -3.3 | 84.4 | 5.98 | 1.36 | 0.0732 |

### K4TlSb6AuO18, polymorph F1, ordering F1-14

In r²SCAN, on a 4×4×2 mesh, the highest filled level is at 3.0895 eV. The settings and the last cycles are below, and then, as a sample of VASP's projections, those of the highest filled band at the first k-point. The atoms are 36 O, 8 K, 12 Sb, 2 Au, 2 Tl, in that order.

```
ENCUT = 500
ISMEAR = 0
SIGMA = 0.03
METAGGA = R2SCAN
LORBIT = 1
RWIGS = 0.85 1.45 1.39 1.36 1.45

       N       E                     dE             d eps       ncg     rms          rms(c)
DAV:   8    -0.893825387415E+03   -0.18910E-03   -0.22682E-03 20432   0.383E-01    0.741E-02
DAV:   9    -0.893825391446E+03   -0.40308E-05   -0.34440E-04 13592   0.201E-01
   1 F= -.89382539E+03 E0= -.89382539E+03  d E =-.717186E-53

band   268 # energy    3.01888405 # occ.  2.00000000
ion      s     py     pz     px    dxy    dyz    dz2    dxz  x2-y2  fy3x2   fxyz   fyz2    fz3   fxz2   fzx2    fx3    tot
    1  0.000  0.000  0.003  0.000  0.000  0.000  0.000  0.000  0.000  0.000  0.000  0.000  0.000  0.000  0.000  0.000  0.003
    2  0.000  0.000  0.005  0.000  0.000  0.000  0.000  0.000  0.000  0.000  0.000  0.000  0.000  0.000  0.000  0.000  0.005
    3  0.000  0.003  0.005  0.000  0.000  0.000  0.000  0.000  0.000  0.000  0.000  0.000  0.000  0.000  0.000  0.000  0.008
    4  0.000  0.000  0.000  0.000  0.000  0.000  0.000  0.000  0.000  0.000  0.000  0.000  0.000  0.000  0.000  0.000  0.000
    5  0.000  0.001  0.007  0.001  0.000  0.000  0.000  0.000  0.000  0.000  0.000  0.000  0.000  0.000  0.000  0.000  0.009
    6  0.000  0.002  0.001  0.000  0.000  0.000  0.000  0.000  0.000  0.000  0.000  0.000  0.000  0.000  0.000  0.000  0.003
    7  0.000  0.000  0.001  0.000  0.000  0.000  0.000  0.000  0.000  0.000  0.000  0.000  0.000  0.000  0.000  0.000  0.001
    8  0.000  0.000  0.002  0.000  0.000  0.000  0.000  0.000  0.000  0.000  0.000  0.000  0.000  0.000  0.000  0.000  0.002
    9  0.000  0.000  0.002  0.000  0.000  0.000  0.000  0.000  0.000  0.000  0.000  0.000  0.000  0.000  0.000  0.000  0.002
   10  0.002  0.001  0.011  0.011  0.000  0.000  0.000  0.000  0.000  0.000  0.000  0.000  0.000  0.000  0.000  0.000  0.024
   11  0.000  0.000  0.000  0.001  0.000  0.000  0.000  0.000  0.000  0.000  0.000  0.000  0.000  0.000  0.000  0.000  0.001
   12  0.001  0.016  0.014  0.000  0.000  0.000  0.000  0.000  0.000  0.000  0.000  0.000  0.000  0.000  0.000  0.000  0.031
   13  0.000  0.000  0.001  0.001  0.000  0.000  0.000  0.000  0.000  0.000  0.000  0.000  0.000  0.000  0.000  0.000  0.002
   14  0.000  0.000  0.002  0.004  0.000  0.000  0.000  0.000  0.000  0.000  0.000  0.000  0.000  0.000  0.000  0.000  0.006
   15  0.000  0.001  0.000  0.000  0.000  0.000  0.000  0.000  0.000  0.000  0.000  0.000  0.000  0.000  0.000  0.000  0.001
   16  0.000  0.002  0.010  0.003  0.000  0.000  0.000  0.000  0.000  0.000  0.000  0.000  0.000  0.000  0.000  0.000  0.015
   17  0.000  0.000  0.001  0.000  0.000  0.000  0.000  0.000  0.000  0.000  0.000  0.000  0.000  0.000  0.000  0.000  0.001
   18  0.000  0.000  0.003  0.000  0.000  0.000  0.000  0.000  0.000  0.000  0.000  0.000  0.000  0.000  0.000  0.000  0.004
   19  0.000  0.000  0.000  0.001  0.000  0.000  0.000  0.000  0.000  0.000  0.000  0.000  0.000  0.000  0.000  0.000  0.001
   20  0.000  0.000  0.000  0.000  0.000  0.000  0.000  0.000  0.000  0.000  0.000  0.000  0.000  0.000  0.000  0.000  0.001
   21  0.000  0.000  0.000  0.000  0.000  0.000  0.000  0.000  0.000  0.000  0.000  0.000  0.000  0.000  0.000  0.000  0.000
   22  0.000  0.000  0.003  0.001  0.000  0.000  0.000  0.000  0.000  0.000  0.000  0.000  0.000  0.000  0.000  0.000  0.004
   23  0.004  0.001  0.035  0.009  0.000  0.000  0.000  0.000  0.000  0.000  0.000  0.000  0.000  0.000  0.000  0.000  0.049
   24  0.000  0.000  0.007  0.000  0.000  0.000  0.000  0.000  0.000  0.000  0.000  0.000  0.000  0.000  0.000  0.000  0.007
   25  0.000  0.005  0.005  0.024  0.000  0.000  0.000  0.000  0.000  0.000  0.000  0.000  0.000  0.000  0.000  0.000  0.034
   26  0.000  0.000  0.006  0.001  0.000  0.000  0.000  0.000  0.000  0.000  0.000  0.000  0.000  0.000  0.000  0.000  0.008
   27  0.002  0.002  0.036  0.001  0.000  0.000  0.000  0.000  0.000  0.000  0.000  0.000  0.000  0.000  0.000  0.000  0.041
   28  0.000  0.001  0.000  0.001  0.000  0.000  0.000  0.000  0.000  0.000  0.000  0.000  0.000  0.000  0.000  0.000  0.002
   29  0.000  0.000  0.000  0.000  0.000  0.000  0.000  0.000  0.000  0.000  0.000  0.000  0.000  0.000  0.000  0.000  0.001
   30  0.000  0.001  0.004  0.000  0.000  0.000  0.000  0.000  0.000  0.000  0.000  0.000  0.000  0.000  0.000  0.000  0.005
   31  0.000  0.000  0.003  0.000  0.000  0.000  0.000  0.000  0.000  0.000  0.000  0.000  0.000  0.000  0.000  0.000  0.004
   32  0.000  0.000  0.000  0.000  0.000  0.000  0.000  0.000  0.000  0.000  0.000  0.000  0.000  0.000  0.000  0.000  0.001
   33  0.000  0.003  0.009  0.000  0.000  0.000  0.000  0.000  0.000  0.000  0.000  0.000  0.000  0.000  0.000  0.000  0.013
   34  0.000  0.000  0.002  0.001  0.000  0.000  0.000  0.000  0.000  0.000  0.000  0.000  0.000  0.000  0.000  0.000  0.003
   35  0.000  0.000  0.014  0.002  0.000  0.000  0.000  0.000  0.000  0.000  0.000  0.000  0.000  0.000  0.000  0.000  0.016
   36  0.001  0.000  0.008  0.000  0.000  0.000  0.000  0.000  0.000  0.000  0.000  0.000  0.000  0.000  0.000  0.000  0.009
   37  0.000  0.000  0.000  0.000  0.000  0.000  0.000  0.000  0.000  0.000  0.000  0.000  0.000  0.000  0.000  0.000  0.001
   38  0.000  0.000  0.000  0.000  0.000  0.000  0.000  0.000  0.000  0.000  0.000  0.000  0.000  0.000  0.000  0.000  0.000
   39  0.000  0.000  0.000  0.000  0.000  0.000  0.000  0.000  0.000  0.000  0.000  0.000  0.000  0.000  0.000  0.000  0.000
   40  0.000  0.000  0.000  0.000  0.000  0.000  0.000  0.000  0.000  0.000  0.000  0.000  0.000  0.000  0.000  0.000  0.001
   41  0.000  0.000  0.000  0.000  0.000  0.000  0.000  0.000  0.000  0.000  0.000  0.000  0.000  0.000  0.000  0.000  0.000
   42  0.000  0.000  0.000  0.000  0.000  0.000  0.000  0.000  0.000  0.000  0.000  0.000  0.000  0.000  0.000  0.000  0.001
   43  0.000  0.000  0.000  0.000  0.000  0.000  0.000  0.000  0.000  0.000  0.000  0.000  0.000  0.000  0.000  0.000  0.001
   44  0.000  0.000  0.000  0.000  0.000  0.000  0.000  0.000  0.000  0.000  0.000  0.000  0.000  0.000  0.000  0.000  0.000
   45  0.000  0.000  0.000  0.000  0.000  0.000  0.000  0.000  0.000  0.000  0.001  0.000  0.000  0.000  0.000  0.000  0.004
   46  0.000  0.000  0.000  0.000  0.000  0.000  0.000  0.000  0.000  0.000  0.000  0.000  0.000  0.000  0.000  0.000  0.001
   47  0.000  0.000  0.000  0.000  0.000  0.000  0.000  0.000  0.000  0.000  0.000  0.000  0.000  0.000  0.000  0.000  0.002
   48  0.000  0.000  0.000  0.000  0.000  0.000  0.000  0.000  0.000  0.000  0.000  0.000  0.000  0.000  0.000  0.000  0.001
   49  0.001  0.000  0.001  0.000  0.000  0.001  0.000  0.000  0.000  0.000  0.000  0.000  0.000  0.000  0.000  0.000  0.005
   50  0.000  0.000  0.000  0.000  0.000  0.000  0.000  0.000  0.000  0.000  0.000  0.000  0.000  0.000  0.000  0.000  0.000
   51  0.001  0.000  0.001  0.001  0.001  0.001  0.000  0.001  0.000  0.000  0.000  0.000  0.000  0.000  0.000  0.000  0.006
   52  0.000  0.000  0.000  0.000  0.000  0.000  0.000  0.000  0.000  0.000  0.000  0.000  0.000  0.000  0.000  0.000  0.001
   53  0.000  0.000  0.000  0.000  0.000  0.000  0.000  0.000  0.000  0.000  0.000  0.000  0.000  0.000  0.000  0.000  0.001
   54  0.000  0.000  0.000  0.000  0.000  0.000  0.000  0.000  0.000  0.000  0.000  0.000  0.000  0.000  0.000  0.000  0.003
   55  0.000  0.000  0.000  0.001  0.000  0.000  0.000  0.000  0.000  0.000  0.000  0.000  0.000  0.000  0.000  0.000  0.002
   56  0.000  0.000  0.000  0.001  0.001  0.000  0.000  0.001  0.000  0.000  0.000  0.000  0.000  0.000  0.000  0.000  0.004
   57  0.012  0.000  0.000  0.000  0.003  0.000  0.027  0.002  0.006  0.000  0.000  0.000  0.000  0.000  0.000  0.000  0.050
   58  0.025  0.001  0.000  0.001  0.002  0.004  0.089  0.002  0.003  0.000  0.000  0.000  0.000  0.000  0.000  0.000  0.129
   59  0.198  0.003  0.001  0.000  0.000  0.000  0.001  0.000  0.000  0.000  0.000  0.000  0.000  0.000  0.000  0.000  0.203
   60  0.038  0.000  0.001  0.001  0.000  0.000  0.000  0.000  0.000  0.000  0.000  0.000  0.000  0.000  0.000  0.000  0.040
tot    0.290  0.048  0.204  0.070  0.009  0.008  0.120  0.008  0.011  0.001  0.002  0.000  0.001  0.001  0.002  0.000  0.775
```

In LAK, on a 4×4×2 mesh, the highest filled level is at 3.2158 eV. The settings and the last cycles are below, and then, as a sample of VASP's projections, those of the highest filled band at the first k-point. The atoms are 36 O, 8 K, 12 Sb, 2 Au, 2 Tl, in that order.

```
ENCUT = 500
ISMEAR = 0
SIGMA = 0.03
METAGGA = LAK
LORBIT = 1
RWIGS = 0.85 1.45 1.39 1.36 1.45

       N       E                     dE             d eps       ncg     rms          rms(c)
DAV:  11     0.299105926602E+03   -0.60380E-04   -0.96997E-05 10824   0.151E-01    0.165E-02
DAV:  12     0.299105898092E+03   -0.28510E-04   -0.47910E-05  9920   0.105E-01
   1 F= 0.29910590E+03 E0= 0.29910590E+03  d E =-.115001E-97

band   268 # energy    3.14177485 # occ.  2.00000000
ion      s     py     pz     px    dxy    dyz    dz2    dxz  x2-y2  fy3x2   fxyz   fyz2    fz3   fxz2   fzx2    fx3    tot
    1  0.000  0.000  0.003  0.000  0.000  0.000  0.000  0.000  0.000  0.000  0.000  0.000  0.000  0.000  0.000  0.000  0.003
    2  0.000  0.000  0.005  0.000  0.000  0.000  0.000  0.000  0.000  0.000  0.000  0.000  0.000  0.000  0.000  0.000  0.005
    3  0.000  0.002  0.005  0.000  0.000  0.000  0.000  0.000  0.000  0.000  0.000  0.000  0.000  0.000  0.000  0.000  0.008
    4  0.000  0.000  0.000  0.000  0.000  0.000  0.000  0.000  0.000  0.000  0.000  0.000  0.000  0.000  0.000  0.000  0.000
    5  0.000  0.001  0.007  0.001  0.000  0.000  0.000  0.000  0.000  0.000  0.000  0.000  0.000  0.000  0.000  0.000  0.008
    6  0.000  0.002  0.001  0.000  0.000  0.000  0.000  0.000  0.000  0.000  0.000  0.000  0.000  0.000  0.000  0.000  0.003
    7  0.000  0.000  0.001  0.000  0.000  0.000  0.000  0.000  0.000  0.000  0.000  0.000  0.000  0.000  0.000  0.000  0.001
    8  0.000  0.000  0.002  0.000  0.000  0.000  0.000  0.000  0.000  0.000  0.000  0.000  0.000  0.000  0.000  0.000  0.002
    9  0.000  0.000  0.002  0.000  0.000  0.000  0.000  0.000  0.000  0.000  0.000  0.000  0.000  0.000  0.000  0.000  0.002
   10  0.002  0.001  0.010  0.010  0.000  0.000  0.000  0.000  0.000  0.000  0.000  0.000  0.000  0.000  0.000  0.000  0.023
   11  0.000  0.000  0.000  0.001  0.000  0.000  0.000  0.000  0.000  0.000  0.000  0.000  0.000  0.000  0.000  0.000  0.001
   12  0.001  0.015  0.014  0.000  0.000  0.000  0.000  0.000  0.000  0.000  0.000  0.000  0.000  0.000  0.000  0.000  0.030
   13  0.000  0.000  0.001  0.001  0.000  0.000  0.000  0.000  0.000  0.000  0.000  0.000  0.000  0.000  0.000  0.000  0.002
   14  0.000  0.000  0.002  0.004  0.000  0.000  0.000  0.000  0.000  0.000  0.000  0.000  0.000  0.000  0.000  0.000  0.006
   15  0.000  0.001  0.000  0.000  0.000  0.000  0.000  0.000  0.000  0.000  0.000  0.000  0.000  0.000  0.000  0.000  0.001
   16  0.000  0.002  0.010  0.003  0.000  0.000  0.000  0.000  0.000  0.000  0.000  0.000  0.000  0.000  0.000  0.000  0.014
   17  0.000  0.000  0.001  0.000  0.000  0.000  0.000  0.000  0.000  0.000  0.000  0.000  0.000  0.000  0.000  0.000  0.001
   18  0.000  0.000  0.003  0.000  0.000  0.000  0.000  0.000  0.000  0.000  0.000  0.000  0.000  0.000  0.000  0.000  0.004
   19  0.000  0.000  0.000  0.001  0.000  0.000  0.000  0.000  0.000  0.000  0.000  0.000  0.000  0.000  0.000  0.000  0.001
   20  0.000  0.000  0.000  0.000  0.000  0.000  0.000  0.000  0.000  0.000  0.000  0.000  0.000  0.000  0.000  0.000  0.001
   21  0.000  0.000  0.000  0.000  0.000  0.000  0.000  0.000  0.000  0.000  0.000  0.000  0.000  0.000  0.000  0.000  0.000
   22  0.000  0.000  0.003  0.001  0.000  0.000  0.000  0.000  0.000  0.000  0.000  0.000  0.000  0.000  0.000  0.000  0.004
   23  0.004  0.001  0.034  0.009  0.000  0.000  0.000  0.000  0.000  0.000  0.000  0.000  0.000  0.000  0.000  0.000  0.048
   24  0.000  0.000  0.006  0.000  0.000  0.000  0.000  0.000  0.000  0.000  0.000  0.000  0.000  0.000  0.000  0.000  0.006
   25  0.000  0.005  0.004  0.024  0.000  0.000  0.000  0.000  0.000  0.000  0.000  0.000  0.000  0.000  0.000  0.000  0.033
   26  0.000  0.000  0.006  0.001  0.000  0.000  0.000  0.000  0.000  0.000  0.000  0.000  0.000  0.000  0.000  0.000  0.008
   27  0.002  0.002  0.035  0.001  0.000  0.000  0.000  0.000  0.000  0.000  0.000  0.000  0.000  0.000  0.000  0.000  0.040
   28  0.000  0.001  0.000  0.001  0.000  0.000  0.000  0.000  0.000  0.000  0.000  0.000  0.000  0.000  0.000  0.000  0.002
   29  0.000  0.000  0.000  0.000  0.000  0.000  0.000  0.000  0.000  0.000  0.000  0.000  0.000  0.000  0.000  0.000  0.001
   30  0.000  0.001  0.004  0.000  0.000  0.000  0.000  0.000  0.000  0.000  0.000  0.000  0.000  0.000  0.000  0.000  0.005
   31  0.000  0.000  0.003  0.000  0.000  0.000  0.000  0.000  0.000  0.000  0.000  0.000  0.000  0.000  0.000  0.000  0.003
   32  0.000  0.000  0.000  0.000  0.000  0.000  0.000  0.000  0.000  0.000  0.000  0.000  0.000  0.000  0.000  0.000  0.001
   33  0.000  0.003  0.009  0.000  0.000  0.000  0.000  0.000  0.000  0.000  0.000  0.000  0.000  0.000  0.000  0.000  0.012
   34  0.000  0.000  0.002  0.001  0.000  0.000  0.000  0.000  0.000  0.000  0.000  0.000  0.000  0.000  0.000  0.000  0.003
   35  0.000  0.000  0.014  0.002  0.000  0.000  0.000  0.000  0.000  0.000  0.000  0.000  0.000  0.000  0.000  0.000  0.016
   36  0.001  0.000  0.008  0.000  0.000  0.000  0.000  0.000  0.000  0.000  0.000  0.000  0.000  0.000  0.000  0.000  0.009
   37  0.000  0.000  0.000  0.000  0.000  0.000  0.000  0.000  0.000  0.000  0.000  0.000  0.000  0.000  0.000  0.000  0.001
   38  0.000  0.000  0.000  0.000  0.000  0.000  0.000  0.000  0.000  0.000  0.000  0.000  0.000  0.000  0.000  0.000  0.000
   39  0.000  0.000  0.000  0.000  0.000  0.000  0.000  0.000  0.000  0.000  0.000  0.000  0.000  0.000  0.000  0.000  0.000
   40  0.000  0.000  0.000  0.000  0.000  0.000  0.000  0.000  0.000  0.000  0.000  0.000  0.000  0.000  0.000  0.000  0.001
   41  0.000  0.000  0.000  0.000  0.000  0.000  0.000  0.000  0.000  0.000  0.000  0.000  0.000  0.000  0.000  0.000  0.000
   42  0.000  0.000  0.000  0.000  0.000  0.000  0.000  0.000  0.000  0.000  0.000  0.000  0.000  0.000  0.000  0.000  0.001
   43  0.000  0.000  0.000  0.000  0.000  0.000  0.000  0.000  0.000  0.000  0.000  0.000  0.000  0.000  0.000  0.000  0.002
   44  0.000  0.000  0.000  0.000  0.000  0.000  0.000  0.000  0.000  0.000  0.000  0.000  0.000  0.000  0.000  0.000  0.000
   45  0.000  0.000  0.000  0.000  0.000  0.000  0.000  0.000  0.000  0.000  0.001  0.000  0.000  0.000  0.000  0.000  0.004
   46  0.000  0.000  0.000  0.000  0.000  0.000  0.000  0.000  0.000  0.000  0.000  0.000  0.000  0.000  0.000  0.000  0.001
   47  0.000  0.000  0.000  0.000  0.000  0.000  0.000  0.000  0.000  0.000  0.000  0.000  0.000  0.000  0.000  0.000  0.002
   48  0.000  0.000  0.000  0.000  0.000  0.000  0.000  0.000  0.000  0.000  0.000  0.000  0.000  0.000  0.000  0.000  0.001
   49  0.001  0.000  0.001  0.000  0.000  0.001  0.000  0.000  0.000  0.000  0.000  0.000  0.000  0.000  0.000  0.000  0.004
   50  0.000  0.000  0.000  0.000  0.000  0.000  0.000  0.000  0.000  0.000  0.000  0.000  0.000  0.000  0.000  0.000  0.000
   51  0.001  0.000  0.001  0.001  0.001  0.001  0.000  0.001  0.000  0.000  0.000  0.000  0.000  0.000  0.000  0.000  0.005
   52  0.000  0.000  0.000  0.000  0.000  0.000  0.000  0.000  0.000  0.000  0.000  0.000  0.000  0.000  0.000  0.000  0.001
   53  0.000  0.000  0.000  0.000  0.000  0.000  0.000  0.000  0.000  0.000  0.000  0.000  0.000  0.000  0.000  0.000  0.001
   54  0.000  0.000  0.000  0.000  0.000  0.000  0.000  0.000  0.000  0.000  0.000  0.000  0.000  0.000  0.000  0.000  0.003
   55  0.000  0.000  0.000  0.001  0.000  0.000  0.000  0.000  0.000  0.000  0.000  0.000  0.000  0.000  0.000  0.000  0.002
   56  0.000  0.000  0.000  0.001  0.001  0.000  0.000  0.001  0.000  0.000  0.000  0.000  0.000  0.000  0.000  0.000  0.004
   57  0.013  0.000  0.000  0.000  0.003  0.000  0.031  0.002  0.006  0.000  0.000  0.000  0.000  0.000  0.000  0.000  0.056
   58  0.027  0.001  0.000  0.001  0.002  0.004  0.093  0.003  0.003  0.000  0.000  0.000  0.000  0.000  0.000  0.000  0.134
   59  0.196  0.003  0.001  0.000  0.000  0.000  0.001  0.000  0.000  0.000  0.000  0.000  0.000  0.000  0.000  0.000  0.201
   60  0.037  0.000  0.001  0.001  0.000  0.000  0.000  0.000  0.000  0.000  0.000  0.000  0.000  0.000  0.000  0.000  0.039
tot    0.289  0.046  0.197  0.068  0.009  0.008  0.127  0.008  0.011  0.001  0.002  0.000  0.001  0.001  0.002  0.000  0.772
```

The filled states of r²SCAN, per eV and atom, summed from VASP's projections with a Gaussian of standard deviation 0.15 eV, and the two spectra in barns per eV and atom, are below. Rows with next to no filled states are left out.

| Binding energy (eV) | O s | O p | K s | K p | K d | Sb s | Sb p | Sb d | Sb f | Au s | Au d | Tl s | Tl d | At 1.5 keV | At 6 keV |
| --- | --- | --- | --- | --- | --- | --- | --- | --- | --- | --- | --- | --- | --- | --- | --- |
| -0.4 | 0.000 | 0.000 | 0.000 | 0.000 | 0.000 | 0.000 | 0.000 | 0.000 | 0.000 | 0.000 | 0.000 | 0.000 | 0.000 | 11.1 | 0.506 |
| -0.2 | 0.000 | 0.007 | 0.000 | 0.000 | 0.000 | 0.000 | 0.000 | 0.000 | 0.000 | 0.001 | 0.005 | 0.005 | 0.000 | 34.6 | 1.58 |
| 0.0 | 0.001 | 0.029 | 0.000 | 0.000 | 0.000 | 0.000 | 0.001 | 0.001 | 0.001 | 0.005 | 0.018 | 0.022 | 0.000 | 65.3 | 2.97 |
| 0.2 | 0.001 | 0.035 | 0.000 | 0.000 | 0.000 | 0.001 | 0.001 | 0.001 | 0.001 | 0.004 | 0.019 | 0.026 | 0.000 | 89.2 | 3.95 |
| 0.4 | 0.001 | 0.032 | 0.000 | 0.000 | 0.000 | 0.000 | 0.001 | 0.001 | 0.001 | 0.004 | 0.020 | 0.017 | 0.000 | 122 | 4.98 |
| 0.6 | 0.001 | 0.058 | 0.000 | 0.000 | 0.000 | 0.000 | 0.001 | 0.002 | 0.001 | 0.006 | 0.055 | 0.011 | 0.000 | 183 | 6.93 |
| 0.8 | 0.001 | 0.080 | 0.000 | 0.000 | 0.000 | 0.000 | 0.001 | 0.003 | 0.002 | 0.004 | 0.086 | 0.005 | 0.000 | 257 | 9.13 |
| 1.0 | 0.000 | 0.140 | 0.000 | 0.000 | 0.000 | 0.000 | 0.001 | 0.006 | 0.002 | 0.003 | 0.104 | 0.001 | 0.000 | 322 | 10.6 |
| 1.2 | 0.001 | 0.429 | 0.000 | 0.002 | 0.001 | 0.000 | 0.003 | 0.016 | 0.007 | 0.006 | 0.092 | 0.000 | 0.001 | 378 | 11.1 |
| 1.4 | 0.002 | 0.863 | 0.001 | 0.005 | 0.004 | 0.001 | 0.006 | 0.031 | 0.016 | 0.003 | 0.072 | 0.001 | 0.002 | 438 | 11.8 |
| 1.6 | 0.002 | 0.950 | 0.001 | 0.006 | 0.005 | 0.001 | 0.009 | 0.032 | 0.022 | 0.002 | 0.104 | 0.001 | 0.002 | 487 | 12.9 |
| 1.8 | 0.002 | 0.844 | 0.001 | 0.006 | 0.005 | 0.001 | 0.010 | 0.027 | 0.024 | 0.002 | 0.112 | 0.001 | 0.002 | 490 | 13.1 |
| 2.0 | 0.001 | 0.743 | 0.001 | 0.006 | 0.004 | 0.001 | 0.010 | 0.029 | 0.023 | 0.003 | 0.076 | 0.001 | 0.002 | 460 | 12.2 |
| 2.2 | 0.001 | 0.642 | 0.001 | 0.004 | 0.003 | 0.001 | 0.009 | 0.036 | 0.017 | 0.003 | 0.076 | 0.001 | 0.001 | 440 | 11.6 |
| 2.4 | 0.002 | 0.523 | 0.001 | 0.004 | 0.002 | 0.001 | 0.008 | 0.035 | 0.012 | 0.002 | 0.084 | 0.002 | 0.001 | 420 | 11.3 |
| 2.6 | 0.002 | 0.378 | 0.001 | 0.003 | 0.001 | 0.001 | 0.009 | 0.026 | 0.009 | 0.003 | 0.078 | 0.002 | 0.001 | 376 | 10.5 |
| 2.8 | 0.002 | 0.278 | 0.001 | 0.002 | 0.001 | 0.001 | 0.010 | 0.019 | 0.006 | 0.003 | 0.068 | 0.003 | 0.000 | 319 | 9.21 |
| 3.0 | 0.003 | 0.233 | 0.001 | 0.002 | 0.001 | 0.001 | 0.014 | 0.016 | 0.004 | 0.002 | 0.050 | 0.004 | 0.000 | 267 | 7.77 |
| 3.2 | 0.005 | 0.218 | 0.001 | 0.002 | 0.001 | 0.001 | 0.019 | 0.016 | 0.004 | 0.001 | 0.037 | 0.004 | 0.000 | 231 | 6.76 |
| 3.4 | 0.005 | 0.196 | 0.000 | 0.002 | 0.001 | 0.001 | 0.022 | 0.014 | 0.003 | 0.001 | 0.035 | 0.006 | 0.000 | 211 | 6.29 |
| 3.6 | 0.005 | 0.172 | 0.000 | 0.001 | 0.000 | 0.001 | 0.023 | 0.011 | 0.003 | 0.001 | 0.037 | 0.007 | 0.000 | 193 | 5.96 |
| 3.8 | 0.005 | 0.144 | 0.000 | 0.001 | 0.000 | 0.001 | 0.022 | 0.009 | 0.003 | 0.001 | 0.028 | 0.008 | 0.000 | 174 | 5.52 |
| 4.0 | 0.006 | 0.158 | 0.000 | 0.001 | 0.000 | 0.002 | 0.031 | 0.008 | 0.004 | 0.001 | 0.019 | 0.012 | 0.000 | 161 | 5.19 |
| 4.2 | 0.007 | 0.193 | 0.000 | 0.001 | 0.000 | 0.001 | 0.048 | 0.008 | 0.005 | 0.001 | 0.012 | 0.009 | 0.001 | 159 | 5.11 |
| 4.4 | 0.009 | 0.218 | 0.000 | 0.002 | 0.001 | 0.001 | 0.060 | 0.009 | 0.005 | 0.000 | 0.009 | 0.006 | 0.001 | 167 | 5.28 |
| 4.6 | 0.012 | 0.238 | 0.000 | 0.003 | 0.001 | 0.001 | 0.071 | 0.009 | 0.004 | 0.000 | 0.006 | 0.004 | 0.001 | 184 | 5.78 |
| 4.8 | 0.019 | 0.307 | 0.000 | 0.004 | 0.001 | 0.001 | 0.097 | 0.011 | 0.004 | 0.000 | 0.006 | 0.003 | 0.001 | 205 | 6.46 |
| 5.0 | 0.019 | 0.302 | 0.000 | 0.003 | 0.001 | 0.002 | 0.098 | 0.010 | 0.004 | 0.000 | 0.007 | 0.005 | 0.002 | 209 | 6.74 |
| 5.2 | 0.015 | 0.253 | 0.000 | 0.003 | 0.001 | 0.003 | 0.084 | 0.008 | 0.003 | 0.001 | 0.007 | 0.009 | 0.001 | 186 | 6.24 |
| 5.4 | 0.010 | 0.181 | 0.000 | 0.002 | 0.000 | 0.002 | 0.060 | 0.006 | 0.002 | 0.001 | 0.005 | 0.011 | 0.001 | 149 | 5.18 |
| 5.6 | 0.007 | 0.123 | 0.000 | 0.001 | 0.000 | 0.002 | 0.044 | 0.004 | 0.001 | 0.000 | 0.004 | 0.006 | 0.001 | 120 | 4.25 |
| 5.8 | 0.006 | 0.130 | 0.000 | 0.001 | 0.000 | 0.002 | 0.053 | 0.003 | 0.001 | 0.000 | 0.005 | 0.002 | 0.001 | 112 | 4.02 |
| 6.0 | 0.006 | 0.142 | 0.000 | 0.001 | 0.000 | 0.003 | 0.061 | 0.003 | 0.001 | 0.001 | 0.007 | 0.002 | 0.001 | 115 | 4.22 |
| 6.2 | 0.005 | 0.138 | 0.000 | 0.001 | 0.000 | 0.005 | 0.058 | 0.002 | 0.002 | 0.001 | 0.011 | 0.003 | 0.001 | 110 | 4.12 |
| 6.4 | 0.004 | 0.077 | 0.000 | 0.001 | 0.000 | 0.005 | 0.028 | 0.001 | 0.001 | 0.002 | 0.011 | 0.002 | 0.000 | 88.8 | 3.39 |
| 6.6 | 0.004 | 0.040 | 0.000 | 0.000 | 0.000 | 0.006 | 0.011 | 0.001 | 0.000 | 0.002 | 0.009 | 0.001 | 0.000 | 64.6 | 2.56 |
| 6.8 | 0.007 | 0.023 | 0.000 | 0.001 | 0.000 | 0.014 | 0.003 | 0.001 | 0.000 | 0.001 | 0.002 | 0.000 | 0.000 | 54.3 | 2.32 |
| 7.0 | 0.014 | 0.032 | 0.000 | 0.001 | 0.000 | 0.030 | 0.002 | 0.001 | 0.001 | 0.000 | 0.001 | 0.001 | 0.000 | 62.6 | 2.86 |
| 7.2 | 0.019 | 0.047 | 0.000 | 0.001 | 0.000 | 0.044 | 0.003 | 0.001 | 0.001 | 0.001 | 0.002 | 0.001 | 0.001 | 77.6 | 3.65 |
| 7.4 | 0.018 | 0.046 | 0.000 | 0.001 | 0.000 | 0.045 | 0.003 | 0.001 | 0.001 | 0.001 | 0.002 | 0.001 | 0.001 | 86.8 | 4.14 |
| 7.6 | 0.018 | 0.045 | 0.000 | 0.001 | 0.000 | 0.047 | 0.003 | 0.001 | 0.001 | 0.001 | 0.003 | 0.000 | 0.001 | 91 | 4.37 |
| 7.8 | 0.018 | 0.050 | 0.000 | 0.001 | 0.000 | 0.050 | 0.003 | 0.001 | 0.001 | 0.002 | 0.005 | 0.000 | 0.001 | 89.2 | 4.28 |
| 8.0 | 0.013 | 0.040 | 0.000 | 0.001 | 0.000 | 0.039 | 0.002 | 0.001 | 0.001 | 0.002 | 0.005 | 0.000 | 0.001 | 73.7 | 3.55 |
| 8.2 | 0.006 | 0.019 | 0.000 | 0.000 | 0.000 | 0.021 | 0.001 | 0.000 | 0.001 | 0.000 | 0.002 | 0.000 | 0.001 | 51.2 | 2.51 |
| 8.4 | 0.003 | 0.011 | 0.000 | 0.000 | 0.000 | 0.013 | 0.001 | 0.000 | 0.000 | 0.000 | 0.000 | 0.000 | 0.001 | 44.4 | 2.25 |
| 8.6 | 0.006 | 0.023 | 0.000 | 0.001 | 0.000 | 0.032 | 0.001 | 0.000 | 0.001 | 0.000 | 0.001 | 0.000 | 0.002 | 68.9 | 3.51 |
| 8.8 | 0.011 | 0.043 | 0.000 | 0.001 | 0.000 | 0.062 | 0.003 | 0.001 | 0.001 | 0.000 | 0.001 | 0.000 | 0.006 | 142 | 6.78 |
| 9.0 | 0.011 | 0.049 | 0.000 | 0.001 | 0.000 | 0.074 | 0.003 | 0.001 | 0.001 | 0.000 | 0.001 | 0.000 | 0.019 | 361 | 15.5 |
| 9.2 | 0.007 | 0.036 | 0.000 | 0.001 | 0.000 | 0.054 | 0.002 | 0.001 | 0.001 | 0.000 | 0.001 | 0.000 | 0.144 | 880 | 35.5 |
| 9.4 | 0.005 | 0.030 | 0.000 | 0.001 | 0.000 | 0.045 | 0.001 | 0.000 | 0.000 | 0.000 | 0.001 | 0.000 | 0.553 | 1490 | 59.2 |
| 9.6 | 0.005 | 0.034 | 0.000 | 0.002 | 0.000 | 0.052 | 0.001 | 0.000 | 0.000 | 0.000 | 0.001 | 0.000 | 0.626 | 1560 | 61.5 |
| 9.8 | 0.003 | 0.027 | 0.000 | 0.001 | 0.000 | 0.044 | 0.001 | 0.000 | 0.000 | 0.000 | 0.000 | 0.000 | 0.194 | 964 | 38.4 |
| 10.0 | 0.001 | 0.021 | 0.000 | 0.001 | 0.000 | 0.037 | 0.000 | 0.000 | 0.000 | 0.000 | 0.000 | 0.000 | 0.017 | 360 | 14.8 |
| 10.2 | 0.000 | 0.007 | 0.000 | 0.000 | 0.000 | 0.013 | 0.000 | 0.000 | 0.000 | 0.000 | 0.000 | 0.000 | 0.001 | 86.9 | 3.83 |
| 10.4 | 0.000 | 0.001 | 0.000 | 0.000 | 0.000 | 0.001 | 0.000 | 0.000 | 0.000 | 0.000 | 0.000 | 0.000 | 0.000 | 15.5 | 0.766 |
| 11.4 | 0.000 | 0.000 | 0.000 | 0.014 | 0.000 | 0.000 | 0.000 | 0.000 | 0.000 | 0.000 | 0.000 | 0.000 | 0.000 | 88 | 1.05 |
| 11.6 | 0.000 | 0.001 | 0.000 | 0.201 | 0.000 | 0.000 | 0.000 | 0.000 | 0.000 | 0.000 | 0.000 | 0.000 | 0.000 | 278 | 3.31 |
| 11.8 | 0.002 | 0.004 | 0.000 | 0.789 | 0.000 | 0.001 | 0.000 | 0.000 | 0.000 | 0.000 | 0.000 | 0.000 | 0.000 | 537 | 6.39 |
| 12.0 | 0.003 | 0.005 | 0.000 | 1.040 | 0.000 | 0.002 | 0.000 | 0.000 | 0.000 | 0.000 | 0.000 | 0.000 | 0.001 | 665 | 7.92 |
| 12.2 | 0.002 | 0.004 | 0.000 | 0.687 | 0.000 | 0.001 | 0.000 | 0.000 | 0.000 | 0.000 | 0.000 | 0.000 | 0.000 | 590 | 7.03 |
| 12.4 | 0.002 | 0.004 | 0.000 | 0.534 | 0.000 | 0.001 | 0.000 | 0.000 | 0.000 | 0.000 | 0.000 | 0.000 | 0.000 | 431 | 5.14 |
| 12.6 | 0.002 | 0.002 | 0.000 | 0.324 | 0.000 | 0.001 | 0.000 | 0.000 | 0.000 | 0.000 | 0.000 | 0.000 | 0.000 | 261 | 3.12 |
| 12.8 | 0.000 | 0.000 | 0.000 | 0.060 | 0.000 | 0.000 | 0.000 | 0.000 | 0.000 | 0.000 | 0.000 | 0.000 | 0.000 | 114 | 1.36 |
| 13.0 | 0.000 | 0.000 | 0.000 | 0.002 | 0.000 | 0.000 | 0.000 | 0.000 | 0.000 | 0.000 | 0.000 | 0.000 | 0.000 | 31.1 | 0.372 |
| 17.0 | 0.001 | 0.000 | 0.000 | 0.000 | 0.000 | 0.000 | 0.000 | 0.000 | 0.000 | 0.000 | 0.000 | 0.000 | 0.000 | 29.1 | 0.534 |
| 17.2 | 0.025 | 0.000 | 0.000 | 0.000 | 0.000 | 0.000 | 0.000 | 0.002 | 0.000 | 0.000 | 0.000 | 0.000 | 0.000 | 118 | 2.16 |
| 17.4 | 0.187 | 0.001 | 0.000 | 0.001 | 0.000 | 0.000 | 0.002 | 0.017 | 0.002 | 0.000 | 0.000 | 0.000 | 0.000 | 283 | 5.21 |
| 17.6 | 0.368 | 0.002 | 0.000 | 0.002 | 0.000 | 0.001 | 0.005 | 0.032 | 0.003 | 0.000 | 0.000 | 0.000 | 0.000 | 432 | 8.01 |
| 17.8 | 0.349 | 0.002 | 0.000 | 0.002 | 0.000 | 0.001 | 0.007 | 0.027 | 0.004 | 0.000 | 0.000 | 0.000 | 0.000 | 467 | 8.76 |
| 18.0 | 0.291 | 0.002 | 0.000 | 0.001 | 0.000 | 0.001 | 0.009 | 0.020 | 0.003 | 0.000 | 0.000 | 0.000 | 0.000 | 410 | 7.84 |
| 18.2 | 0.218 | 0.001 | 0.000 | 0.001 | 0.000 | 0.001 | 0.009 | 0.012 | 0.003 | 0.000 | 0.000 | 0.000 | 0.000 | 341 | 6.69 |
| 18.4 | 0.203 | 0.002 | 0.000 | 0.001 | 0.000 | 0.000 | 0.014 | 0.007 | 0.003 | 0.000 | 0.000 | 0.000 | 0.000 | 324 | 6.58 |
| 18.6 | 0.278 | 0.003 | 0.000 | 0.001 | 0.000 | 0.001 | 0.023 | 0.008 | 0.004 | 0.000 | 0.000 | 0.000 | 0.000 | 371 | 7.77 |
| 18.8 | 0.353 | 0.005 | 0.000 | 0.001 | 0.000 | 0.002 | 0.034 | 0.008 | 0.005 | 0.000 | 0.000 | 0.000 | 0.000 | 431 | 9.22 |
| 19.0 | 0.391 | 0.006 | 0.000 | 0.001 | 0.000 | 0.004 | 0.040 | 0.007 | 0.006 | 0.000 | 0.001 | 0.000 | 0.000 | 435 | 9.49 |
| 19.2 | 0.281 | 0.004 | 0.000 | 0.001 | 0.000 | 0.007 | 0.027 | 0.005 | 0.004 | 0.000 | 0.001 | 0.000 | 0.000 | 364 | 8.12 |
| 19.4 | 0.168 | 0.003 | 0.000 | 0.000 | 0.000 | 0.009 | 0.015 | 0.003 | 0.002 | 0.000 | 0.001 | 0.000 | 0.000 | 277 | 6.39 |
| 19.6 | 0.165 | 0.003 | 0.000 | 0.000 | 0.000 | 0.016 | 0.013 | 0.003 | 0.002 | 0.000 | 0.001 | 0.000 | 0.000 | 223 | 5.4 |
| 19.8 | 0.146 | 0.003 | 0.000 | 0.000 | 0.000 | 0.018 | 0.010 | 0.002 | 0.001 | 0.000 | 0.001 | 0.000 | 0.000 | 187 | 4.71 |
| 20.0 | 0.083 | 0.002 | 0.000 | 0.000 | 0.000 | 0.014 | 0.005 | 0.001 | 0.001 | 0.000 | 0.000 | 0.000 | 0.000 | 163 | 4.29 |
| 20.2 | 0.117 | 0.003 | 0.000 | 0.000 | 0.000 | 0.026 | 0.004 | 0.001 | 0.001 | 0.000 | 0.000 | 0.000 | 0.000 | 171 | 4.72 |
| 20.4 | 0.156 | 0.004 | 0.000 | 0.000 | 0.000 | 0.037 | 0.005 | 0.002 | 0.001 | 0.000 | 0.000 | 0.000 | 0.000 | 188 | 5.3 |
| 20.6 | 0.128 | 0.003 | 0.000 | 0.000 | 0.000 | 0.032 | 0.003 | 0.001 | 0.001 | 0.000 | 0.000 | 0.000 | 0.000 | 176 | 5.04 |
| 20.8 | 0.108 | 0.003 | 0.000 | 0.000 | 0.000 | 0.029 | 0.001 | 0.001 | 0.001 | 0.000 | 0.000 | 0.000 | 0.000 | 133 | 3.87 |
| 21.0 | 0.044 | 0.001 | 0.000 | 0.000 | 0.000 | 0.012 | 0.000 | 0.000 | 0.000 | 0.000 | 0.000 | 0.000 | 0.000 | 75 | 2.2 |
| 21.2 | 0.005 | 0.000 | 0.000 | 0.000 | 0.000 | 0.001 | 0.000 | 0.000 | 0.000 | 0.000 | 0.000 | 0.000 | 0.000 | 27.8 | 0.82 |
| 28.6 | 0.000 | 0.000 | 0.001 | 0.000 | 0.000 | 0.000 | 0.000 | 0.000 | 0.000 | 0.000 | 0.000 | 0.000 | 0.000 | 39.6 | 1.46 |
| 28.8 | 0.000 | 0.000 | 0.029 | 0.000 | 0.000 | 0.000 | 0.000 | 0.000 | 0.000 | 0.000 | 0.000 | 0.000 | 0.000 | 197 | 6.28 |
| 29.0 | 0.000 | 0.000 | 0.155 | 0.000 | 0.000 | 0.000 | 0.000 | 0.003 | 0.000 | 0.000 | 0.000 | 0.000 | 0.000 | 809 | 20.1 |
| 29.2 | 0.000 | 0.000 | 0.351 | 0.000 | 0.000 | 0.000 | 0.000 | 0.114 | 0.000 | 0.000 | 0.000 | 0.000 | 0.000 | 2700 | 52.1 |
| 29.4 | 0.001 | 0.001 | 0.465 | 0.000 | 0.000 | 0.000 | 0.000 | 1.089 | 0.000 | 0.000 | 0.000 | 0.000 | 0.000 | 6430 | 105 |
| 29.6 | 0.005 | 0.003 | 0.225 | 0.000 | 0.000 | 0.000 | 0.000 | 2.960 | 0.000 | 0.000 | 0.000 | 0.000 | 0.000 | 10300 | 153 |
| 29.8 | 0.015 | 0.006 | 0.030 | 0.000 | 0.000 | 0.000 | 0.000 | 3.273 | 0.000 | 0.000 | 0.000 | 0.000 | 0.000 | 10900 | 155 |
| 30.0 | 0.019 | 0.006 | 0.001 | 0.000 | 0.000 | 0.000 | 0.000 | 1.822 | 0.000 | 0.000 | 0.000 | 0.000 | 0.000 | 7700 | 107 |
| 30.2 | 0.008 | 0.002 | 0.000 | 0.000 | 0.000 | 0.000 | 0.000 | 0.505 | 0.000 | 0.000 | 0.000 | 0.000 | 0.000 | 3640 | 50.4 |
| 30.4 | 0.001 | 0.000 | 0.000 | 0.000 | 0.000 | 0.000 | 0.000 | 0.045 | 0.000 | 0.000 | 0.000 | 0.000 | 0.000 | 1130 | 15.6 |
| 30.6 | 0.000 | 0.000 | 0.000 | 0.000 | 0.000 | 0.000 | 0.000 | 0.001 | 0.000 | 0.000 | 0.000 | 0.000 | 0.000 | 220 | 3.03 |

The peaks at 1.5 keV are below. A peak's place in LAK is the energy that has the same share of the electrons above it.

| Phase | Binding energy (eV) | In LAK (eV) | Height (b/eV per atom) | Made of |
| --- | --- | --- | --- | --- |
| F1-14 | 1.7 ± <0.1 | 1.7 | 495 | Au d 55%, Sb d 26%, O p 14% |
| F1-14 | 4.9 ± <0.1 | 4.9 | 210 | Sb p 44%, Sb d 20%, O p 11% |
| F1-14 | 7.7 ± <0.1 | 7.7 | 91.4 | Sb s 50%, O s 20%, Au d 11% |
| F1-14 | 9.5 ± 0.1 | 9.6 | 1630 | Tl d 96% |
| F1-14 | 12.0 ± 0.2 | 12.2 | 665 | K p 99% |
| F1-14 | 17.8 ± 0.5 | 18.3 | 467 | O s 75%, Sb d 22% |
| F1-14 | 18.9 ± 0.5 | 19.4 | 443 | O s 84% |
| F1-14 | 29.7 ± 0.3 | 30.0 | 11100 | Sb d 97% |

### K4TlSb6AuO18, polymorph F1, ordering F1-3

In r²SCAN, on a 4×4×2 mesh, the highest filled level is at 3.2163 eV. The settings and the last cycles are below, and then, as a sample of VASP's projections, those of the highest filled band at the first k-point. The atoms are 36 O, 8 K, 12 Sb, 2 Au, 2 Tl, in that order.

```
ENCUT = 500
ISMEAR = 0
SIGMA = 0.03
METAGGA = R2SCAN
LORBIT = 1
RWIGS = 0.85 1.45 1.39 1.36 1.45

       N       E                     dE             d eps       ncg     rms          rms(c)
DAV:   8    -0.893837637938E+03   -0.11432E-03   -0.15789E-03 20200   0.310E-01    0.428E-02
DAV:   9    -0.893837651006E+03   -0.13068E-04   -0.20774E-04 11768   0.201E-01
   1 F= -.89383765E+03 E0= -.89383765E+03  d E =-.170388E-26

band   268 # energy    2.99483398 # occ.  2.00000000
ion      s     py     pz     px    dxy    dyz    dz2    dxz  x2-y2  fy3x2   fxyz   fyz2    fz3   fxz2   fzx2    fx3    tot
    1  0.000  0.000  0.002  0.000  0.000  0.000  0.000  0.000  0.000  0.000  0.000  0.000  0.000  0.000  0.000  0.000  0.003
    2  0.000  0.000  0.001  0.001  0.000  0.000  0.000  0.000  0.000  0.000  0.000  0.000  0.000  0.000  0.000  0.000  0.002
    3  0.001  0.012  0.011  0.000  0.000  0.000  0.000  0.000  0.000  0.000  0.000  0.000  0.000  0.000  0.000  0.000  0.024
    4  0.000  0.001  0.008  0.002  0.000  0.000  0.000  0.000  0.000  0.000  0.000  0.000  0.000  0.000  0.000  0.000  0.010
    5  0.000  0.000  0.000  0.001  0.000  0.000  0.000  0.000  0.000  0.000  0.000  0.000  0.000  0.000  0.000  0.000  0.001
    6  0.000  0.000  0.000  0.000  0.000  0.000  0.000  0.000  0.000  0.000  0.000  0.000  0.000  0.000  0.000  0.000  0.001
    7  0.000  0.000  0.001  0.001  0.000  0.000  0.000  0.000  0.000  0.000  0.000  0.000  0.000  0.000  0.000  0.000  0.002
    8  0.000  0.000  0.001  0.000  0.000  0.000  0.000  0.000  0.000  0.000  0.000  0.000  0.000  0.000  0.000  0.000  0.002
    9  0.000  0.002  0.004  0.000  0.000  0.000  0.000  0.000  0.000  0.000  0.000  0.000  0.000  0.000  0.000  0.000  0.006
   10  0.000  0.001  0.007  0.000  0.000  0.000  0.000  0.000  0.000  0.000  0.000  0.000  0.000  0.000  0.000  0.000  0.008
   11  0.003  0.001  0.018  0.007  0.000  0.000  0.000  0.000  0.000  0.000  0.000  0.000  0.000  0.000  0.000  0.000  0.029
   12  0.000  0.000  0.001  0.000  0.000  0.000  0.000  0.000  0.000  0.000  0.000  0.000  0.000  0.000  0.000  0.000  0.001
   13  0.000  0.000  0.009  0.001  0.000  0.000  0.000  0.000  0.000  0.000  0.000  0.000  0.000  0.000  0.000  0.000  0.010
   14  0.000  0.005  0.000  0.007  0.000  0.000  0.000  0.000  0.000  0.000  0.000  0.000  0.000  0.000  0.000  0.000  0.013
   15  0.001  0.000  0.029  0.001  0.000  0.000  0.000  0.000  0.000  0.000  0.000  0.000  0.000  0.000  0.000  0.000  0.031
   16  0.000  0.000  0.000  0.000  0.000  0.000  0.000  0.000  0.000  0.000  0.000  0.000  0.000  0.000  0.000  0.000  0.000
   17  0.000  0.000  0.000  0.000  0.000  0.000  0.000  0.000  0.000  0.000  0.000  0.000  0.000  0.000  0.000  0.000  0.000
   18  0.000  0.001  0.002  0.000  0.000  0.000  0.000  0.000  0.000  0.000  0.000  0.000  0.000  0.000  0.000  0.000  0.002
   19  0.000  0.000  0.001  0.000  0.000  0.000  0.000  0.000  0.000  0.000  0.000  0.000  0.000  0.000  0.000  0.000  0.001
   20  0.000  0.000  0.002  0.000  0.000  0.000  0.000  0.000  0.000  0.000  0.000  0.000  0.000  0.000  0.000  0.000  0.002
   21  0.000  0.003  0.003  0.000  0.000  0.000  0.000  0.000  0.000  0.000  0.000  0.000  0.000  0.000  0.000  0.000  0.007
   22  0.000  0.000  0.006  0.000  0.000  0.000  0.000  0.000  0.000  0.000  0.000  0.000  0.000  0.000  0.000  0.000  0.006
   23  0.000  0.000  0.000  0.000  0.000  0.000  0.000  0.000  0.000  0.000  0.000  0.000  0.000  0.000  0.000  0.000  0.001
   24  0.001  0.016  0.001  0.001  0.000  0.000  0.000  0.000  0.000  0.000  0.000  0.000  0.000  0.000  0.000  0.000  0.018
   25  0.002  0.004  0.017  0.009  0.000  0.000  0.000  0.000  0.000  0.000  0.000  0.000  0.000  0.000  0.000  0.000  0.031
   26  0.000  0.002  0.002  0.005  0.000  0.000  0.000  0.000  0.000  0.000  0.000  0.000  0.000  0.000  0.000  0.000  0.008
   27  0.000  0.000  0.000  0.000  0.000  0.000  0.000  0.000  0.000  0.000  0.000  0.000  0.000  0.000  0.000  0.000  0.001
   28  0.000  0.000  0.001  0.001  0.000  0.000  0.000  0.000  0.000  0.000  0.000  0.000  0.000  0.000  0.000  0.000  0.003
   29  0.000  0.001  0.004  0.002  0.000  0.000  0.000  0.000  0.000  0.000  0.000  0.000  0.000  0.000  0.000  0.000  0.007
   30  0.000  0.000  0.004  0.000  0.000  0.000  0.000  0.000  0.000  0.000  0.000  0.000  0.000  0.000  0.000  0.000  0.004
   31  0.000  0.000  0.000  0.000  0.000  0.000  0.000  0.000  0.000  0.000  0.000  0.000  0.000  0.000  0.000  0.000  0.001
   32  0.000  0.000  0.011  0.001  0.000  0.000  0.000  0.000  0.000  0.000  0.000  0.000  0.000  0.000  0.000  0.000  0.012
   33  0.000  0.000  0.000  0.000  0.000  0.000  0.000  0.000  0.000  0.000  0.000  0.000  0.000  0.000  0.000  0.000  0.000
   34  0.002  0.005  0.011  0.011  0.000  0.000  0.000  0.000  0.000  0.000  0.000  0.000  0.000  0.000  0.000  0.000  0.030
   35  0.000  0.002  0.025  0.001  0.000  0.000  0.000  0.000  0.000  0.000  0.000  0.000  0.000  0.000  0.000  0.000  0.028
   36  0.001  0.001  0.005  0.000  0.000  0.000  0.000  0.000  0.000  0.000  0.000  0.000  0.000  0.000  0.000  0.000  0.007
   37  0.000  0.000  0.000  0.000  0.000  0.000  0.000  0.000  0.000  0.000  0.000  0.000  0.000  0.000  0.000  0.000  0.001
   38  0.000  0.000  0.000  0.000  0.000  0.000  0.000  0.000  0.000  0.000  0.000  0.000  0.000  0.000  0.000  0.000  0.000
   39  0.000  0.000  0.000  0.000  0.000  0.000  0.000  0.000  0.000  0.000  0.000  0.000  0.000  0.000  0.000  0.000  0.000
   40  0.000  0.000  0.000  0.000  0.000  0.000  0.000  0.000  0.000  0.000  0.000  0.000  0.000  0.000  0.000  0.000  0.000
   41  0.000  0.000  0.000  0.000  0.000  0.000  0.000  0.000  0.000  0.000  0.000  0.000  0.000  0.000  0.000  0.000  0.000
   42  0.000  0.000  0.000  0.000  0.000  0.000  0.000  0.000  0.000  0.000  0.000  0.000  0.000  0.000  0.000  0.000  0.000
   43  0.000  0.000  0.000  0.000  0.000  0.000  0.000  0.000  0.000  0.000  0.000  0.000  0.000  0.000  0.000  0.000  0.001
   44  0.000  0.000  0.000  0.000  0.000  0.000  0.000  0.000  0.000  0.000  0.000  0.000  0.000  0.000  0.000  0.000  0.001
   45  0.001  0.000  0.001  0.000  0.000  0.000  0.000  0.000  0.000  0.000  0.000  0.000  0.000  0.000  0.000  0.000  0.002
   46  0.001  0.000  0.001  0.000  0.000  0.000  0.000  0.000  0.000  0.000  0.000  0.000  0.000  0.000  0.000  0.000  0.003
   47  0.000  0.001  0.000  0.000  0.000  0.001  0.000  0.000  0.000  0.000  0.000  0.000  0.000  0.000  0.000  0.000  0.003
   48  0.000  0.000  0.000  0.000  0.000  0.000  0.000  0.000  0.001  0.000  0.000  0.000  0.000  0.000  0.001  0.000  0.003
   49  0.000  0.000  0.000  0.000  0.000  0.000  0.000  0.000  0.000  0.000  0.000  0.000  0.000  0.000  0.000  0.000  0.003
   50  0.000  0.000  0.000  0.000  0.000  0.000  0.000  0.000  0.000  0.000  0.000  0.000  0.000  0.000  0.000  0.000  0.002
   51  0.000  0.000  0.000  0.000  0.000  0.000  0.000  0.000  0.000  0.000  0.000  0.000  0.000  0.000  0.000  0.000  0.001
   52  0.000  0.001  0.000  0.001  0.000  0.001  0.000  0.001  0.000  0.000  0.000  0.000  0.000  0.000  0.000  0.000  0.005
   53  0.001  0.000  0.000  0.000  0.000  0.000  0.000  0.000  0.000  0.000  0.000  0.000  0.000  0.000  0.000  0.000  0.003
   54  0.000  0.000  0.000  0.000  0.000  0.001  0.000  0.000  0.000  0.000  0.000  0.000  0.000  0.000  0.000  0.000  0.002
   55  0.000  0.000  0.000  0.001  0.001  0.000  0.000  0.000  0.001  0.000  0.001  0.000  0.000  0.000  0.000  0.000  0.004
   56  0.000  0.000  0.000  0.000  0.000  0.000  0.000  0.000  0.000  0.000  0.000  0.000  0.000  0.000  0.000  0.000  0.001
   57  0.019  0.000  0.000  0.000  0.002  0.001  0.055  0.000  0.008  0.000  0.000  0.000  0.000  0.000  0.000  0.000  0.087
   58  0.016  0.001  0.000  0.001  0.001  0.000  0.060  0.001  0.000  0.000  0.000  0.000  0.000  0.000  0.000  0.000  0.081
   59  0.103  0.000  0.001  0.002  0.000  0.000  0.000  0.000  0.000  0.000  0.000  0.000  0.000  0.000  0.000  0.000  0.107
   60  0.151  0.000  0.001  0.000  0.000  0.000  0.000  0.000  0.000  0.000  0.000  0.000  0.000  0.000  0.000  0.000  0.152
tot    0.306  0.064  0.194  0.059  0.006  0.005  0.117  0.004  0.012  0.001  0.002  0.001  0.001  0.001  0.002  0.000  0.775
```

In LAK, on a 4×4×2 mesh, the highest filled level is at 3.3487 eV. The settings and the last cycles are below, and then, as a sample of VASP's projections, those of the highest filled band at the first k-point. The atoms are 36 O, 8 K, 12 Sb, 2 Au, 2 Tl, in that order.

```
ENCUT = 500
ISMEAR = 0
SIGMA = 0.03
METAGGA = LAK
LORBIT = 1
RWIGS = 0.85 1.45 1.39 1.36 1.45

       N       E                     dE             d eps       ncg     rms          rms(c)
DAV:  10     0.299043653402E+03   -0.31804E-03   -0.24973E-04 12856   0.183E-01    0.391E-02
DAV:  11     0.299043632542E+03   -0.20860E-04   -0.75895E-05 10624   0.122E-01
   1 F= 0.29904363E+03 E0= 0.29904363E+03  d E =-.284449E-27

band   268 # energy    3.12249825 # occ.  2.00000000
ion      s     py     pz     px    dxy    dyz    dz2    dxz  x2-y2  fy3x2   fxyz   fyz2    fz3   fxz2   fzx2    fx3    tot
    1  0.000  0.000  0.003  0.000  0.000  0.000  0.000  0.000  0.000  0.000  0.000  0.000  0.000  0.000  0.000  0.000  0.004
    2  0.000  0.000  0.001  0.001  0.000  0.000  0.000  0.000  0.000  0.000  0.000  0.000  0.000  0.000  0.000  0.000  0.002
    3  0.001  0.011  0.010  0.000  0.000  0.000  0.000  0.000  0.000  0.000  0.000  0.000  0.000  0.000  0.000  0.000  0.023
    4  0.000  0.001  0.007  0.002  0.000  0.000  0.000  0.000  0.000  0.000  0.000  0.000  0.000  0.000  0.000  0.000  0.009
    5  0.000  0.000  0.000  0.001  0.000  0.000  0.000  0.000  0.000  0.000  0.000  0.000  0.000  0.000  0.000  0.000  0.001
    6  0.000  0.000  0.000  0.000  0.000  0.000  0.000  0.000  0.000  0.000  0.000  0.000  0.000  0.000  0.000  0.000  0.001
    7  0.000  0.000  0.001  0.001  0.000  0.000  0.000  0.000  0.000  0.000  0.000  0.000  0.000  0.000  0.000  0.000  0.002
    8  0.000  0.000  0.001  0.000  0.000  0.000  0.000  0.000  0.000  0.000  0.000  0.000  0.000  0.000  0.000  0.000  0.002
    9  0.000  0.002  0.004  0.000  0.000  0.000  0.000  0.000  0.000  0.000  0.000  0.000  0.000  0.000  0.000  0.000  0.005
   10  0.000  0.001  0.007  0.000  0.000  0.000  0.000  0.000  0.000  0.000  0.000  0.000  0.000  0.000  0.000  0.000  0.008
   11  0.002  0.001  0.017  0.007  0.000  0.000  0.000  0.000  0.000  0.000  0.000  0.000  0.000  0.000  0.000  0.000  0.027
   12  0.000  0.000  0.001  0.000  0.000  0.000  0.000  0.000  0.000  0.000  0.000  0.000  0.000  0.000  0.000  0.000  0.001
   13  0.000  0.000  0.008  0.001  0.000  0.000  0.000  0.000  0.000  0.000  0.000  0.000  0.000  0.000  0.000  0.000  0.009
   14  0.000  0.005  0.000  0.007  0.000  0.000  0.000  0.000  0.000  0.000  0.000  0.000  0.000  0.000  0.000  0.000  0.013
   15  0.001  0.000  0.027  0.001  0.000  0.000  0.000  0.000  0.000  0.000  0.000  0.000  0.000  0.000  0.000  0.000  0.029
   16  0.000  0.000  0.000  0.000  0.000  0.000  0.000  0.000  0.000  0.000  0.000  0.000  0.000  0.000  0.000  0.000  0.000
   17  0.000  0.000  0.000  0.000  0.000  0.000  0.000  0.000  0.000  0.000  0.000  0.000  0.000  0.000  0.000  0.000  0.000
   18  0.000  0.001  0.002  0.000  0.000  0.000  0.000  0.000  0.000  0.000  0.000  0.000  0.000  0.000  0.000  0.000  0.002
   19  0.000  0.000  0.001  0.000  0.000  0.000  0.000  0.000  0.000  0.000  0.000  0.000  0.000  0.000  0.000  0.000  0.001
   20  0.000  0.000  0.002  0.000  0.000  0.000  0.000  0.000  0.000  0.000  0.000  0.000  0.000  0.000  0.000  0.000  0.002
   21  0.000  0.003  0.003  0.000  0.000  0.000  0.000  0.000  0.000  0.000  0.000  0.000  0.000  0.000  0.000  0.000  0.006
   22  0.000  0.000  0.006  0.000  0.000  0.000  0.000  0.000  0.000  0.000  0.000  0.000  0.000  0.000  0.000  0.000  0.006
   23  0.000  0.000  0.000  0.000  0.000  0.000  0.000  0.000  0.000  0.000  0.000  0.000  0.000  0.000  0.000  0.000  0.001
   24  0.001  0.015  0.001  0.001  0.000  0.000  0.000  0.000  0.000  0.000  0.000  0.000  0.000  0.000  0.000  0.000  0.018
   25  0.002  0.003  0.016  0.009  0.000  0.000  0.000  0.000  0.000  0.000  0.000  0.000  0.000  0.000  0.000  0.000  0.030
   26  0.000  0.002  0.002  0.004  0.000  0.000  0.000  0.000  0.000  0.000  0.000  0.000  0.000  0.000  0.000  0.000  0.008
   27  0.000  0.000  0.000  0.000  0.000  0.000  0.000  0.000  0.000  0.000  0.000  0.000  0.000  0.000  0.000  0.000  0.001
   28  0.000  0.000  0.001  0.001  0.000  0.000  0.000  0.000  0.000  0.000  0.000  0.000  0.000  0.000  0.000  0.000  0.003
   29  0.000  0.001  0.003  0.001  0.000  0.000  0.000  0.000  0.000  0.000  0.000  0.000  0.000  0.000  0.000  0.000  0.006
   30  0.000  0.000  0.004  0.000  0.000  0.000  0.000  0.000  0.000  0.000  0.000  0.000  0.000  0.000  0.000  0.000  0.004
   31  0.000  0.000  0.001  0.000  0.000  0.000  0.000  0.000  0.000  0.000  0.000  0.000  0.000  0.000  0.000  0.000  0.001
   32  0.000  0.000  0.010  0.001  0.000  0.000  0.000  0.000  0.000  0.000  0.000  0.000  0.000  0.000  0.000  0.000  0.011
   33  0.000  0.000  0.000  0.000  0.000  0.000  0.000  0.000  0.000  0.000  0.000  0.000  0.000  0.000  0.000  0.000  0.000
   34  0.002  0.005  0.011  0.010  0.000  0.000  0.000  0.000  0.000  0.000  0.000  0.000  0.000  0.000  0.000  0.000  0.028
   35  0.000  0.002  0.025  0.001  0.000  0.000  0.000  0.000  0.000  0.000  0.000  0.000  0.000  0.000  0.000  0.000  0.028
   36  0.001  0.001  0.006  0.000  0.000  0.000  0.000  0.000  0.000  0.000  0.000  0.000  0.000  0.000  0.000  0.000  0.007
   37  0.000  0.000  0.000  0.000  0.000  0.000  0.000  0.000  0.000  0.000  0.000  0.000  0.000  0.000  0.000  0.000  0.001
   38  0.000  0.000  0.000  0.000  0.000  0.000  0.000  0.000  0.000  0.000  0.000  0.000  0.000  0.000  0.000  0.000  0.000
   39  0.000  0.000  0.000  0.000  0.000  0.000  0.000  0.000  0.000  0.000  0.000  0.000  0.000  0.000  0.000  0.000  0.000
   40  0.000  0.000  0.000  0.000  0.000  0.000  0.000  0.000  0.000  0.000  0.000  0.000  0.000  0.000  0.000  0.000  0.000
   41  0.000  0.000  0.000  0.000  0.000  0.000  0.000  0.000  0.000  0.000  0.000  0.000  0.000  0.000  0.000  0.000  0.000
   42  0.000  0.000  0.000  0.000  0.000  0.000  0.000  0.000  0.000  0.000  0.000  0.000  0.000  0.000  0.000  0.000  0.000
   43  0.000  0.000  0.000  0.000  0.000  0.000  0.000  0.000  0.000  0.000  0.000  0.000  0.000  0.000  0.000  0.000  0.001
   44  0.000  0.000  0.000  0.000  0.000  0.000  0.000  0.000  0.000  0.000  0.000  0.000  0.000  0.000  0.000  0.000  0.001
   45  0.000  0.000  0.001  0.000  0.000  0.000  0.000  0.000  0.000  0.000  0.000  0.000  0.000  0.000  0.000  0.000  0.002
   46  0.001  0.000  0.001  0.000  0.000  0.000  0.000  0.000  0.000  0.000  0.000  0.000  0.000  0.000  0.000  0.000  0.003
   47  0.000  0.001  0.000  0.000  0.000  0.001  0.000  0.000  0.000  0.000  0.000  0.000  0.000  0.000  0.000  0.000  0.003
   48  0.000  0.000  0.000  0.000  0.000  0.000  0.000  0.000  0.000  0.000  0.000  0.000  0.000  0.000  0.001  0.000  0.002
   49  0.000  0.000  0.000  0.000  0.000  0.000  0.000  0.000  0.000  0.000  0.000  0.000  0.000  0.000  0.000  0.000  0.003
   50  0.000  0.000  0.000  0.000  0.000  0.000  0.000  0.000  0.000  0.000  0.000  0.000  0.000  0.000  0.000  0.000  0.002
   51  0.000  0.000  0.000  0.000  0.000  0.000  0.000  0.000  0.000  0.000  0.000  0.000  0.000  0.000  0.000  0.000  0.001
   52  0.000  0.001  0.000  0.001  0.000  0.001  0.000  0.001  0.000  0.000  0.000  0.000  0.000  0.000  0.000  0.000  0.004
   53  0.001  0.000  0.000  0.000  0.000  0.000  0.000  0.000  0.000  0.000  0.000  0.000  0.000  0.000  0.000  0.000  0.003
   54  0.000  0.000  0.000  0.000  0.000  0.001  0.000  0.000  0.000  0.000  0.000  0.000  0.000  0.000  0.000  0.000  0.002
   55  0.000  0.000  0.000  0.000  0.001  0.000  0.000  0.000  0.000  0.000  0.001  0.000  0.000  0.000  0.000  0.000  0.004
   56  0.000  0.000  0.000  0.000  0.000  0.000  0.000  0.000  0.000  0.000  0.000  0.000  0.000  0.000  0.000  0.000  0.001
   57  0.022  0.000  0.000  0.000  0.002  0.001  0.062  0.000  0.009  0.000  0.000  0.000  0.000  0.000  0.000  0.000  0.096
   58  0.018  0.001  0.000  0.002  0.001  0.000  0.065  0.001  0.000  0.000  0.000  0.000  0.000  0.000  0.000  0.000  0.088
   59  0.102  0.000  0.001  0.002  0.000  0.000  0.000  0.000  0.000  0.000  0.000  0.000  0.000  0.000  0.000  0.000  0.106
   60  0.147  0.000  0.001  0.000  0.000  0.000  0.000  0.000  0.000  0.000  0.000  0.000  0.000  0.000  0.000  0.000  0.149
tot    0.305  0.061  0.185  0.057  0.007  0.005  0.128  0.005  0.012  0.001  0.002  0.001  0.001  0.001  0.002  0.000  0.773
```

The filled states of r²SCAN, per eV and atom, summed from VASP's projections with a Gaussian of standard deviation 0.15 eV, and the two spectra in barns per eV and atom, are below. Rows with next to no filled states are left out.

| Binding energy (eV) | O s | O p | K s | K p | K d | Sb s | Sb p | Sb d | Sb f | Au s | Au d | Tl s | Tl d | At 1.5 keV | At 6 keV |
| --- | --- | --- | --- | --- | --- | --- | --- | --- | --- | --- | --- | --- | --- | --- | --- |
| -0.2 | 0.000 | 0.002 | 0.000 | 0.000 | 0.000 | 0.000 | 0.000 | 0.000 | 0.000 | 0.000 | 0.002 | 0.002 | 0.000 | 19.9 | 0.928 |
| 0.0 | 0.001 | 0.014 | 0.000 | 0.000 | 0.000 | 0.000 | 0.000 | 0.000 | 0.000 | 0.002 | 0.010 | 0.014 | 0.000 | 45.7 | 2.12 |
| 0.2 | 0.001 | 0.028 | 0.000 | 0.000 | 0.000 | 0.000 | 0.001 | 0.001 | 0.001 | 0.004 | 0.017 | 0.024 | 0.000 | 73.9 | 3.33 |
| 0.4 | 0.001 | 0.033 | 0.000 | 0.000 | 0.000 | 0.000 | 0.001 | 0.001 | 0.001 | 0.005 | 0.021 | 0.019 | 0.000 | 106 | 4.47 |
| 0.6 | 0.001 | 0.050 | 0.000 | 0.000 | 0.000 | 0.000 | 0.001 | 0.002 | 0.001 | 0.006 | 0.037 | 0.015 | 0.000 | 158 | 6.19 |
| 0.8 | 0.001 | 0.081 | 0.000 | 0.000 | 0.000 | 0.000 | 0.001 | 0.003 | 0.002 | 0.005 | 0.076 | 0.011 | 0.000 | 231 | 8.49 |
| 1.0 | 0.000 | 0.093 | 0.000 | 0.000 | 0.000 | 0.000 | 0.001 | 0.004 | 0.002 | 0.003 | 0.099 | 0.003 | 0.000 | 299 | 10.4 |
| 1.2 | 0.000 | 0.207 | 0.000 | 0.001 | 0.001 | 0.000 | 0.002 | 0.008 | 0.003 | 0.006 | 0.108 | 0.000 | 0.000 | 354 | 11.3 |
| 1.4 | 0.001 | 0.586 | 0.001 | 0.003 | 0.002 | 0.000 | 0.004 | 0.021 | 0.010 | 0.006 | 0.079 | 0.001 | 0.001 | 412 | 11.9 |
| 1.6 | 0.002 | 0.929 | 0.001 | 0.006 | 0.005 | 0.001 | 0.007 | 0.033 | 0.019 | 0.002 | 0.096 | 0.001 | 0.002 | 483 | 13.1 |
| 1.8 | 0.002 | 0.916 | 0.001 | 0.007 | 0.005 | 0.001 | 0.009 | 0.030 | 0.023 | 0.002 | 0.130 | 0.002 | 0.002 | 516 | 14 |
| 2.0 | 0.002 | 0.811 | 0.001 | 0.006 | 0.004 | 0.001 | 0.010 | 0.027 | 0.025 | 0.002 | 0.089 | 0.001 | 0.002 | 489 | 13.1 |
| 2.2 | 0.001 | 0.711 | 0.001 | 0.005 | 0.003 | 0.001 | 0.009 | 0.032 | 0.021 | 0.002 | 0.076 | 0.001 | 0.001 | 459 | 12.1 |
| 2.4 | 0.001 | 0.605 | 0.001 | 0.004 | 0.002 | 0.001 | 0.008 | 0.038 | 0.015 | 0.002 | 0.089 | 0.002 | 0.001 | 440 | 11.6 |
| 2.6 | 0.002 | 0.472 | 0.001 | 0.003 | 0.002 | 0.001 | 0.008 | 0.032 | 0.011 | 0.003 | 0.076 | 0.002 | 0.000 | 397 | 10.7 |
| 2.8 | 0.002 | 0.339 | 0.001 | 0.003 | 0.001 | 0.001 | 0.009 | 0.023 | 0.008 | 0.004 | 0.063 | 0.004 | 0.000 | 328 | 9.11 |
| 3.0 | 0.003 | 0.247 | 0.001 | 0.002 | 0.001 | 0.001 | 0.011 | 0.017 | 0.005 | 0.002 | 0.045 | 0.004 | 0.000 | 266 | 7.55 |
| 3.2 | 0.004 | 0.221 | 0.001 | 0.002 | 0.001 | 0.001 | 0.015 | 0.015 | 0.004 | 0.002 | 0.039 | 0.004 | 0.000 | 231 | 6.63 |
| 3.4 | 0.005 | 0.210 | 0.001 | 0.002 | 0.001 | 0.001 | 0.021 | 0.015 | 0.003 | 0.001 | 0.034 | 0.006 | 0.000 | 215 | 6.28 |
| 3.6 | 0.005 | 0.192 | 0.000 | 0.001 | 0.000 | 0.001 | 0.023 | 0.013 | 0.003 | 0.001 | 0.035 | 0.007 | 0.000 | 202 | 6.05 |
| 3.8 | 0.005 | 0.167 | 0.000 | 0.001 | 0.000 | 0.001 | 0.023 | 0.011 | 0.003 | 0.001 | 0.032 | 0.007 | 0.000 | 180 | 5.56 |
| 4.0 | 0.005 | 0.141 | 0.000 | 0.001 | 0.000 | 0.001 | 0.024 | 0.008 | 0.003 | 0.001 | 0.020 | 0.008 | 0.000 | 156 | 4.92 |
| 4.2 | 0.006 | 0.160 | 0.000 | 0.001 | 0.000 | 0.001 | 0.036 | 0.008 | 0.004 | 0.001 | 0.011 | 0.009 | 0.000 | 146 | 4.66 |
| 4.4 | 0.008 | 0.205 | 0.000 | 0.001 | 0.001 | 0.001 | 0.054 | 0.009 | 0.005 | 0.001 | 0.009 | 0.008 | 0.001 | 154 | 4.86 |
| 4.6 | 0.010 | 0.228 | 0.000 | 0.002 | 0.001 | 0.001 | 0.064 | 0.009 | 0.005 | 0.000 | 0.007 | 0.006 | 0.001 | 169 | 5.3 |
| 4.8 | 0.014 | 0.256 | 0.000 | 0.003 | 0.001 | 0.001 | 0.078 | 0.010 | 0.004 | 0.000 | 0.005 | 0.003 | 0.001 | 191 | 5.96 |
| 5.0 | 0.020 | 0.316 | 0.000 | 0.004 | 0.001 | 0.002 | 0.101 | 0.011 | 0.004 | 0.000 | 0.006 | 0.004 | 0.002 | 209 | 6.65 |
| 5.2 | 0.019 | 0.298 | 0.000 | 0.003 | 0.001 | 0.002 | 0.097 | 0.010 | 0.004 | 0.000 | 0.007 | 0.007 | 0.002 | 205 | 6.7 |
| 5.4 | 0.014 | 0.231 | 0.000 | 0.002 | 0.001 | 0.002 | 0.077 | 0.007 | 0.003 | 0.000 | 0.006 | 0.009 | 0.001 | 173 | 5.83 |
| 5.6 | 0.009 | 0.149 | 0.000 | 0.001 | 0.000 | 0.002 | 0.051 | 0.004 | 0.002 | 0.000 | 0.004 | 0.007 | 0.001 | 133 | 4.6 |
| 5.8 | 0.006 | 0.114 | 0.000 | 0.001 | 0.000 | 0.001 | 0.044 | 0.003 | 0.001 | 0.000 | 0.004 | 0.003 | 0.001 | 111 | 3.91 |
| 6.0 | 0.006 | 0.136 | 0.000 | 0.001 | 0.000 | 0.002 | 0.057 | 0.003 | 0.001 | 0.000 | 0.005 | 0.002 | 0.001 | 110 | 3.98 |
| 6.2 | 0.005 | 0.145 | 0.000 | 0.001 | 0.000 | 0.004 | 0.062 | 0.002 | 0.002 | 0.001 | 0.009 | 0.002 | 0.001 | 114 | 4.22 |
| 6.4 | 0.005 | 0.119 | 0.000 | 0.001 | 0.000 | 0.005 | 0.049 | 0.002 | 0.001 | 0.001 | 0.012 | 0.003 | 0.000 | 103 | 3.9 |
| 6.6 | 0.004 | 0.060 | 0.000 | 0.000 | 0.000 | 0.005 | 0.020 | 0.001 | 0.001 | 0.002 | 0.012 | 0.002 | 0.000 | 78.6 | 3.03 |
| 6.8 | 0.004 | 0.028 | 0.000 | 0.000 | 0.000 | 0.008 | 0.006 | 0.001 | 0.000 | 0.001 | 0.006 | 0.001 | 0.000 | 57.3 | 2.32 |
| 7.0 | 0.010 | 0.024 | 0.000 | 0.001 | 0.000 | 0.020 | 0.001 | 0.001 | 0.000 | 0.000 | 0.001 | 0.000 | 0.000 | 54.7 | 2.42 |
| 7.2 | 0.016 | 0.039 | 0.000 | 0.001 | 0.000 | 0.036 | 0.002 | 0.001 | 0.001 | 0.000 | 0.001 | 0.001 | 0.001 | 68.4 | 3.17 |
| 7.4 | 0.019 | 0.049 | 0.000 | 0.001 | 0.000 | 0.046 | 0.003 | 0.001 | 0.001 | 0.001 | 0.002 | 0.001 | 0.001 | 82.5 | 3.89 |
| 7.6 | 0.018 | 0.045 | 0.000 | 0.001 | 0.000 | 0.045 | 0.003 | 0.001 | 0.001 | 0.001 | 0.002 | 0.001 | 0.001 | 89.8 | 4.29 |
| 7.8 | 0.018 | 0.049 | 0.000 | 0.001 | 0.000 | 0.050 | 0.003 | 0.001 | 0.001 | 0.001 | 0.004 | 0.000 | 0.001 | 92.7 | 4.45 |
| 8.0 | 0.017 | 0.048 | 0.000 | 0.001 | 0.000 | 0.047 | 0.003 | 0.001 | 0.001 | 0.002 | 0.006 | 0.000 | 0.001 | 85.4 | 4.1 |
| 8.2 | 0.010 | 0.030 | 0.000 | 0.001 | 0.000 | 0.031 | 0.002 | 0.001 | 0.001 | 0.001 | 0.004 | 0.000 | 0.001 | 64.5 | 3.12 |
| 8.4 | 0.004 | 0.013 | 0.000 | 0.000 | 0.000 | 0.016 | 0.001 | 0.000 | 0.000 | 0.000 | 0.001 | 0.000 | 0.001 | 46.3 | 2.29 |
| 8.6 | 0.004 | 0.013 | 0.000 | 0.000 | 0.000 | 0.017 | 0.001 | 0.000 | 0.000 | 0.000 | 0.001 | 0.000 | 0.001 | 55.5 | 2.77 |
| 8.8 | 0.008 | 0.032 | 0.000 | 0.001 | 0.000 | 0.045 | 0.002 | 0.000 | 0.001 | 0.000 | 0.001 | 0.000 | 0.005 | 118 | 5.59 |
| 9.0 | 0.012 | 0.048 | 0.000 | 0.001 | 0.000 | 0.070 | 0.003 | 0.001 | 0.001 | 0.000 | 0.001 | 0.000 | 0.018 | 312 | 13.5 |
| 9.2 | 0.010 | 0.044 | 0.000 | 0.001 | 0.000 | 0.066 | 0.002 | 0.001 | 0.001 | 0.000 | 0.001 | 0.000 | 0.114 | 773 | 31.4 |
| 9.4 | 0.006 | 0.032 | 0.000 | 0.001 | 0.000 | 0.047 | 0.002 | 0.000 | 0.000 | 0.000 | 0.001 | 0.000 | 0.471 | 1370 | 54.5 |
| 9.6 | 0.005 | 0.034 | 0.000 | 0.001 | 0.000 | 0.051 | 0.001 | 0.000 | 0.000 | 0.000 | 0.000 | 0.000 | 0.611 | 1550 | 61.5 |
| 9.8 | 0.004 | 0.032 | 0.000 | 0.001 | 0.000 | 0.051 | 0.001 | 0.000 | 0.000 | 0.000 | 0.000 | 0.000 | 0.292 | 1100 | 43.8 |
| 10.0 | 0.002 | 0.024 | 0.000 | 0.001 | 0.000 | 0.042 | 0.000 | 0.000 | 0.000 | 0.000 | 0.000 | 0.000 | 0.049 | 491 | 20.1 |
| 10.2 | 0.001 | 0.015 | 0.000 | 0.001 | 0.000 | 0.028 | 0.000 | 0.000 | 0.000 | 0.000 | 0.000 | 0.000 | 0.003 | 146 | 6.33 |
| 10.4 | 0.000 | 0.003 | 0.000 | 0.000 | 0.000 | 0.006 | 0.000 | 0.000 | 0.000 | 0.000 | 0.000 | 0.000 | 0.000 | 32 | 1.56 |
| 10.6 | 0.000 | 0.000 | 0.000 | 0.000 | 0.000 | 0.000 | 0.000 | 0.000 | 0.000 | 0.000 | 0.000 | 0.000 | 0.000 | 5.76 | 0.318 |
| 11.6 | 0.000 | 0.000 | 0.000 | 0.023 | 0.000 | 0.000 | 0.000 | 0.000 | 0.000 | 0.000 | 0.000 | 0.000 | 0.000 | 117 | 1.39 |
| 11.8 | 0.001 | 0.001 | 0.000 | 0.298 | 0.000 | 0.000 | 0.000 | 0.000 | 0.000 | 0.000 | 0.000 | 0.000 | 0.000 | 337 | 4 |
| 12.0 | 0.002 | 0.004 | 0.000 | 0.937 | 0.000 | 0.001 | 0.000 | 0.000 | 0.000 | 0.000 | 0.000 | 0.000 | 0.000 | 590 | 7 |
| 12.2 | 0.003 | 0.005 | 0.000 | 0.976 | 0.000 | 0.002 | 0.000 | 0.000 | 0.000 | 0.000 | 0.000 | 0.000 | 0.000 | 676 | 8.03 |
| 12.4 | 0.003 | 0.004 | 0.000 | 0.683 | 0.000 | 0.001 | 0.000 | 0.000 | 0.000 | 0.000 | 0.000 | 0.000 | 0.000 | 572 | 6.81 |
| 12.6 | 0.002 | 0.003 | 0.000 | 0.509 | 0.000 | 0.001 | 0.000 | 0.000 | 0.000 | 0.000 | 0.000 | 0.000 | 0.000 | 394 | 4.69 |
| 12.8 | 0.001 | 0.001 | 0.000 | 0.205 | 0.000 | 0.001 | 0.000 | 0.000 | 0.000 | 0.000 | 0.000 | 0.000 | 0.000 | 210 | 2.51 |
| 13.0 | 0.000 | 0.000 | 0.000 | 0.022 | 0.000 | 0.000 | 0.000 | 0.000 | 0.000 | 0.000 | 0.000 | 0.000 | 0.000 | 76.2 | 0.91 |
| 17.2 | 0.004 | 0.000 | 0.000 | 0.000 | 0.000 | 0.000 | 0.000 | 0.000 | 0.000 | 0.000 | 0.000 | 0.000 | 0.000 | 53.5 | 0.981 |
| 17.4 | 0.067 | 0.000 | 0.000 | 0.000 | 0.000 | 0.000 | 0.001 | 0.006 | 0.001 | 0.000 | 0.000 | 0.000 | 0.000 | 174 | 3.2 |
| 17.6 | 0.273 | 0.001 | 0.000 | 0.001 | 0.000 | 0.001 | 0.003 | 0.024 | 0.002 | 0.000 | 0.000 | 0.000 | 0.000 | 348 | 6.42 |
| 17.8 | 0.378 | 0.002 | 0.000 | 0.002 | 0.000 | 0.001 | 0.006 | 0.032 | 0.004 | 0.000 | 0.000 | 0.000 | 0.000 | 459 | 8.56 |
| 18.0 | 0.327 | 0.002 | 0.000 | 0.001 | 0.000 | 0.001 | 0.008 | 0.024 | 0.004 | 0.000 | 0.000 | 0.000 | 0.000 | 453 | 8.54 |
| 18.2 | 0.268 | 0.002 | 0.000 | 0.001 | 0.000 | 0.001 | 0.010 | 0.017 | 0.003 | 0.000 | 0.000 | 0.000 | 0.000 | 381 | 7.35 |
| 18.4 | 0.193 | 0.001 | 0.000 | 0.001 | 0.000 | 0.001 | 0.010 | 0.009 | 0.003 | 0.000 | 0.000 | 0.000 | 0.000 | 326 | 6.48 |
| 18.6 | 0.232 | 0.002 | 0.000 | 0.001 | 0.000 | 0.000 | 0.017 | 0.007 | 0.004 | 0.000 | 0.000 | 0.000 | 0.000 | 337 | 6.92 |
| 18.8 | 0.307 | 0.003 | 0.000 | 0.001 | 0.000 | 0.001 | 0.027 | 0.008 | 0.005 | 0.000 | 0.000 | 0.000 | 0.000 | 396 | 8.37 |
| 19.0 | 0.375 | 0.005 | 0.000 | 0.001 | 0.000 | 0.003 | 0.038 | 0.007 | 0.006 | 0.000 | 0.000 | 0.000 | 0.000 | 441 | 9.51 |
| 19.2 | 0.369 | 0.005 | 0.000 | 0.001 | 0.000 | 0.005 | 0.038 | 0.006 | 0.006 | 0.000 | 0.001 | 0.000 | 0.000 | 416 | 9.15 |
| 19.4 | 0.229 | 0.004 | 0.000 | 0.001 | 0.000 | 0.008 | 0.022 | 0.004 | 0.003 | 0.000 | 0.001 | 0.000 | 0.000 | 330 | 7.44 |
| 19.6 | 0.154 | 0.003 | 0.000 | 0.000 | 0.000 | 0.012 | 0.013 | 0.003 | 0.002 | 0.000 | 0.001 | 0.000 | 0.000 | 252 | 5.92 |
| 19.8 | 0.169 | 0.004 | 0.000 | 0.000 | 0.000 | 0.018 | 0.012 | 0.003 | 0.002 | 0.000 | 0.001 | 0.000 | 0.000 | 208 | 5.11 |
| 20.0 | 0.117 | 0.003 | 0.000 | 0.000 | 0.000 | 0.016 | 0.008 | 0.002 | 0.001 | 0.000 | 0.000 | 0.000 | 0.000 | 174 | 4.46 |
| 20.2 | 0.084 | 0.002 | 0.000 | 0.000 | 0.000 | 0.017 | 0.004 | 0.001 | 0.001 | 0.000 | 0.000 | 0.000 | 0.000 | 162 | 4.36 |
| 20.4 | 0.142 | 0.004 | 0.000 | 0.000 | 0.000 | 0.033 | 0.005 | 0.002 | 0.001 | 0.000 | 0.000 | 0.000 | 0.000 | 179 | 5 |
| 20.6 | 0.147 | 0.004 | 0.000 | 0.000 | 0.000 | 0.036 | 0.004 | 0.001 | 0.001 | 0.000 | 0.000 | 0.000 | 0.000 | 187 | 5.31 |
| 20.8 | 0.120 | 0.003 | 0.000 | 0.000 | 0.000 | 0.031 | 0.002 | 0.001 | 0.001 | 0.000 | 0.000 | 0.000 | 0.000 | 161 | 4.66 |
| 21.0 | 0.088 | 0.002 | 0.000 | 0.000 | 0.000 | 0.024 | 0.001 | 0.000 | 0.000 | 0.000 | 0.000 | 0.000 | 0.000 | 111 | 3.24 |
| 21.2 | 0.023 | 0.001 | 0.000 | 0.000 | 0.000 | 0.007 | 0.000 | 0.000 | 0.000 | 0.000 | 0.000 | 0.000 | 0.000 | 54.5 | 1.61 |
| 21.4 | 0.001 | 0.000 | 0.000 | 0.000 | 0.000 | 0.000 | 0.000 | 0.000 | 0.000 | 0.000 | 0.000 | 0.000 | 0.000 | 17 | 0.504 |
| 28.8 | 0.000 | 0.000 | 0.001 | 0.000 | 0.000 | 0.000 | 0.000 | 0.000 | 0.000 | 0.000 | 0.000 | 0.000 | 0.000 | 52.7 | 1.78 |
| 29.0 | 0.000 | 0.000 | 0.029 | 0.000 | 0.000 | 0.000 | 0.000 | 0.000 | 0.000 | 0.000 | 0.000 | 0.000 | 0.000 | 303 | 8.46 |
| 29.2 | 0.000 | 0.000 | 0.185 | 0.000 | 0.000 | 0.000 | 0.000 | 0.013 | 0.000 | 0.000 | 0.000 | 0.000 | 0.000 | 1300 | 28.7 |
| 29.4 | 0.000 | 0.000 | 0.466 | 0.000 | 0.000 | 0.000 | 0.000 | 0.317 | 0.000 | 0.000 | 0.000 | 0.000 | 0.000 | 3980 | 71.7 |
| 29.6 | 0.002 | 0.001 | 0.440 | 0.000 | 0.000 | 0.000 | 0.000 | 1.833 | 0.000 | 0.000 | 0.000 | 0.000 | 0.000 | 8170 | 129 |
| 29.8 | 0.009 | 0.005 | 0.126 | 0.000 | 0.000 | 0.000 | 0.000 | 3.404 | 0.000 | 0.000 | 0.000 | 0.000 | 0.000 | 11100 | 162 |
| 30.0 | 0.019 | 0.007 | 0.010 | 0.000 | 0.000 | 0.000 | 0.000 | 2.773 | 0.000 | 0.000 | 0.000 | 0.000 | 0.000 | 9940 | 140 |
| 30.2 | 0.015 | 0.004 | 0.000 | 0.000 | 0.000 | 0.000 | 0.000 | 1.213 | 0.000 | 0.000 | 0.000 | 0.000 | 0.000 | 6010 | 83.5 |
| 30.4 | 0.004 | 0.001 | 0.000 | 0.000 | 0.000 | 0.000 | 0.000 | 0.242 | 0.000 | 0.000 | 0.000 | 0.000 | 0.000 | 2440 | 33.7 |
| 30.6 | 0.000 | 0.000 | 0.000 | 0.000 | 0.000 | 0.000 | 0.000 | 0.015 | 0.000 | 0.000 | 0.000 | 0.000 | 0.000 | 647 | 8.93 |

The peaks at 1.5 keV are below. A peak's place in LAK is the energy that has the same share of the electrons above it.

| Phase | Binding energy (eV) | In LAK (eV) | Height (b/eV per atom) | Made of |
| --- | --- | --- | --- | --- |
| F1-3 | 1.8 ± <0.1 | 1.8 | 516 | Au d 56%, Sb d 24%, O p 14% |
| F1-3 | 5.1 ± <0.1 | 5.1 | 211 | Sb p 44%, Sb d 19%, O p 11% |
| F1-3 | 7.8 ± <0.1 | 7.8 | 92.7 | Sb s 50%, O s 21%, Au d 11% |
| F1-3 | 9.6 ± <0.1 | 9.6 | 1550 | Tl d 96% |
| F1-3 | 12.2 ± 0.2 | 12.4 | 676 | K p 99% |
| F1-3 | 17.9 ± 0.6 | 18.5 | 469 | O s 75%, Sb d 23% |
| F1-3 | 19.0 ± 0.5 | 19.5 | 441 | O s 84% |
| F1-3 | 29.8 ± 0.3 | 30.1 | 11100 | Sb d 97% |

### KSbO3, a competing phase

In r²SCAN, on a 3×3×3 mesh, the highest filled level is at 2.9738 eV. The settings and the last cycles are below, and then, as a sample of VASP's projections, those of the highest filled band at the first k-point. The atoms are 36 O, 12 K, 12 Sb, in that order.

```
ENCUT = 500
ISMEAR = 0
SIGMA = 0.03
METAGGA = R2SCAN
LORBIT = 1
RWIGS = 0.85 1.45 1.39

       N       E                     dE             d eps       ncg     rms          rms(c)
DAV:   7    -0.733831673541E+03   -0.25802E-03   -0.11963E-03  3248   0.312E-01    0.137E-01
DAV:   8    -0.733831676194E+03   -0.26525E-05   -0.36052E-04  2696   0.132E-01
   1 F= -.73383168E+03 E0= -.73383168E+03  d E =-.161169E-31

band   252 # energy    2.97381789 # occ.  2.00000000
ion      s     py     pz     px    dxy    dyz    dz2    dxz  x2-y2  fy3x2   fxyz   fyz2    fz3   fxz2   fzx2    fx3    tot
    1  0.000  0.030  0.000  0.000  0.000  0.000  0.000  0.000  0.000  0.000  0.000  0.000  0.000  0.000  0.000  0.000  0.030
    2  0.000  0.030  0.000  0.000  0.000  0.000  0.000  0.000  0.000  0.000  0.000  0.000  0.000  0.000  0.000  0.000  0.030
    3  0.000  0.030  0.000  0.000  0.000  0.000  0.000  0.000  0.000  0.000  0.000  0.000  0.000  0.000  0.000  0.000  0.030
    4  0.000  0.000  0.000  0.030  0.000  0.000  0.000  0.000  0.000  0.000  0.000  0.000  0.000  0.000  0.000  0.000  0.030
    5  0.000  0.000  0.030  0.000  0.000  0.000  0.000  0.000  0.000  0.000  0.000  0.000  0.000  0.000  0.000  0.000  0.030
    6  0.000  0.000  0.030  0.000  0.000  0.000  0.000  0.000  0.000  0.000  0.000  0.000  0.000  0.000  0.000  0.000  0.030
    7  0.000  0.000  0.000  0.030  0.000  0.000  0.000  0.000  0.000  0.000  0.000  0.000  0.000  0.000  0.000  0.000  0.030
    8  0.000  0.000  0.030  0.000  0.000  0.000  0.000  0.000  0.000  0.000  0.000  0.000  0.000  0.000  0.000  0.000  0.030
    9  0.000  0.000  0.000  0.030  0.000  0.000  0.000  0.000  0.000  0.000  0.000  0.000  0.000  0.000  0.000  0.000  0.030
   10  0.000  0.000  0.000  0.030  0.000  0.000  0.000  0.000  0.000  0.000  0.000  0.000  0.000  0.000  0.000  0.000  0.030
   11  0.000  0.000  0.030  0.000  0.000  0.000  0.000  0.000  0.000  0.000  0.000  0.000  0.000  0.000  0.000  0.000  0.030
   12  0.000  0.030  0.000  0.000  0.000  0.000  0.000  0.000  0.000  0.000  0.000  0.000  0.000  0.000  0.000  0.000  0.030
   13  0.000  0.030  0.000  0.000  0.000  0.000  0.000  0.000  0.000  0.000  0.000  0.000  0.000  0.000  0.000  0.000  0.030
   14  0.000  0.030  0.000  0.000  0.000  0.000  0.000  0.000  0.000  0.000  0.000  0.000  0.000  0.000  0.000  0.000  0.030
   15  0.000  0.000  0.000  0.000  0.000  0.000  0.000  0.000  0.000  0.000  0.000  0.000  0.000  0.000  0.000  0.000  0.000
   16  0.000  0.030  0.000  0.000  0.000  0.000  0.000  0.000  0.000  0.000  0.000  0.000  0.000  0.000  0.000  0.000  0.030
   17  0.000  0.000  0.030  0.000  0.000  0.000  0.000  0.000  0.000  0.000  0.000  0.000  0.000  0.000  0.000  0.000  0.030
   18  0.000  0.000  0.030  0.000  0.000  0.000  0.000  0.000  0.000  0.000  0.000  0.000  0.000  0.000  0.000  0.000  0.030
   19  0.000  0.000  0.000  0.030  0.000  0.000  0.000  0.000  0.000  0.000  0.000  0.000  0.000  0.000  0.000  0.000  0.030
   20  0.000  0.000  0.030  0.000  0.000  0.000  0.000  0.000  0.000  0.000  0.000  0.000  0.000  0.000  0.000  0.000  0.030
   21  0.000  0.000  0.000  0.030  0.000  0.000  0.000  0.000  0.000  0.000  0.000  0.000  0.000  0.000  0.000  0.000  0.030
   22  0.000  0.000  0.000  0.030  0.000  0.000  0.000  0.000  0.000  0.000  0.000  0.000  0.000  0.000  0.000  0.000  0.030
   23  0.000  0.000  0.030  0.000  0.000  0.000  0.000  0.000  0.000  0.000  0.000  0.000  0.000  0.000  0.000  0.000  0.030
   24  0.000  0.030  0.000  0.000  0.000  0.000  0.000  0.000  0.000  0.000  0.000  0.000  0.000  0.000  0.000  0.000  0.030
   25  0.000  0.000  0.000  0.000  0.000  0.000  0.000  0.000  0.000  0.000  0.000  0.000  0.000  0.000  0.000  0.000  0.000
   26  0.000  0.000  0.000  0.000  0.000  0.000  0.000  0.000  0.000  0.000  0.000  0.000  0.000  0.000  0.000  0.000  0.000
   27  0.000  0.000  0.000  0.000  0.000  0.000  0.000  0.000  0.000  0.000  0.000  0.000  0.000  0.000  0.000  0.000  0.000
   28  0.000  0.000  0.000  0.000  0.000  0.000  0.000  0.000  0.000  0.000  0.000  0.000  0.000  0.000  0.000  0.000  0.000
   29  0.000  0.000  0.000  0.000  0.000  0.000  0.000  0.000  0.000  0.000  0.000  0.000  0.000  0.000  0.000  0.000  0.000
   30  0.000  0.000  0.000  0.000  0.000  0.000  0.000  0.000  0.000  0.000  0.000  0.000  0.000  0.000  0.000  0.000  0.000
   31  0.000  0.000  0.000  0.000  0.000  0.000  0.000  0.000  0.000  0.000  0.000  0.000  0.000  0.000  0.000  0.000  0.000
   32  0.000  0.000  0.000  0.000  0.000  0.000  0.000  0.000  0.000  0.000  0.000  0.000  0.000  0.000  0.000  0.000  0.000
   33  0.000  0.000  0.000  0.000  0.000  0.000  0.000  0.000  0.000  0.000  0.000  0.000  0.000  0.000  0.000  0.000  0.000
   34  0.000  0.000  0.000  0.000  0.000  0.000  0.000  0.000  0.000  0.000  0.000  0.000  0.000  0.000  0.000  0.000  0.000
   35  0.000  0.000  0.000  0.000  0.000  0.000  0.000  0.000  0.000  0.000  0.000  0.000  0.000  0.000  0.000  0.000  0.000
   36  0.000  0.000  0.000  0.030  0.000  0.000  0.000  0.000  0.000  0.000  0.000  0.000  0.000  0.000  0.000  0.000  0.030
   37  0.000  0.000  0.000  0.000  0.000  0.000  0.000  0.000  0.000  0.000  0.000  0.000  0.000  0.000  0.000  0.000  0.001
   38  0.000  0.000  0.000  0.000  0.000  0.000  0.000  0.000  0.000  0.000  0.000  0.000  0.000  0.000  0.000  0.000  0.001
   39  0.000  0.000  0.000  0.000  0.000  0.000  0.000  0.000  0.000  0.000  0.000  0.000  0.000  0.000  0.000  0.000  0.001
   40  0.000  0.000  0.000  0.000  0.000  0.000  0.000  0.000  0.000  0.000  0.000  0.000  0.000  0.000  0.000  0.000  0.001
   41  0.000  0.000  0.000  0.000  0.000  0.000  0.000  0.000  0.000  0.000  0.000  0.000  0.000  0.000  0.000  0.000  0.000
   42  0.000  0.000  0.000  0.000  0.000  0.000  0.000  0.000  0.000  0.000  0.000  0.000  0.000  0.000  0.000  0.000  0.000
   43  0.000  0.000  0.000  0.000  0.000  0.000  0.000  0.000  0.000  0.000  0.000  0.000  0.000  0.000  0.000  0.000  0.000
   44  0.000  0.000  0.000  0.000  0.000  0.000  0.000  0.000  0.000  0.000  0.000  0.000  0.000  0.000  0.000  0.000  0.000
   45  0.000  0.000  0.000  0.000  0.000  0.000  0.000  0.000  0.000  0.000  0.000  0.000  0.000  0.000  0.000  0.000  0.000
   46  0.000  0.000  0.000  0.000  0.000  0.000  0.000  0.000  0.000  0.000  0.000  0.000  0.000  0.000  0.000  0.000  0.000
   47  0.000  0.000  0.000  0.000  0.000  0.000  0.000  0.000  0.000  0.000  0.000  0.000  0.000  0.000  0.000  0.000  0.000
   48  0.000  0.000  0.000  0.000  0.000  0.000  0.000  0.000  0.000  0.000  0.000  0.000  0.000  0.000  0.000  0.000  0.000
   49  0.000  0.000  0.000  0.000  0.000  0.000  0.000  0.000  0.000  0.000  0.001  0.000  0.000  0.000  0.000  0.000  0.001
   50  0.000  0.000  0.000  0.000  0.000  0.000  0.000  0.000  0.000  0.000  0.001  0.000  0.000  0.000  0.000  0.000  0.001
   51  0.000  0.000  0.000  0.000  0.000  0.000  0.000  0.000  0.000  0.000  0.001  0.000  0.000  0.000  0.000  0.000  0.001
   52  0.000  0.000  0.000  0.000  0.000  0.000  0.000  0.000  0.000  0.000  0.001  0.000  0.000  0.000  0.000  0.000  0.001
   53  0.000  0.000  0.000  0.000  0.000  0.000  0.000  0.000  0.000  0.000  0.001  0.000  0.000  0.000  0.000  0.000  0.001
   54  0.000  0.000  0.000  0.000  0.000  0.000  0.000  0.000  0.000  0.000  0.001  0.000  0.000  0.000  0.000  0.000  0.001
   55  0.000  0.000  0.000  0.000  0.000  0.000  0.000  0.000  0.000  0.000  0.001  0.000  0.000  0.000  0.000  0.000  0.001
   56  0.000  0.000  0.000  0.000  0.000  0.000  0.000  0.000  0.000  0.000  0.001  0.000  0.000  0.000  0.000  0.000  0.001
   57  0.000  0.000  0.000  0.000  0.000  0.000  0.000  0.000  0.000  0.000  0.001  0.000  0.000  0.000  0.000  0.000  0.001
   58  0.000  0.000  0.000  0.000  0.000  0.000  0.000  0.000  0.000  0.000  0.001  0.000  0.000  0.000  0.000  0.000  0.001
   59  0.000  0.000  0.000  0.000  0.000  0.000  0.000  0.000  0.000  0.000  0.001  0.000  0.000  0.000  0.000  0.000  0.001
   60  0.000  0.000  0.000  0.000  0.000  0.000  0.000  0.000  0.000  0.000  0.001  0.000  0.000  0.000  0.000  0.000  0.001
tot    0.001  0.242  0.242  0.242  0.000  0.000  0.000  0.000  0.000  0.001  0.009  0.000  0.001  0.001  0.000  0.000  0.740
```

In LAK, on a 3×3×3 mesh, the highest filled level is at 3.0862 eV. The settings and the last cycles are below, and then, as a sample of VASP's projections, those of the highest filled band at the first k-point. The atoms are 36 O, 12 K, 12 Sb, in that order.

```
ENCUT = 500
ISMEAR = 0
SIGMA = 0.03
METAGGA = LAK
LORBIT = 1
RWIGS = 0.85 1.45 1.39

       N       E                     dE             d eps       ncg     rms          rms(c)
DAV:  10     0.630975166717E+02    0.29376E-03   -0.79572E-04  3096   0.287E-01    0.540E-02
DAV:  11     0.630975193039E+02    0.26322E-05   -0.61476E-05  1952   0.102E-01
   1 F= 0.63097519E+02 E0= 0.63097519E+02  d E =-.148558E-18

band   252 # energy    3.08624485 # occ.  2.00000000
ion      s     py     pz     px    dxy    dyz    dz2    dxz  x2-y2  fy3x2   fxyz   fyz2    fz3   fxz2   fzx2    fx3    tot
    1  0.000  0.030  0.000  0.000  0.000  0.000  0.000  0.000  0.000  0.000  0.000  0.000  0.000  0.000  0.000  0.000  0.030
    2  0.000  0.030  0.000  0.000  0.000  0.000  0.000  0.000  0.000  0.000  0.000  0.000  0.000  0.000  0.000  0.000  0.030
    3  0.000  0.030  0.000  0.000  0.000  0.000  0.000  0.000  0.000  0.000  0.000  0.000  0.000  0.000  0.000  0.000  0.030
    4  0.000  0.000  0.000  0.030  0.000  0.000  0.000  0.000  0.000  0.000  0.000  0.000  0.000  0.000  0.000  0.000  0.030
    5  0.000  0.000  0.030  0.000  0.000  0.000  0.000  0.000  0.000  0.000  0.000  0.000  0.000  0.000  0.000  0.000  0.030
    6  0.000  0.000  0.030  0.000  0.000  0.000  0.000  0.000  0.000  0.000  0.000  0.000  0.000  0.000  0.000  0.000  0.030
    7  0.000  0.000  0.000  0.030  0.000  0.000  0.000  0.000  0.000  0.000  0.000  0.000  0.000  0.000  0.000  0.000  0.030
    8  0.000  0.000  0.030  0.000  0.000  0.000  0.000  0.000  0.000  0.000  0.000  0.000  0.000  0.000  0.000  0.000  0.030
    9  0.000  0.000  0.000  0.030  0.000  0.000  0.000  0.000  0.000  0.000  0.000  0.000  0.000  0.000  0.000  0.000  0.030
   10  0.000  0.000  0.000  0.030  0.000  0.000  0.000  0.000  0.000  0.000  0.000  0.000  0.000  0.000  0.000  0.000  0.030
   11  0.000  0.000  0.030  0.000  0.000  0.000  0.000  0.000  0.000  0.000  0.000  0.000  0.000  0.000  0.000  0.000  0.030
   12  0.000  0.030  0.000  0.000  0.000  0.000  0.000  0.000  0.000  0.000  0.000  0.000  0.000  0.000  0.000  0.000  0.030
   13  0.000  0.030  0.000  0.000  0.000  0.000  0.000  0.000  0.000  0.000  0.000  0.000  0.000  0.000  0.000  0.000  0.030
   14  0.000  0.030  0.000  0.000  0.000  0.000  0.000  0.000  0.000  0.000  0.000  0.000  0.000  0.000  0.000  0.000  0.030
   15  0.000  0.000  0.000  0.000  0.000  0.000  0.000  0.000  0.000  0.000  0.000  0.000  0.000  0.000  0.000  0.000  0.000
   16  0.000  0.030  0.000  0.000  0.000  0.000  0.000  0.000  0.000  0.000  0.000  0.000  0.000  0.000  0.000  0.000  0.030
   17  0.000  0.000  0.030  0.000  0.000  0.000  0.000  0.000  0.000  0.000  0.000  0.000  0.000  0.000  0.000  0.000  0.030
   18  0.000  0.000  0.030  0.000  0.000  0.000  0.000  0.000  0.000  0.000  0.000  0.000  0.000  0.000  0.000  0.000  0.030
   19  0.000  0.000  0.000  0.030  0.000  0.000  0.000  0.000  0.000  0.000  0.000  0.000  0.000  0.000  0.000  0.000  0.030
   20  0.000  0.000  0.030  0.000  0.000  0.000  0.000  0.000  0.000  0.000  0.000  0.000  0.000  0.000  0.000  0.000  0.030
   21  0.000  0.000  0.000  0.030  0.000  0.000  0.000  0.000  0.000  0.000  0.000  0.000  0.000  0.000  0.000  0.000  0.030
   22  0.000  0.000  0.000  0.030  0.000  0.000  0.000  0.000  0.000  0.000  0.000  0.000  0.000  0.000  0.000  0.000  0.030
   23  0.000  0.000  0.030  0.000  0.000  0.000  0.000  0.000  0.000  0.000  0.000  0.000  0.000  0.000  0.000  0.000  0.030
   24  0.000  0.030  0.000  0.000  0.000  0.000  0.000  0.000  0.000  0.000  0.000  0.000  0.000  0.000  0.000  0.000  0.030
   25  0.000  0.000  0.000  0.000  0.000  0.000  0.000  0.000  0.000  0.000  0.000  0.000  0.000  0.000  0.000  0.000  0.000
   26  0.000  0.000  0.000  0.000  0.000  0.000  0.000  0.000  0.000  0.000  0.000  0.000  0.000  0.000  0.000  0.000  0.000
   27  0.000  0.000  0.000  0.000  0.000  0.000  0.000  0.000  0.000  0.000  0.000  0.000  0.000  0.000  0.000  0.000  0.000
   28  0.000  0.000  0.000  0.000  0.000  0.000  0.000  0.000  0.000  0.000  0.000  0.000  0.000  0.000  0.000  0.000  0.000
   29  0.000  0.000  0.000  0.000  0.000  0.000  0.000  0.000  0.000  0.000  0.000  0.000  0.000  0.000  0.000  0.000  0.000
   30  0.000  0.000  0.000  0.000  0.000  0.000  0.000  0.000  0.000  0.000  0.000  0.000  0.000  0.000  0.000  0.000  0.000
   31  0.000  0.000  0.000  0.000  0.000  0.000  0.000  0.000  0.000  0.000  0.000  0.000  0.000  0.000  0.000  0.000  0.000
   32  0.000  0.000  0.000  0.000  0.000  0.000  0.000  0.000  0.000  0.000  0.000  0.000  0.000  0.000  0.000  0.000  0.000
   33  0.000  0.000  0.000  0.000  0.000  0.000  0.000  0.000  0.000  0.000  0.000  0.000  0.000  0.000  0.000  0.000  0.000
   34  0.000  0.000  0.000  0.000  0.000  0.000  0.000  0.000  0.000  0.000  0.000  0.000  0.000  0.000  0.000  0.000  0.000
   35  0.000  0.000  0.000  0.000  0.000  0.000  0.000  0.000  0.000  0.000  0.000  0.000  0.000  0.000  0.000  0.000  0.000
   36  0.000  0.000  0.000  0.030  0.000  0.000  0.000  0.000  0.000  0.000  0.000  0.000  0.000  0.000  0.000  0.000  0.030
   37  0.000  0.000  0.000  0.000  0.000  0.000  0.000  0.000  0.000  0.000  0.000  0.000  0.000  0.000  0.000  0.000  0.001
   38  0.000  0.000  0.000  0.000  0.000  0.000  0.000  0.000  0.000  0.000  0.000  0.000  0.000  0.000  0.000  0.000  0.001
   39  0.000  0.000  0.000  0.000  0.000  0.000  0.000  0.000  0.000  0.000  0.000  0.000  0.000  0.000  0.000  0.000  0.001
   40  0.000  0.000  0.000  0.000  0.000  0.000  0.000  0.000  0.000  0.000  0.000  0.000  0.000  0.000  0.000  0.000  0.001
   41  0.000  0.000  0.000  0.000  0.000  0.000  0.000  0.000  0.000  0.000  0.000  0.000  0.000  0.000  0.000  0.000  0.000
   42  0.000  0.000  0.000  0.000  0.000  0.000  0.000  0.000  0.000  0.000  0.000  0.000  0.000  0.000  0.000  0.000  0.000
   43  0.000  0.000  0.000  0.000  0.000  0.000  0.000  0.000  0.000  0.000  0.000  0.000  0.000  0.000  0.000  0.000  0.000
   44  0.000  0.000  0.000  0.000  0.000  0.000  0.000  0.000  0.000  0.000  0.000  0.000  0.000  0.000  0.000  0.000  0.000
   45  0.000  0.000  0.000  0.000  0.000  0.000  0.000  0.000  0.000  0.000  0.000  0.000  0.000  0.000  0.000  0.000  0.000
   46  0.000  0.000  0.000  0.000  0.000  0.000  0.000  0.000  0.000  0.000  0.000  0.000  0.000  0.000  0.000  0.000  0.000
   47  0.000  0.000  0.000  0.000  0.000  0.000  0.000  0.000  0.000  0.000  0.000  0.000  0.000  0.000  0.000  0.000  0.000
   48  0.000  0.000  0.000  0.000  0.000  0.000  0.000  0.000  0.000  0.000  0.000  0.000  0.000  0.000  0.000  0.000  0.000
   49  0.000  0.000  0.000  0.000  0.000  0.000  0.000  0.000  0.000  0.000  0.001  0.000  0.000  0.000  0.000  0.000  0.001
   50  0.000  0.000  0.000  0.000  0.000  0.000  0.000  0.000  0.000  0.000  0.001  0.000  0.000  0.000  0.000  0.000  0.001
   51  0.000  0.000  0.000  0.000  0.000  0.000  0.000  0.000  0.000  0.000  0.001  0.000  0.000  0.000  0.000  0.000  0.001
   52  0.000  0.000  0.000  0.000  0.000  0.000  0.000  0.000  0.000  0.000  0.001  0.000  0.000  0.000  0.000  0.000  0.001
   53  0.000  0.000  0.000  0.000  0.000  0.000  0.000  0.000  0.000  0.000  0.001  0.000  0.000  0.000  0.000  0.000  0.001
   54  0.000  0.000  0.000  0.000  0.000  0.000  0.000  0.000  0.000  0.000  0.001  0.000  0.000  0.000  0.000  0.000  0.001
   55  0.000  0.000  0.000  0.000  0.000  0.000  0.000  0.000  0.000  0.000  0.001  0.000  0.000  0.000  0.000  0.000  0.001
   56  0.000  0.000  0.000  0.000  0.000  0.000  0.000  0.000  0.000  0.000  0.001  0.000  0.000  0.000  0.000  0.000  0.001
   57  0.000  0.000  0.000  0.000  0.000  0.000  0.000  0.000  0.000  0.000  0.001  0.000  0.000  0.000  0.000  0.000  0.001
   58  0.000  0.000  0.000  0.000  0.000  0.000  0.000  0.000  0.000  0.000  0.001  0.000  0.000  0.000  0.000  0.000  0.001
   59  0.000  0.000  0.000  0.000  0.000  0.000  0.000  0.000  0.000  0.000  0.001  0.000  0.000  0.000  0.000  0.000  0.001
   60  0.000  0.000  0.000  0.000  0.000  0.000  0.000  0.000  0.000  0.000  0.001  0.000  0.000  0.000  0.000  0.000  0.001
tot    0.001  0.241  0.241  0.241  0.000  0.000  0.000  0.000  0.000  0.001  0.009  0.000  0.001  0.001  0.000  0.000  0.738
```

The filled states of r²SCAN, per eV and atom, summed from VASP's projections with a Gaussian of standard deviation 0.15 eV, and the two spectra in barns per eV and atom, are below. Rows with next to no filled states are left out.

| Binding energy (eV) | O s | O p | K s | K p | K d | Sb s | Sb p | Sb d | Sb f | At 1.5 keV | At 6 keV |
| --- | --- | --- | --- | --- | --- | --- | --- | --- | --- | --- | --- |
| -0.4 | 0.000 | 0.001 | 0.000 | 0.000 | 0.000 | 0.000 | 0.000 | 0.000 | 0.000 | 4.28 | 0.0397 |
| -0.2 | 0.000 | 0.042 | 0.000 | 0.000 | 0.000 | 0.000 | 0.000 | 0.000 | 0.000 | 18.1 | 0.172 |
| 0.0 | 0.000 | 0.317 | 0.000 | 0.002 | 0.002 | 0.000 | 0.001 | 0.003 | 0.004 | 47.4 | 0.468 |
| 0.2 | 0.000 | 0.643 | 0.000 | 0.004 | 0.003 | 0.001 | 0.002 | 0.008 | 0.011 | 86.3 | 0.9 |
| 0.4 | 0.001 | 0.671 | 0.000 | 0.004 | 0.004 | 0.001 | 0.003 | 0.013 | 0.015 | 129 | 1.44 |
| 0.6 | 0.002 | 0.743 | 0.000 | 0.006 | 0.005 | 0.001 | 0.004 | 0.026 | 0.017 | 178 | 2.09 |
| 0.8 | 0.002 | 0.836 | 0.001 | 0.008 | 0.006 | 0.001 | 0.006 | 0.036 | 0.023 | 222 | 2.73 |
| 1.0 | 0.002 | 0.747 | 0.001 | 0.008 | 0.005 | 0.001 | 0.007 | 0.041 | 0.021 | 250 | 3.2 |
| 1.2 | 0.002 | 0.717 | 0.002 | 0.008 | 0.005 | 0.001 | 0.008 | 0.047 | 0.020 | 260 | 3.49 |
| 1.4 | 0.003 | 0.684 | 0.002 | 0.010 | 0.005 | 0.001 | 0.014 | 0.042 | 0.019 | 247 | 3.52 |
| 1.6 | 0.005 | 0.590 | 0.002 | 0.010 | 0.005 | 0.001 | 0.023 | 0.030 | 0.016 | 209 | 3.19 |
| 1.8 | 0.004 | 0.406 | 0.002 | 0.007 | 0.003 | 0.001 | 0.019 | 0.020 | 0.010 | 163 | 2.63 |
| 2.0 | 0.003 | 0.269 | 0.002 | 0.005 | 0.002 | 0.001 | 0.012 | 0.016 | 0.005 | 131 | 2.2 |
| 2.2 | 0.003 | 0.246 | 0.003 | 0.004 | 0.001 | 0.002 | 0.014 | 0.017 | 0.004 | 118 | 2.12 |
| 2.4 | 0.005 | 0.216 | 0.002 | 0.002 | 0.001 | 0.002 | 0.020 | 0.016 | 0.003 | 111 | 2.14 |
| 2.6 | 0.005 | 0.167 | 0.001 | 0.002 | 0.001 | 0.002 | 0.021 | 0.013 | 0.002 | 97.1 | 2.03 |
| 2.8 | 0.005 | 0.117 | 0.001 | 0.001 | 0.000 | 0.002 | 0.019 | 0.008 | 0.002 | 82.8 | 1.89 |
| 3.0 | 0.005 | 0.108 | 0.000 | 0.001 | 0.000 | 0.003 | 0.022 | 0.007 | 0.002 | 81.3 | 2.02 |
| 3.2 | 0.009 | 0.153 | 0.000 | 0.002 | 0.001 | 0.004 | 0.033 | 0.009 | 0.002 | 92 | 2.41 |
| 3.4 | 0.009 | 0.143 | 0.000 | 0.002 | 0.001 | 0.004 | 0.034 | 0.008 | 0.002 | 109 | 2.98 |
| 3.6 | 0.009 | 0.190 | 0.000 | 0.002 | 0.001 | 0.003 | 0.054 | 0.009 | 0.003 | 136 | 3.92 |
| 3.8 | 0.012 | 0.302 | 0.001 | 0.003 | 0.001 | 0.005 | 0.095 | 0.012 | 0.007 | 164 | 4.86 |
| 4.0 | 0.012 | 0.270 | 0.000 | 0.003 | 0.001 | 0.003 | 0.090 | 0.011 | 0.006 | 165 | 4.97 |
| 4.2 | 0.012 | 0.178 | 0.000 | 0.002 | 0.001 | 0.002 | 0.064 | 0.007 | 0.003 | 147 | 4.49 |
| 4.4 | 0.019 | 0.191 | 0.000 | 0.003 | 0.001 | 0.005 | 0.072 | 0.007 | 0.002 | 128 | 3.97 |
| 4.6 | 0.012 | 0.121 | 0.000 | 0.002 | 0.001 | 0.004 | 0.047 | 0.004 | 0.001 | 106 | 3.39 |
| 4.8 | 0.003 | 0.095 | 0.000 | 0.001 | 0.000 | 0.002 | 0.044 | 0.003 | 0.002 | 93.3 | 3.12 |
| 5.0 | 0.004 | 0.163 | 0.000 | 0.002 | 0.001 | 0.002 | 0.077 | 0.005 | 0.003 | 90.3 | 3.13 |
| 5.2 | 0.002 | 0.085 | 0.000 | 0.001 | 0.000 | 0.002 | 0.041 | 0.002 | 0.002 | 80.7 | 2.93 |
| 5.4 | 0.004 | 0.094 | 0.000 | 0.002 | 0.000 | 0.008 | 0.045 | 0.001 | 0.002 | 73 | 2.85 |
| 5.6 | 0.010 | 0.077 | 0.000 | 0.001 | 0.000 | 0.021 | 0.030 | 0.001 | 0.002 | 69 | 2.86 |
| 5.8 | 0.013 | 0.039 | 0.000 | 0.001 | 0.000 | 0.028 | 0.007 | 0.002 | 0.001 | 61 | 2.65 |
| 6.0 | 0.010 | 0.027 | 0.000 | 0.000 | 0.000 | 0.023 | 0.004 | 0.001 | 0.001 | 53.4 | 2.41 |
| 6.2 | 0.012 | 0.035 | 0.000 | 0.000 | 0.000 | 0.031 | 0.005 | 0.001 | 0.001 | 47.5 | 2.2 |
| 6.4 | 0.008 | 0.022 | 0.000 | 0.000 | 0.000 | 0.020 | 0.003 | 0.001 | 0.001 | 35.7 | 1.67 |
| 6.6 | 0.001 | 0.004 | 0.000 | 0.000 | 0.000 | 0.004 | 0.001 | 0.000 | 0.000 | 25.4 | 1.22 |
| 6.8 | 0.004 | 0.015 | 0.000 | 0.000 | 0.000 | 0.015 | 0.003 | 0.000 | 0.001 | 29.8 | 1.47 |
| 7.0 | 0.009 | 0.032 | 0.000 | 0.000 | 0.000 | 0.032 | 0.006 | 0.001 | 0.001 | 38.5 | 1.92 |
| 7.2 | 0.006 | 0.020 | 0.000 | 0.000 | 0.000 | 0.020 | 0.004 | 0.001 | 0.001 | 38.6 | 1.94 |
| 7.4 | 0.005 | 0.017 | 0.000 | 0.000 | 0.000 | 0.019 | 0.003 | 0.000 | 0.001 | 37.4 | 1.9 |
| 7.6 | 0.007 | 0.024 | 0.000 | 0.000 | 0.000 | 0.028 | 0.004 | 0.001 | 0.001 | 41.4 | 2.12 |
| 7.8 | 0.007 | 0.024 | 0.000 | 0.000 | 0.000 | 0.028 | 0.004 | 0.001 | 0.001 | 48.8 | 2.55 |
| 8.0 | 0.006 | 0.024 | 0.000 | 0.000 | 0.000 | 0.030 | 0.004 | 0.001 | 0.000 | 68.9 | 3.67 |
| 8.2 | 0.011 | 0.060 | 0.000 | 0.001 | 0.000 | 0.076 | 0.010 | 0.002 | 0.001 | 107 | 5.76 |
| 8.4 | 0.017 | 0.087 | 0.000 | 0.002 | 0.000 | 0.113 | 0.013 | 0.003 | 0.001 | 137 | 7.4 |
| 8.6 | 0.017 | 0.077 | 0.000 | 0.002 | 0.000 | 0.105 | 0.009 | 0.003 | 0.001 | 131 | 7.06 |
| 8.8 | 0.011 | 0.047 | 0.000 | 0.001 | 0.000 | 0.066 | 0.004 | 0.002 | 0.000 | 91.6 | 4.93 |
| 9.0 | 0.003 | 0.014 | 0.000 | 0.000 | 0.000 | 0.021 | 0.001 | 0.001 | 0.000 | 45 | 2.42 |
| 9.2 | 0.000 | 0.001 | 0.000 | 0.000 | 0.000 | 0.002 | 0.000 | 0.000 | 0.000 | 14.5 | 0.783 |
| 10.4 | 0.000 | 0.000 | 0.000 | 0.013 | 0.000 | 0.000 | 0.000 | 0.000 | 0.000 | 90.9 | 1.08 |
| 10.6 | 0.002 | 0.002 | 0.000 | 0.231 | 0.000 | 0.000 | 0.000 | 0.000 | 0.000 | 262 | 3.11 |
| 10.8 | 0.006 | 0.005 | 0.000 | 0.760 | 0.000 | 0.001 | 0.000 | 0.000 | 0.000 | 436 | 5.17 |
| 11.0 | 0.003 | 0.003 | 0.000 | 0.637 | 0.000 | 0.001 | 0.000 | 0.000 | 0.000 | 474 | 5.61 |
| 11.2 | 0.001 | 0.001 | 0.000 | 0.272 | 0.000 | 0.000 | 0.000 | 0.000 | 0.000 | 515 | 6.08 |
| 11.4 | 0.003 | 0.003 | 0.000 | 0.931 | 0.000 | 0.001 | 0.000 | 0.000 | 0.000 | 721 | 8.52 |
| 11.6 | 0.005 | 0.005 | 0.000 | 1.535 | 0.000 | 0.002 | 0.000 | 0.000 | 0.000 | 819 | 9.67 |
| 11.8 | 0.001 | 0.002 | 0.000 | 0.555 | 0.000 | 0.001 | 0.000 | 0.000 | 0.000 | 604 | 7.13 |
| 12.0 | 0.001 | 0.000 | 0.000 | 0.325 | 0.000 | 0.000 | 0.000 | 0.000 | 0.000 | 335 | 3.95 |
| 12.2 | 0.000 | 0.000 | 0.000 | 0.208 | 0.000 | 0.000 | 0.000 | 0.000 | 0.000 | 170 | 2 |
| 12.4 | 0.000 | 0.000 | 0.000 | 0.026 | 0.000 | 0.000 | 0.000 | 0.000 | 0.000 | 68.1 | 0.8 |
| 12.6 | 0.000 | 0.000 | 0.000 | 0.001 | 0.000 | 0.000 | 0.000 | 0.000 | 0.000 | 17 | 0.199 |
| 16.2 | 0.005 | 0.000 | 0.000 | 0.000 | 0.000 | 0.000 | 0.000 | 0.001 | 0.000 | 70.8 | 1.3 |
| 16.4 | 0.094 | 0.000 | 0.000 | 0.000 | 0.000 | 0.000 | 0.001 | 0.009 | 0.000 | 213 | 3.92 |
| 16.6 | 0.345 | 0.002 | 0.000 | 0.001 | 0.000 | 0.001 | 0.005 | 0.031 | 0.002 | 376 | 6.97 |
| 16.8 | 0.326 | 0.002 | 0.000 | 0.001 | 0.000 | 0.002 | 0.007 | 0.028 | 0.002 | 437 | 8.2 |
| 17.0 | 0.251 | 0.002 | 0.000 | 0.001 | 0.000 | 0.003 | 0.009 | 0.018 | 0.002 | 417 | 8.04 |
| 17.2 | 0.298 | 0.003 | 0.000 | 0.001 | 0.000 | 0.003 | 0.015 | 0.017 | 0.003 | 412 | 8.17 |
| 17.4 | 0.287 | 0.003 | 0.000 | 0.001 | 0.000 | 0.003 | 0.019 | 0.013 | 0.004 | 444 | 9.06 |
| 17.6 | 0.387 | 0.003 | 0.000 | 0.002 | 0.000 | 0.005 | 0.031 | 0.011 | 0.006 | 508 | 10.7 |
| 17.8 | 0.507 | 0.004 | 0.000 | 0.003 | 0.000 | 0.005 | 0.045 | 0.010 | 0.009 | 535 | 11.4 |
| 18.0 | 0.361 | 0.003 | 0.000 | 0.002 | 0.000 | 0.007 | 0.033 | 0.004 | 0.007 | 461 | 10.1 |
| 18.2 | 0.248 | 0.003 | 0.000 | 0.001 | 0.000 | 0.016 | 0.019 | 0.003 | 0.004 | 344 | 7.85 |
| 18.4 | 0.168 | 0.002 | 0.000 | 0.001 | 0.000 | 0.016 | 0.011 | 0.002 | 0.002 | 253 | 6.04 |
| 18.6 | 0.148 | 0.002 | 0.000 | 0.001 | 0.000 | 0.018 | 0.009 | 0.001 | 0.002 | 198 | 4.93 |
| 18.8 | 0.118 | 0.002 | 0.000 | 0.001 | 0.000 | 0.018 | 0.007 | 0.001 | 0.001 | 163 | 4.23 |
| 19.0 | 0.089 | 0.002 | 0.000 | 0.000 | 0.000 | 0.017 | 0.004 | 0.001 | 0.001 | 144 | 3.9 |
| 19.2 | 0.103 | 0.002 | 0.000 | 0.001 | 0.000 | 0.023 | 0.004 | 0.001 | 0.001 | 148 | 4.13 |
| 19.4 | 0.122 | 0.003 | 0.000 | 0.001 | 0.000 | 0.030 | 0.003 | 0.001 | 0.000 | 158 | 4.53 |
| 19.6 | 0.128 | 0.003 | 0.000 | 0.001 | 0.000 | 0.035 | 0.002 | 0.000 | 0.000 | 144 | 4.18 |
| 19.8 | 0.066 | 0.001 | 0.000 | 0.000 | 0.000 | 0.019 | 0.001 | 0.000 | 0.000 | 94.7 | 2.78 |
| 20.0 | 0.011 | 0.000 | 0.000 | 0.000 | 0.000 | 0.003 | 0.000 | 0.000 | 0.000 | 40.5 | 1.2 |
| 20.2 | 0.000 | 0.000 | 0.000 | 0.000 | 0.000 | 0.000 | 0.000 | 0.000 | 0.000 | 10.6 | 0.315 |
| 27.6 | 0.000 | 0.000 | 0.001 | 0.000 | 0.000 | 0.000 | 0.000 | 0.000 | 0.000 | 57.9 | 2.27 |
| 27.8 | 0.000 | 0.000 | 0.048 | 0.000 | 0.000 | 0.000 | 0.000 | 0.000 | 0.000 | 210 | 7.87 |
| 28.0 | 0.000 | 0.000 | 0.273 | 0.000 | 0.000 | 0.000 | 0.000 | 0.001 | 0.000 | 552 | 16.7 |
| 28.2 | 0.000 | 0.000 | 0.260 | 0.000 | 0.000 | 0.000 | 0.000 | 0.016 | 0.000 | 1640 | 32 |
| 28.4 | 0.000 | 0.000 | 0.046 | 0.000 | 0.000 | 0.000 | 0.000 | 0.464 | 0.000 | 4870 | 74.9 |
| 28.6 | 0.001 | 0.001 | 0.108 | 0.000 | 0.000 | 0.000 | 0.000 | 2.732 | 0.000 | 9840 | 147 |
| 28.8 | 0.012 | 0.006 | 0.541 | 0.000 | 0.000 | 0.000 | 0.000 | 3.767 | 0.000 | 12200 | 187 |
| 29.0 | 0.024 | 0.007 | 0.515 | 0.000 | 0.000 | 0.000 | 0.000 | 2.207 | 0.000 | 9480 | 149 |
| 29.2 | 0.010 | 0.002 | 0.090 | 0.000 | 0.000 | 0.000 | 0.000 | 0.587 | 0.000 | 4650 | 73.6 |
| 29.4 | 0.001 | 0.000 | 0.003 | 0.000 | 0.000 | 0.000 | 0.000 | 0.039 | 0.000 | 1420 | 22.4 |
| 29.6 | 0.000 | 0.000 | 0.000 | 0.000 | 0.000 | 0.000 | 0.000 | 0.001 | 0.000 | 260 | 4.04 |

The peaks at 1.5 keV are below. A peak's place in LAK is the energy that has the same share of the electrons above it.

| Phase | Binding energy (eV) | In LAK (eV) | Height (b/eV per atom) | Made of |
| --- | --- | --- | --- | --- |
| KSbO3 | 1.2 ± <0.1 | 1.2 | 260 | Sb d 69%, O p 22% |
| KSbO3 | 3.9 ± <0.1 | 3.9 | 168 | Sb p 50%, Sb d 26%, O p 12% |
| KSbO3 | 8.5 ± 0.1 | 8.4 | 139 | Sb s 68%, O s 12% |
| KSbO3 | 11.6 ± 0.2 | 11.8 | 819 | K p 99% |
| KSbO3 | 16.8 ± 0.5 | 17.3 | 437 | O s 74%, Sb d 23% |
| KSbO3 | 17.8 ± 0.5 | 18.3 | 535 | O s 85% |
| KSbO3 | 28.8 ± 0.3 | 29.1 | 12200 | Sb d 94% |

### KSb5O13, a competing phase

In r²SCAN, on a 5×5×2 mesh, the highest filled level is at 3.4386 eV. The settings and the last cycles are below, and then, as a sample of VASP's projections, those of the highest filled band at the first k-point. The atoms are 26 O, 2 K, 10 Sb, in that order.

```
ENCUT = 500
ISMEAR = 0
SIGMA = 0.03
METAGGA = R2SCAN
LORBIT = 1
RWIGS = 0.85 1.45 1.39

       N       E                     dE             d eps       ncg     rms          rms(c)
DAV:   9    -0.490089636492E+03   -0.38055E-04   -0.43205E-05  5592   0.147E-01    0.232E-02
DAV:  10    -0.490089637438E+03   -0.94598E-06   -0.41853E-05  5544   0.115E-01
   1 F= -.49008964E+03 E0= -.49008964E+03  d E =-.223876E-16

band   162 # energy    3.43864355 # occ.  2.00000000
ion      s     py     pz     px    dxy    dyz    dz2    dxz  x2-y2  fy3x2   fxyz   fyz2    fz3   fxz2   fzx2    fx3    tot
    1  0.000  0.000  0.000  0.036  0.000  0.000  0.000  0.000  0.000  0.000  0.000  0.000  0.000  0.000  0.000  0.000  0.036
    2  0.000  0.000  0.000  0.036  0.000  0.000  0.000  0.000  0.000  0.000  0.000  0.000  0.000  0.000  0.000  0.000  0.036
    3  0.000  0.000  0.000  0.025  0.000  0.000  0.000  0.000  0.000  0.000  0.000  0.000  0.000  0.000  0.000  0.000  0.025
    4  0.000  0.000  0.000  0.025  0.000  0.000  0.000  0.000  0.000  0.000  0.000  0.000  0.000  0.000  0.000  0.000  0.025
    5  0.000  0.000  0.000  0.025  0.000  0.000  0.000  0.000  0.000  0.000  0.000  0.000  0.000  0.000  0.000  0.000  0.025
    6  0.000  0.000  0.000  0.025  0.000  0.000  0.000  0.000  0.000  0.000  0.000  0.000  0.000  0.000  0.000  0.000  0.025
    7  0.000  0.000  0.000  0.024  0.000  0.000  0.000  0.000  0.000  0.000  0.000  0.000  0.000  0.000  0.000  0.000  0.024
    8  0.000  0.000  0.000  0.024  0.000  0.000  0.000  0.000  0.000  0.000  0.000  0.000  0.000  0.000  0.000  0.000  0.024
    9  0.000  0.000  0.000  0.024  0.000  0.000  0.000  0.000  0.000  0.000  0.000  0.000  0.000  0.000  0.000  0.000  0.024
   10  0.000  0.000  0.000  0.024  0.000  0.000  0.000  0.000  0.000  0.000  0.000  0.000  0.000  0.000  0.000  0.000  0.024
   11  0.000  0.004  0.003  0.000  0.000  0.000  0.000  0.000  0.000  0.000  0.000  0.000  0.000  0.000  0.000  0.000  0.007
   12  0.000  0.004  0.003  0.000  0.000  0.000  0.000  0.000  0.000  0.000  0.000  0.000  0.000  0.000  0.000  0.000  0.007
   13  0.000  0.004  0.003  0.000  0.000  0.000  0.000  0.000  0.000  0.000  0.000  0.000  0.000  0.000  0.000  0.000  0.007
   14  0.000  0.004  0.003  0.000  0.000  0.000  0.000  0.000  0.000  0.000  0.000  0.000  0.000  0.000  0.000  0.000  0.007
   15  0.000  0.033  0.014  0.001  0.000  0.000  0.000  0.000  0.000  0.000  0.000  0.000  0.000  0.000  0.000  0.000  0.049
   16  0.000  0.033  0.014  0.001  0.000  0.000  0.000  0.000  0.000  0.000  0.000  0.000  0.000  0.000  0.000  0.000  0.049
   17  0.000  0.033  0.014  0.001  0.000  0.000  0.000  0.000  0.000  0.000  0.000  0.000  0.000  0.000  0.000  0.000  0.049
   18  0.000  0.033  0.014  0.001  0.000  0.000  0.000  0.000  0.000  0.000  0.000  0.000  0.000  0.000  0.000  0.000  0.049
   19  0.000  0.033  0.014  0.001  0.000  0.000  0.000  0.000  0.000  0.000  0.000  0.000  0.000  0.000  0.000  0.000  0.049
   20  0.000  0.033  0.014  0.001  0.000  0.000  0.000  0.000  0.000  0.000  0.000  0.000  0.000  0.000  0.000  0.000  0.049
   21  0.000  0.033  0.014  0.001  0.000  0.000  0.000  0.000  0.000  0.000  0.000  0.000  0.000  0.000  0.000  0.000  0.049
   22  0.000  0.033  0.014  0.001  0.000  0.000  0.000  0.000  0.000  0.000  0.000  0.000  0.000  0.000  0.000  0.000  0.049
   23  0.000  0.000  0.000  0.014  0.000  0.000  0.000  0.000  0.000  0.000  0.000  0.000  0.000  0.000  0.000  0.000  0.014
   24  0.000  0.000  0.000  0.014  0.000  0.000  0.000  0.000  0.000  0.000  0.000  0.000  0.000  0.000  0.000  0.000  0.014
   25  0.000  0.000  0.000  0.014  0.000  0.000  0.000  0.000  0.000  0.000  0.000  0.000  0.000  0.000  0.000  0.000  0.014
   26  0.000  0.000  0.000  0.014  0.000  0.000  0.000  0.000  0.000  0.000  0.000  0.000  0.000  0.000  0.000  0.000  0.014
   27  0.000  0.000  0.000  0.000  0.000  0.000  0.000  0.000  0.000  0.000  0.000  0.000  0.000  0.000  0.000  0.000  0.000
   28  0.000  0.000  0.000  0.000  0.000  0.000  0.000  0.000  0.000  0.000  0.000  0.000  0.000  0.000  0.000  0.000  0.000
   29  0.000  0.000  0.000  0.000  0.000  0.000  0.000  0.000  0.000  0.000  0.000  0.000  0.000  0.000  0.000  0.001  0.001
   30  0.000  0.000  0.000  0.000  0.000  0.000  0.000  0.000  0.000  0.000  0.000  0.000  0.000  0.000  0.000  0.001  0.001
   31  0.000  0.000  0.000  0.000  0.000  0.000  0.000  0.000  0.000  0.000  0.000  0.000  0.000  0.000  0.000  0.001  0.001
   32  0.000  0.000  0.000  0.000  0.000  0.000  0.000  0.000  0.000  0.000  0.000  0.000  0.000  0.000  0.000  0.001  0.001
   33  0.000  0.000  0.000  0.000  0.000  0.000  0.000  0.001  0.000  0.000  0.000  0.000  0.000  0.000  0.000  0.000  0.001
   34  0.000  0.000  0.000  0.000  0.000  0.000  0.000  0.001  0.000  0.000  0.000  0.000  0.000  0.000  0.000  0.000  0.001
   35  0.000  0.000  0.000  0.000  0.000  0.000  0.000  0.000  0.000  0.000  0.000  0.000  0.000  0.000  0.000  0.000  0.001
   36  0.000  0.000  0.000  0.000  0.000  0.000  0.000  0.000  0.000  0.000  0.000  0.000  0.000  0.000  0.000  0.000  0.001
   37  0.000  0.000  0.000  0.000  0.000  0.000  0.000  0.000  0.000  0.000  0.000  0.000  0.000  0.000  0.000  0.000  0.001
   38  0.000  0.000  0.000  0.000  0.000  0.000  0.000  0.000  0.000  0.000  0.000  0.000  0.000  0.000  0.000  0.000  0.001
tot    0.000  0.282  0.126  0.336  0.000  0.000  0.000  0.002  0.000  0.000  0.001  0.000  0.000  0.003  0.000  0.003  0.754
```

In LAK, on a 5×5×2 mesh, the highest filled level is at 3.5867 eV. The settings and the last cycles are below, and then, as a sample of VASP's projections, those of the highest filled band at the first k-point. The atoms are 26 O, 2 K, 10 Sb, in that order.

```
ENCUT = 500
ISMEAR = 0
SIGMA = 0.03
METAGGA = LAK
LORBIT = 1
RWIGS = 0.85 1.45 1.39

       N       E                     dE             d eps       ncg     rms          rms(c)
DAV:   9     0.102647232600E+03    0.17484E-03   -0.59097E-05  5848   0.205E-01    0.973E-03
DAV:  10     0.102647257333E+03    0.24734E-04   -0.49428E-05  5560   0.112E-01
   1 F= 0.10264726E+03 E0= 0.10264726E+03  d E =-.726687E-17

band   162 # energy    3.58665356 # occ.  2.00000000
ion      s     py     pz     px    dxy    dyz    dz2    dxz  x2-y2  fy3x2   fxyz   fyz2    fz3   fxz2   fzx2    fx3    tot
    1  0.000  0.000  0.000  0.038  0.000  0.000  0.000  0.000  0.000  0.000  0.000  0.000  0.000  0.000  0.000  0.000  0.038
    2  0.000  0.000  0.000  0.038  0.000  0.000  0.000  0.000  0.000  0.000  0.000  0.000  0.000  0.000  0.000  0.000  0.038
    3  0.000  0.000  0.000  0.025  0.000  0.000  0.000  0.000  0.000  0.000  0.000  0.000  0.000  0.000  0.000  0.000  0.025
    4  0.000  0.000  0.000  0.025  0.000  0.000  0.000  0.000  0.000  0.000  0.000  0.000  0.000  0.000  0.000  0.000  0.025
    5  0.000  0.000  0.000  0.025  0.000  0.000  0.000  0.000  0.000  0.000  0.000  0.000  0.000  0.000  0.000  0.000  0.025
    6  0.000  0.000  0.000  0.025  0.000  0.000  0.000  0.000  0.000  0.000  0.000  0.000  0.000  0.000  0.000  0.000  0.025
    7  0.000  0.000  0.000  0.024  0.000  0.000  0.000  0.000  0.000  0.000  0.000  0.000  0.000  0.000  0.000  0.000  0.024
    8  0.000  0.000  0.000  0.024  0.000  0.000  0.000  0.000  0.000  0.000  0.000  0.000  0.000  0.000  0.000  0.000  0.024
    9  0.000  0.000  0.000  0.024  0.000  0.000  0.000  0.000  0.000  0.000  0.000  0.000  0.000  0.000  0.000  0.000  0.024
   10  0.000  0.000  0.000  0.024  0.000  0.000  0.000  0.000  0.000  0.000  0.000  0.000  0.000  0.000  0.000  0.000  0.024
   11  0.000  0.003  0.002  0.000  0.000  0.000  0.000  0.000  0.000  0.000  0.000  0.000  0.000  0.000  0.000  0.000  0.006
   12  0.000  0.003  0.002  0.000  0.000  0.000  0.000  0.000  0.000  0.000  0.000  0.000  0.000  0.000  0.000  0.000  0.006
   13  0.000  0.003  0.002  0.000  0.000  0.000  0.000  0.000  0.000  0.000  0.000  0.000  0.000  0.000  0.000  0.000  0.006
   14  0.000  0.003  0.002  0.000  0.000  0.000  0.000  0.000  0.000  0.000  0.000  0.000  0.000  0.000  0.000  0.000  0.006
   15  0.000  0.034  0.015  0.001  0.000  0.000  0.000  0.000  0.000  0.000  0.000  0.000  0.000  0.000  0.000  0.000  0.049
   16  0.000  0.034  0.015  0.001  0.000  0.000  0.000  0.000  0.000  0.000  0.000  0.000  0.000  0.000  0.000  0.000  0.049
   17  0.000  0.034  0.015  0.001  0.000  0.000  0.000  0.000  0.000  0.000  0.000  0.000  0.000  0.000  0.000  0.000  0.049
   18  0.000  0.034  0.015  0.001  0.000  0.000  0.000  0.000  0.000  0.000  0.000  0.000  0.000  0.000  0.000  0.000  0.049
   19  0.000  0.034  0.015  0.001  0.000  0.000  0.000  0.000  0.000  0.000  0.000  0.000  0.000  0.000  0.000  0.000  0.049
   20  0.000  0.034  0.015  0.001  0.000  0.000  0.000  0.000  0.000  0.000  0.000  0.000  0.000  0.000  0.000  0.000  0.049
   21  0.000  0.034  0.015  0.001  0.000  0.000  0.000  0.000  0.000  0.000  0.000  0.000  0.000  0.000  0.000  0.000  0.049
   22  0.000  0.034  0.015  0.001  0.000  0.000  0.000  0.000  0.000  0.000  0.000  0.000  0.000  0.000  0.000  0.000  0.049
   23  0.000  0.000  0.000  0.013  0.000  0.000  0.000  0.000  0.000  0.000  0.000  0.000  0.000  0.000  0.000  0.000  0.013
   24  0.000  0.000  0.000  0.013  0.000  0.000  0.000  0.000  0.000  0.000  0.000  0.000  0.000  0.000  0.000  0.000  0.013
   25  0.000  0.000  0.000  0.013  0.000  0.000  0.000  0.000  0.000  0.000  0.000  0.000  0.000  0.000  0.000  0.000  0.013
   26  0.000  0.000  0.000  0.013  0.000  0.000  0.000  0.000  0.000  0.000  0.000  0.000  0.000  0.000  0.000  0.000  0.013
   27  0.000  0.000  0.000  0.000  0.000  0.000  0.000  0.000  0.000  0.000  0.000  0.000  0.000  0.000  0.000  0.000  0.000
   28  0.000  0.000  0.000  0.000  0.000  0.000  0.000  0.000  0.000  0.000  0.000  0.000  0.000  0.000  0.000  0.000  0.000
   29  0.000  0.000  0.000  0.000  0.000  0.000  0.000  0.000  0.000  0.000  0.000  0.000  0.000  0.000  0.000  0.001  0.002
   30  0.000  0.000  0.000  0.000  0.000  0.000  0.000  0.000  0.000  0.000  0.000  0.000  0.000  0.000  0.000  0.001  0.002
   31  0.000  0.000  0.000  0.000  0.000  0.000  0.000  0.000  0.000  0.000  0.000  0.000  0.000  0.000  0.000  0.001  0.002
   32  0.000  0.000  0.000  0.000  0.000  0.000  0.000  0.000  0.000  0.000  0.000  0.000  0.000  0.000  0.000  0.001  0.002
   33  0.000  0.000  0.000  0.000  0.000  0.000  0.000  0.001  0.000  0.000  0.000  0.000  0.000  0.000  0.000  0.000  0.001
   34  0.000  0.000  0.000  0.000  0.000  0.000  0.000  0.001  0.000  0.000  0.000  0.000  0.000  0.000  0.000  0.000  0.001
   35  0.000  0.000  0.000  0.000  0.000  0.000  0.000  0.000  0.000  0.000  0.000  0.000  0.000  0.000  0.000  0.000  0.001
   36  0.000  0.000  0.000  0.000  0.000  0.000  0.000  0.000  0.000  0.000  0.000  0.000  0.000  0.000  0.000  0.000  0.001
   37  0.000  0.000  0.000  0.000  0.000  0.000  0.000  0.000  0.000  0.000  0.000  0.000  0.000  0.000  0.000  0.000  0.001
   38  0.000  0.000  0.000  0.000  0.000  0.000  0.000  0.000  0.000  0.000  0.000  0.000  0.000  0.000  0.000  0.000  0.001
tot    0.000  0.282  0.125  0.334  0.000  0.000  0.000  0.002  0.000  0.000  0.001  0.000  0.000  0.003  0.000  0.003  0.751
```

The filled states of r²SCAN, per eV and atom, summed from VASP's projections with a Gaussian of standard deviation 0.15 eV, and the two spectra in barns per eV and atom, are below. Rows with next to no filled states are left out.

| Binding energy (eV) | O s | O p | K s | K p | Sb s | Sb p | Sb d | Sb f | At 1.5 keV | At 6 keV |
| --- | --- | --- | --- | --- | --- | --- | --- | --- | --- | --- |
| -0.2 | 0.000 | 0.005 | 0.000 | 0.000 | 0.000 | 0.000 | 0.000 | 0.000 | 2.81 | 0.0262 |
| 0.0 | 0.000 | 0.043 | 0.000 | 0.000 | 0.000 | 0.000 | 0.000 | 0.001 | 10 | 0.1 |
| 0.2 | 0.000 | 0.151 | 0.000 | 0.000 | 0.000 | 0.001 | 0.001 | 0.003 | 25.9 | 0.279 |
| 0.4 | 0.001 | 0.296 | 0.000 | 0.000 | 0.000 | 0.002 | 0.004 | 0.007 | 52.5 | 0.611 |
| 0.6 | 0.002 | 0.471 | 0.000 | 0.000 | 0.001 | 0.005 | 0.009 | 0.013 | 89.3 | 1.1 |
| 0.8 | 0.003 | 0.652 | 0.000 | 0.001 | 0.001 | 0.007 | 0.016 | 0.021 | 132 | 1.69 |
| 1.0 | 0.004 | 0.759 | 0.000 | 0.002 | 0.002 | 0.009 | 0.023 | 0.025 | 171 | 2.28 |
| 1.2 | 0.006 | 0.829 | 0.000 | 0.003 | 0.004 | 0.011 | 0.028 | 0.027 | 199 | 2.73 |
| 1.4 | 0.006 | 0.816 | 0.000 | 0.003 | 0.004 | 0.012 | 0.029 | 0.027 | 213 | 2.96 |
| 1.6 | 0.005 | 0.678 | 0.000 | 0.003 | 0.003 | 0.010 | 0.032 | 0.020 | 222 | 3.13 |
| 1.8 | 0.004 | 0.592 | 0.000 | 0.003 | 0.003 | 0.009 | 0.040 | 0.015 | 239 | 3.41 |
| 2.0 | 0.005 | 0.608 | 0.001 | 0.003 | 0.004 | 0.013 | 0.045 | 0.014 | 253 | 3.73 |
| 2.2 | 0.006 | 0.562 | 0.001 | 0.003 | 0.004 | 0.018 | 0.044 | 0.013 | 248 | 3.83 |
| 2.4 | 0.007 | 0.446 | 0.001 | 0.002 | 0.003 | 0.023 | 0.037 | 0.010 | 219 | 3.57 |
| 2.6 | 0.006 | 0.320 | 0.000 | 0.001 | 0.002 | 0.022 | 0.027 | 0.007 | 177 | 3.07 |
| 2.8 | 0.005 | 0.211 | 0.000 | 0.001 | 0.003 | 0.018 | 0.018 | 0.004 | 143 | 2.65 |
| 3.0 | 0.007 | 0.202 | 0.000 | 0.001 | 0.003 | 0.022 | 0.018 | 0.004 | 129 | 2.6 |
| 3.2 | 0.008 | 0.197 | 0.000 | 0.001 | 0.004 | 0.027 | 0.016 | 0.004 | 133 | 2.9 |
| 3.4 | 0.012 | 0.229 | 0.000 | 0.001 | 0.006 | 0.035 | 0.017 | 0.006 | 146 | 3.38 |
| 3.6 | 0.015 | 0.268 | 0.000 | 0.002 | 0.010 | 0.042 | 0.019 | 0.006 | 154 | 3.69 |
| 3.8 | 0.012 | 0.209 | 0.000 | 0.001 | 0.008 | 0.036 | 0.016 | 0.004 | 149 | 3.62 |
| 4.0 | 0.010 | 0.170 | 0.000 | 0.001 | 0.005 | 0.036 | 0.015 | 0.003 | 141 | 3.49 |
| 4.2 | 0.010 | 0.188 | 0.000 | 0.001 | 0.005 | 0.047 | 0.016 | 0.004 | 139 | 3.53 |
| 4.4 | 0.008 | 0.160 | 0.000 | 0.000 | 0.004 | 0.046 | 0.013 | 0.003 | 135 | 3.59 |
| 4.6 | 0.007 | 0.168 | 0.000 | 0.001 | 0.004 | 0.054 | 0.012 | 0.004 | 135 | 3.75 |
| 4.8 | 0.009 | 0.194 | 0.000 | 0.001 | 0.005 | 0.063 | 0.012 | 0.005 | 136 | 3.94 |
| 5.0 | 0.008 | 0.175 | 0.000 | 0.000 | 0.005 | 0.058 | 0.010 | 0.004 | 134 | 4.02 |
| 5.2 | 0.007 | 0.178 | 0.000 | 0.000 | 0.004 | 0.067 | 0.008 | 0.005 | 131 | 4.13 |
| 5.4 | 0.005 | 0.181 | 0.000 | 0.000 | 0.004 | 0.074 | 0.007 | 0.005 | 135 | 4.44 |
| 5.6 | 0.005 | 0.198 | 0.000 | 0.001 | 0.005 | 0.086 | 0.007 | 0.005 | 145 | 4.92 |
| 5.8 | 0.007 | 0.222 | 0.000 | 0.001 | 0.007 | 0.099 | 0.007 | 0.006 | 153 | 5.29 |
| 6.0 | 0.009 | 0.216 | 0.000 | 0.001 | 0.009 | 0.098 | 0.006 | 0.005 | 140 | 4.94 |
| 6.2 | 0.006 | 0.123 | 0.000 | 0.001 | 0.009 | 0.057 | 0.003 | 0.003 | 104 | 3.79 |
| 6.4 | 0.003 | 0.060 | 0.000 | 0.000 | 0.009 | 0.028 | 0.001 | 0.002 | 68.8 | 2.62 |
| 6.6 | 0.003 | 0.054 | 0.000 | 0.000 | 0.008 | 0.025 | 0.001 | 0.002 | 52.2 | 2.08 |
| 6.8 | 0.005 | 0.042 | 0.000 | 0.000 | 0.013 | 0.016 | 0.002 | 0.001 | 50 | 2.06 |
| 7.0 | 0.008 | 0.040 | 0.000 | 0.000 | 0.022 | 0.011 | 0.002 | 0.001 | 53.2 | 2.26 |
| 7.2 | 0.008 | 0.041 | 0.000 | 0.000 | 0.025 | 0.012 | 0.002 | 0.001 | 55 | 2.39 |
| 7.4 | 0.007 | 0.033 | 0.000 | 0.000 | 0.022 | 0.009 | 0.002 | 0.001 | 55.6 | 2.49 |
| 7.6 | 0.009 | 0.037 | 0.000 | 0.001 | 0.028 | 0.010 | 0.002 | 0.001 | 60.9 | 2.8 |
| 7.8 | 0.011 | 0.046 | 0.000 | 0.001 | 0.036 | 0.012 | 0.002 | 0.002 | 69 | 3.23 |
| 8.0 | 0.011 | 0.048 | 0.000 | 0.001 | 0.041 | 0.011 | 0.002 | 0.002 | 72.8 | 3.45 |
| 8.2 | 0.010 | 0.041 | 0.000 | 0.001 | 0.038 | 0.009 | 0.002 | 0.001 | 70.8 | 3.41 |
| 8.4 | 0.008 | 0.034 | 0.000 | 0.001 | 0.034 | 0.006 | 0.002 | 0.001 | 71.1 | 3.49 |
| 8.6 | 0.010 | 0.046 | 0.000 | 0.001 | 0.049 | 0.009 | 0.002 | 0.001 | 78.7 | 3.94 |
| 8.8 | 0.010 | 0.049 | 0.000 | 0.001 | 0.053 | 0.009 | 0.002 | 0.001 | 88.8 | 4.53 |
| 9.0 | 0.010 | 0.051 | 0.000 | 0.001 | 0.060 | 0.009 | 0.002 | 0.001 | 101 | 5.28 |
| 9.2 | 0.013 | 0.067 | 0.000 | 0.002 | 0.081 | 0.011 | 0.002 | 0.001 | 116 | 6.13 |
| 9.4 | 0.013 | 0.069 | 0.000 | 0.004 | 0.088 | 0.010 | 0.002 | 0.001 | 123 | 6.53 |
| 9.6 | 0.011 | 0.063 | 0.000 | 0.005 | 0.084 | 0.008 | 0.002 | 0.001 | 119 | 6.1 |
| 9.8 | 0.008 | 0.045 | 0.000 | 0.010 | 0.062 | 0.005 | 0.002 | 0.001 | 124 | 5.21 |
| 10.0 | 0.004 | 0.028 | 0.000 | 0.054 | 0.040 | 0.003 | 0.001 | 0.000 | 196 | 4.96 |
| 10.2 | 0.003 | 0.023 | 0.000 | 0.408 | 0.029 | 0.002 | 0.001 | 0.000 | 333 | 5.69 |
| 10.4 | 0.002 | 0.017 | 0.000 | 0.708 | 0.018 | 0.001 | 0.000 | 0.000 | 378 | 5.52 |
| 10.6 | 0.001 | 0.005 | 0.000 | 0.230 | 0.005 | 0.000 | 0.000 | 0.000 | 247 | 3.41 |
| 10.8 | 0.000 | 0.000 | 0.000 | 0.014 | 0.000 | 0.000 | 0.000 | 0.000 | 89.5 | 1.21 |
| 16.8 | 0.003 | 0.000 | 0.000 | 0.000 | 0.000 | 0.000 | 0.000 | 0.000 | 59.9 | 1.13 |
| 17.0 | 0.066 | 0.000 | 0.000 | 0.000 | 0.001 | 0.003 | 0.007 | 0.001 | 201 | 3.82 |
| 17.2 | 0.311 | 0.002 | 0.000 | 0.000 | 0.003 | 0.013 | 0.031 | 0.002 | 400 | 7.64 |
| 17.4 | 0.408 | 0.003 | 0.000 | 0.000 | 0.005 | 0.018 | 0.039 | 0.004 | 513 | 9.88 |
| 17.6 | 0.300 | 0.003 | 0.000 | 0.000 | 0.004 | 0.016 | 0.025 | 0.003 | 503 | 9.87 |
| 17.8 | 0.315 | 0.003 | 0.000 | 0.000 | 0.004 | 0.021 | 0.020 | 0.005 | 476 | 9.57 |
| 18.0 | 0.348 | 0.003 | 0.000 | 0.000 | 0.007 | 0.026 | 0.019 | 0.006 | 465 | 9.61 |
| 18.2 | 0.303 | 0.003 | 0.000 | 0.000 | 0.009 | 0.024 | 0.014 | 0.006 | 452 | 9.59 |
| 18.4 | 0.322 | 0.003 | 0.000 | 0.000 | 0.010 | 0.027 | 0.011 | 0.007 | 455 | 9.87 |
| 18.6 | 0.382 | 0.004 | 0.000 | 0.000 | 0.014 | 0.033 | 0.009 | 0.008 | 460 | 10.2 |
| 18.8 | 0.334 | 0.003 | 0.000 | 0.000 | 0.017 | 0.028 | 0.007 | 0.007 | 430 | 9.76 |
| 19.0 | 0.276 | 0.002 | 0.000 | 0.000 | 0.021 | 0.021 | 0.005 | 0.005 | 372 | 8.69 |
| 19.2 | 0.236 | 0.002 | 0.000 | 0.000 | 0.024 | 0.016 | 0.004 | 0.004 | 310 | 7.47 |
| 19.4 | 0.167 | 0.002 | 0.000 | 0.000 | 0.020 | 0.011 | 0.003 | 0.002 | 261 | 6.48 |
| 19.6 | 0.174 | 0.003 | 0.000 | 0.000 | 0.025 | 0.011 | 0.003 | 0.002 | 235 | 5.97 |
| 19.8 | 0.167 | 0.003 | 0.000 | 0.000 | 0.027 | 0.010 | 0.003 | 0.002 | 209 | 5.41 |
| 20.0 | 0.112 | 0.002 | 0.000 | 0.000 | 0.019 | 0.006 | 0.002 | 0.001 | 169 | 4.45 |
| 20.2 | 0.089 | 0.001 | 0.000 | 0.000 | 0.017 | 0.004 | 0.001 | 0.001 | 135 | 3.62 |
| 20.4 | 0.083 | 0.001 | 0.000 | 0.000 | 0.016 | 0.003 | 0.001 | 0.000 | 119 | 3.25 |
| 20.6 | 0.083 | 0.001 | 0.000 | 0.000 | 0.018 | 0.003 | 0.001 | 0.000 | 111 | 3.08 |
| 20.8 | 0.076 | 0.001 | 0.000 | 0.000 | 0.018 | 0.002 | 0.000 | 0.000 | 96.8 | 2.73 |
| 21.0 | 0.055 | 0.001 | 0.000 | 0.000 | 0.014 | 0.001 | 0.000 | 0.000 | 69.3 | 1.98 |
| 21.2 | 0.019 | 0.000 | 0.000 | 0.000 | 0.005 | 0.000 | 0.000 | 0.000 | 36.2 | 1.04 |
| 21.4 | 0.002 | 0.000 | 0.000 | 0.000 | 0.000 | 0.000 | 0.000 | 0.000 | 12.4 | 0.359 |
| 27.2 | 0.000 | 0.000 | 0.014 | 0.000 | 0.000 | 0.000 | 0.000 | 0.000 | 107 | 4.24 |
| 27.4 | 0.000 | 0.000 | 0.145 | 0.000 | 0.000 | 0.000 | 0.000 | 0.000 | 241 | 9.57 |
| 27.6 | 0.000 | 0.000 | 0.257 | 0.000 | 0.000 | 0.000 | 0.000 | 0.000 | 294 | 11.7 |
| 27.8 | 0.000 | 0.000 | 0.077 | 0.000 | 0.000 | 0.000 | 0.000 | 0.000 | 193 | 7.69 |
| 28.0 | 0.000 | 0.000 | 0.004 | 0.000 | 0.000 | 0.000 | 0.000 | 0.000 | 69 | 2.74 |
| 28.6 | 0.000 | 0.000 | 0.000 | 0.000 | 0.000 | 0.000 | 0.004 | 0.000 | 494 | 6.81 |
| 28.8 | 0.000 | 0.000 | 0.000 | 0.000 | 0.000 | 0.000 | 0.148 | 0.000 | 2050 | 28.3 |
| 29.0 | 0.000 | 0.000 | 0.000 | 0.000 | 0.000 | 0.000 | 1.118 | 0.000 | 5290 | 72.9 |
| 29.2 | 0.004 | 0.003 | 0.000 | 0.000 | 0.000 | 0.000 | 2.325 | 0.000 | 9300 | 128 |
| 29.4 | 0.013 | 0.007 | 0.000 | 0.000 | 0.000 | 0.000 | 3.371 | 0.000 | 12000 | 165 |
| 29.6 | 0.017 | 0.007 | 0.000 | 0.000 | 0.000 | 0.000 | 3.185 | 0.000 | 11500 | 158 |
| 29.8 | 0.021 | 0.006 | 0.000 | 0.000 | 0.000 | 0.000 | 1.955 | 0.000 | 8140 | 112 |
| 30.0 | 0.011 | 0.003 | 0.000 | 0.000 | 0.000 | 0.000 | 0.709 | 0.000 | 4150 | 57.2 |
| 30.2 | 0.002 | 0.000 | 0.000 | 0.000 | 0.000 | 0.000 | 0.093 | 0.000 | 1450 | 20 |
| 30.4 | 0.000 | 0.000 | 0.000 | 0.000 | 0.000 | 0.000 | 0.003 | 0.000 | 326 | 4.5 |

The peaks at 1.5 keV are below. A peak's place in LAK is the energy that has the same share of the electrons above it.

| Phase | Binding energy (eV) | In LAK (eV) | Height (b/eV per atom) | Made of |
| --- | --- | --- | --- | --- |
| KSb5O13 | 2.1 ± <0.1 | 2.1 | 253 | Sb d 71%, O p 18% |
| KSb5O13 | 3.6 ± <0.1 | 3.6 | 154 | Sb d 48%, Sb p 25%, O p 12% |
| KSb5O13 | 5.8 ± <0.1 | 5.8 | 153 | Sb p 61%, Sb d 18%, O p 11% |
| KSb5O13 | 10.3 ± 0.1 | 10.4 | 378 | K p 92% |
| KSb5O13 | 17.5 ± 0.5 | 18.0 | 518 | O s 72%, Sb d 24% |
| KSb5O13 | 27.6 ± 0.4 | 28.0 | 294 | K s 100% |
| KSb5O13 | 29.5 ± 0.3 | 29.8 | 12200 | Sb d 100% |

### TlSbO4, a competing phase

In r²SCAN, on a 5×4×4 mesh, the highest filled level is at 3.3183 eV. The settings and the last cycles are below, and then, as a sample of VASP's projections, those of the highest filled band at the first k-point. The atoms are 16 O, 4 Sb, 4 Tl, in that order.

```
ENCUT = 500
ISMEAR = 0
SIGMA = 0.03
METAGGA = R2SCAN
LORBIT = 1
RWIGS = 0.85 1.39 1.45

       N       E                     dE             d eps       ncg     rms          rms(c)
DAV:  13    -0.441236497177E+03   -0.28713E-04   -0.20189E-04  8128   0.120E-01    0.233E-02
DAV:  14    -0.441236502728E+03   -0.55510E-05   -0.17783E-05  5520   0.105E-01
   1 F= -.44123650E+03 E0= -.44123650E+03  d E =-.563353E-35

band   108 # energy    3.31544851 # occ.  2.00000000
ion      s     py     pz     px    dxy    dyz    dz2    dxz  x2-y2  fy3x2   fxyz   fyz2    fz3   fxz2   fzx2    fx3    tot
    1  0.000  0.007  0.003  0.010  0.000  0.000  0.000  0.000  0.000  0.000  0.000  0.000  0.000  0.000  0.000  0.000  0.021
    2  0.000  0.007  0.003  0.010  0.000  0.000  0.000  0.000  0.000  0.000  0.000  0.000  0.000  0.000  0.000  0.000  0.021
    3  0.000  0.009  0.001  0.003  0.000  0.000  0.000  0.000  0.000  0.000  0.000  0.000  0.000  0.000  0.000  0.000  0.013
    4  0.000  0.009  0.001  0.003  0.000  0.000  0.000  0.000  0.000  0.000  0.000  0.000  0.000  0.000  0.000  0.000  0.013
    5  0.000  0.009  0.001  0.003  0.000  0.000  0.000  0.000  0.000  0.000  0.000  0.000  0.000  0.000  0.000  0.000  0.013
    6  0.000  0.009  0.001  0.003  0.000  0.000  0.000  0.000  0.000  0.000  0.000  0.000  0.000  0.000  0.000  0.000  0.013
    7  0.000  0.007  0.003  0.010  0.000  0.000  0.000  0.000  0.000  0.000  0.000  0.000  0.000  0.000  0.000  0.000  0.021
    8  0.000  0.007  0.003  0.010  0.000  0.000  0.000  0.000  0.000  0.000  0.000  0.000  0.000  0.000  0.000  0.000  0.021
    9  0.000  0.081  0.000  0.012  0.000  0.000  0.000  0.000  0.000  0.000  0.000  0.000  0.000  0.000  0.000  0.000  0.094
   10  0.000  0.081  0.000  0.012  0.000  0.000  0.000  0.000  0.000  0.000  0.000  0.000  0.000  0.000  0.000  0.000  0.094
   11  0.000  0.081  0.000  0.012  0.000  0.000  0.000  0.000  0.000  0.000  0.000  0.000  0.000  0.000  0.000  0.000  0.094
   12  0.000  0.081  0.000  0.012  0.000  0.000  0.000  0.000  0.000  0.000  0.000  0.000  0.000  0.000  0.000  0.000  0.094
   13  0.000  0.029  0.001  0.017  0.000  0.000  0.000  0.000  0.000  0.000  0.000  0.000  0.000  0.000  0.000  0.000  0.046
   14  0.000  0.029  0.001  0.017  0.000  0.000  0.000  0.000  0.000  0.000  0.000  0.000  0.000  0.000  0.000  0.000  0.046
   15  0.000  0.029  0.001  0.017  0.000  0.000  0.000  0.000  0.000  0.000  0.000  0.000  0.000  0.000  0.000  0.000  0.046
   16  0.000  0.029  0.001  0.017  0.000  0.000  0.000  0.000  0.000  0.000  0.000  0.000  0.000  0.000  0.000  0.000  0.046
   17  0.000  0.000  0.000  0.000  0.000  0.000  0.000  0.000  0.000  0.000  0.000  0.000  0.000  0.000  0.000  0.000  0.002
   18  0.000  0.000  0.000  0.000  0.000  0.000  0.000  0.000  0.000  0.000  0.000  0.000  0.000  0.000  0.000  0.000  0.002
   19  0.000  0.000  0.000  0.000  0.000  0.000  0.000  0.000  0.000  0.000  0.000  0.000  0.000  0.000  0.000  0.000  0.002
   20  0.000  0.000  0.000  0.000  0.000  0.000  0.000  0.000  0.000  0.000  0.000  0.000  0.000  0.000  0.000  0.000  0.002
   21  0.001  0.001  0.000  0.001  0.002  0.005  0.000  0.000  0.006  0.000  0.000  0.000  0.000  0.000  0.001  0.000  0.018
   22  0.001  0.001  0.000  0.001  0.002  0.005  0.000  0.000  0.006  0.000  0.000  0.000  0.000  0.000  0.001  0.000  0.018
   23  0.001  0.001  0.000  0.001  0.002  0.005  0.000  0.000  0.006  0.000  0.000  0.000  0.000  0.000  0.001  0.000  0.018
   24  0.001  0.001  0.000  0.001  0.002  0.005  0.000  0.000  0.006  0.000  0.000  0.000  0.000  0.000  0.001  0.000  0.018
tot    0.007  0.507  0.021  0.175  0.009  0.022  0.001  0.002  0.023  0.002  0.001  0.000  0.001  0.003  0.003  0.001  0.779
```

In LAK, on a 5×4×4 mesh, the highest filled level is at 3.5205 eV. The settings and the last cycles are below, and then, as a sample of VASP's projections, those of the highest filled band at the first k-point. The atoms are 16 O, 4 Sb, 4 Tl, in that order.

```
ENCUT = 500
ISMEAR = 0
SIGMA = 0.03
METAGGA = LAK
LORBIT = 1
RWIGS = 0.85 1.39 1.45

       N       E                     dE             d eps       ncg     rms          rms(c)
DAV:   8     0.232059070646E+03   -0.52862E-04   -0.55953E-04  9640   0.248E-01    0.489E-02
DAV:   9     0.232059062252E+03   -0.83940E-05   -0.19099E-04  7320   0.195E-01
   1 F= 0.23205906E+03 E0= 0.23205906E+03  d E =-.519664E-94

band   108 # energy    3.51649979 # occ.  2.00000000
ion      s     py     pz     px    dxy    dyz    dz2    dxz  x2-y2  fy3x2   fxyz   fyz2    fz3   fxz2   fzx2    fx3    tot
    1  0.000  0.006  0.003  0.009  0.000  0.000  0.000  0.000  0.000  0.000  0.000  0.000  0.000  0.000  0.000  0.000  0.019
    2  0.000  0.006  0.003  0.009  0.000  0.000  0.000  0.000  0.000  0.000  0.000  0.000  0.000  0.000  0.000  0.000  0.019
    3  0.000  0.008  0.001  0.003  0.000  0.000  0.000  0.000  0.000  0.000  0.000  0.000  0.000  0.000  0.000  0.000  0.012
    4  0.000  0.008  0.001  0.003  0.000  0.000  0.000  0.000  0.000  0.000  0.000  0.000  0.000  0.000  0.000  0.000  0.012
    5  0.000  0.008  0.001  0.003  0.000  0.000  0.000  0.000  0.000  0.000  0.000  0.000  0.000  0.000  0.000  0.000  0.012
    6  0.000  0.008  0.001  0.003  0.000  0.000  0.000  0.000  0.000  0.000  0.000  0.000  0.000  0.000  0.000  0.000  0.012
    7  0.000  0.006  0.003  0.009  0.000  0.000  0.000  0.000  0.000  0.000  0.000  0.000  0.000  0.000  0.000  0.000  0.019
    8  0.000  0.006  0.003  0.009  0.000  0.000  0.000  0.000  0.000  0.000  0.000  0.000  0.000  0.000  0.000  0.000  0.019
    9  0.000  0.083  0.000  0.013  0.000  0.000  0.000  0.000  0.000  0.000  0.000  0.000  0.000  0.000  0.000  0.000  0.096
   10  0.000  0.083  0.000  0.013  0.000  0.000  0.000  0.000  0.000  0.000  0.000  0.000  0.000  0.000  0.000  0.000  0.096
   11  0.000  0.083  0.000  0.013  0.000  0.000  0.000  0.000  0.000  0.000  0.000  0.000  0.000  0.000  0.000  0.000  0.096
   12  0.000  0.083  0.000  0.013  0.000  0.000  0.000  0.000  0.000  0.000  0.000  0.000  0.000  0.000  0.000  0.000  0.096
   13  0.000  0.030  0.001  0.017  0.000  0.000  0.000  0.000  0.000  0.000  0.000  0.000  0.000  0.000  0.000  0.000  0.047
   14  0.000  0.030  0.001  0.017  0.000  0.000  0.000  0.000  0.000  0.000  0.000  0.000  0.000  0.000  0.000  0.000  0.047
   15  0.000  0.030  0.001  0.017  0.000  0.000  0.000  0.000  0.000  0.000  0.000  0.000  0.000  0.000  0.000  0.000  0.047
   16  0.000  0.030  0.001  0.017  0.000  0.000  0.000  0.000  0.000  0.000  0.000  0.000  0.000  0.000  0.000  0.000  0.047
   17  0.000  0.000  0.000  0.000  0.000  0.000  0.000  0.000  0.000  0.001  0.000  0.000  0.000  0.000  0.000  0.000  0.002
   18  0.000  0.000  0.000  0.000  0.000  0.000  0.000  0.000  0.000  0.001  0.000  0.000  0.000  0.000  0.000  0.000  0.002
   19  0.000  0.000  0.000  0.000  0.000  0.000  0.000  0.000  0.000  0.001  0.000  0.000  0.000  0.000  0.000  0.000  0.002
   20  0.000  0.000  0.000  0.000  0.000  0.000  0.000  0.000  0.000  0.001  0.000  0.000  0.000  0.000  0.000  0.000  0.002
   21  0.001  0.001  0.000  0.001  0.002  0.005  0.000  0.000  0.005  0.000  0.000  0.000  0.000  0.000  0.001  0.000  0.018
   22  0.001  0.001  0.000  0.001  0.002  0.005  0.000  0.000  0.005  0.000  0.000  0.000  0.000  0.000  0.001  0.000  0.018
   23  0.001  0.001  0.000  0.001  0.002  0.005  0.000  0.000  0.005  0.000  0.000  0.000  0.000  0.000  0.001  0.000  0.018
   24  0.001  0.001  0.000  0.001  0.002  0.005  0.000  0.000  0.005  0.000  0.000  0.000  0.000  0.000  0.001  0.000  0.018
tot    0.006  0.512  0.020  0.171  0.008  0.022  0.001  0.002  0.022  0.002  0.000  0.000  0.001  0.003  0.003  0.001  0.776
```

The filled states of r²SCAN, per eV and atom, summed from VASP's projections with a Gaussian of standard deviation 0.15 eV, and the two spectra in barns per eV and atom, are below. Rows with next to no filled states are left out.

| Binding energy (eV) | O s | O p | Sb s | Sb p | Sb d | Sb f | Tl s | Tl p | Tl d | Tl f | At 1.5 keV | At 6 keV |
| --- | --- | --- | --- | --- | --- | --- | --- | --- | --- | --- | --- | --- |
| -0.4 | 0.000 | 0.001 | 0.000 | 0.000 | 0.000 | 0.000 | 0.000 | 0.000 | 0.000 | 0.000 | 10.2 | 0.3 |
| -0.2 | 0.000 | 0.030 | 0.000 | 0.000 | 0.000 | 0.000 | 0.000 | 0.000 | 0.002 | 0.000 | 45.6 | 1.32 |
| 0.0 | 0.001 | 0.267 | 0.000 | 0.001 | 0.003 | 0.003 | 0.001 | 0.003 | 0.018 | 0.002 | 125 | 3.54 |
| 0.2 | 0.002 | 0.779 | 0.001 | 0.003 | 0.009 | 0.010 | 0.003 | 0.006 | 0.044 | 0.006 | 219 | 6.04 |
| 0.4 | 0.003 | 0.974 | 0.001 | 0.004 | 0.013 | 0.014 | 0.003 | 0.007 | 0.045 | 0.007 | 271 | 7.18 |
| 0.6 | 0.003 | 0.808 | 0.001 | 0.004 | 0.016 | 0.014 | 0.003 | 0.007 | 0.034 | 0.006 | 272 | 6.9 |
| 0.8 | 0.004 | 0.696 | 0.001 | 0.005 | 0.019 | 0.013 | 0.003 | 0.007 | 0.028 | 0.004 | 258 | 6.31 |
| 1.0 | 0.004 | 0.619 | 0.001 | 0.006 | 0.022 | 0.013 | 0.002 | 0.009 | 0.024 | 0.004 | 251 | 5.97 |
| 1.2 | 0.004 | 0.554 | 0.001 | 0.007 | 0.026 | 0.011 | 0.002 | 0.011 | 0.020 | 0.003 | 248 | 5.83 |
| 1.4 | 0.004 | 0.525 | 0.001 | 0.008 | 0.027 | 0.010 | 0.002 | 0.015 | 0.018 | 0.003 | 242 | 5.76 |
| 1.6 | 0.005 | 0.478 | 0.002 | 0.010 | 0.024 | 0.010 | 0.003 | 0.017 | 0.016 | 0.003 | 229 | 5.64 |
| 1.8 | 0.005 | 0.414 | 0.002 | 0.012 | 0.020 | 0.008 | 0.003 | 0.019 | 0.015 | 0.003 | 209 | 5.42 |
| 2.0 | 0.005 | 0.355 | 0.002 | 0.012 | 0.017 | 0.007 | 0.003 | 0.020 | 0.013 | 0.002 | 190 | 5.19 |
| 2.2 | 0.006 | 0.311 | 0.002 | 0.013 | 0.015 | 0.006 | 0.004 | 0.020 | 0.011 | 0.002 | 177 | 5.09 |
| 2.4 | 0.007 | 0.295 | 0.003 | 0.016 | 0.013 | 0.006 | 0.005 | 0.020 | 0.011 | 0.002 | 175 | 5.27 |
| 2.6 | 0.009 | 0.322 | 0.004 | 0.022 | 0.013 | 0.006 | 0.005 | 0.022 | 0.013 | 0.002 | 181 | 5.61 |
| 2.8 | 0.011 | 0.294 | 0.004 | 0.023 | 0.012 | 0.005 | 0.005 | 0.019 | 0.014 | 0.002 | 186 | 5.88 |
| 3.0 | 0.012 | 0.284 | 0.004 | 0.026 | 0.013 | 0.004 | 0.006 | 0.019 | 0.015 | 0.002 | 191 | 6.06 |
| 3.2 | 0.012 | 0.279 | 0.005 | 0.028 | 0.014 | 0.004 | 0.007 | 0.020 | 0.014 | 0.002 | 189 | 6.05 |
| 3.4 | 0.012 | 0.247 | 0.005 | 0.028 | 0.012 | 0.003 | 0.008 | 0.018 | 0.011 | 0.001 | 175 | 5.71 |
| 3.6 | 0.010 | 0.198 | 0.005 | 0.028 | 0.009 | 0.002 | 0.009 | 0.014 | 0.009 | 0.001 | 155 | 5.2 |
| 3.8 | 0.010 | 0.170 | 0.004 | 0.028 | 0.008 | 0.002 | 0.010 | 0.011 | 0.008 | 0.001 | 138 | 4.81 |
| 4.0 | 0.009 | 0.145 | 0.004 | 0.029 | 0.006 | 0.002 | 0.011 | 0.009 | 0.008 | 0.001 | 130 | 4.71 |
| 4.2 | 0.008 | 0.138 | 0.004 | 0.034 | 0.005 | 0.002 | 0.011 | 0.007 | 0.008 | 0.001 | 134 | 5.03 |
| 4.4 | 0.008 | 0.165 | 0.003 | 0.047 | 0.006 | 0.003 | 0.016 | 0.007 | 0.010 | 0.001 | 150 | 5.77 |
| 4.6 | 0.008 | 0.177 | 0.003 | 0.053 | 0.006 | 0.003 | 0.023 | 0.006 | 0.011 | 0.001 | 168 | 6.65 |
| 4.8 | 0.008 | 0.192 | 0.003 | 0.062 | 0.006 | 0.004 | 0.032 | 0.005 | 0.012 | 0.001 | 179 | 7.3 |
| 5.0 | 0.007 | 0.185 | 0.003 | 0.060 | 0.005 | 0.004 | 0.040 | 0.004 | 0.012 | 0.001 | 175 | 7.41 |
| 5.2 | 0.006 | 0.146 | 0.003 | 0.044 | 0.004 | 0.003 | 0.043 | 0.003 | 0.009 | 0.001 | 161 | 7.14 |
| 5.4 | 0.004 | 0.128 | 0.002 | 0.035 | 0.003 | 0.003 | 0.051 | 0.002 | 0.008 | 0.001 | 154 | 7.19 |
| 5.6 | 0.005 | 0.154 | 0.002 | 0.041 | 0.004 | 0.003 | 0.071 | 0.002 | 0.011 | 0.001 | 151 | 7.28 |
| 5.8 | 0.003 | 0.130 | 0.002 | 0.035 | 0.003 | 0.002 | 0.063 | 0.002 | 0.009 | 0.001 | 124 | 6.08 |
| 6.0 | 0.001 | 0.053 | 0.001 | 0.015 | 0.001 | 0.001 | 0.024 | 0.001 | 0.004 | 0.000 | 73.9 | 3.63 |
| 6.2 | 0.000 | 0.009 | 0.001 | 0.003 | 0.000 | 0.000 | 0.003 | 0.000 | 0.001 | 0.000 | 33.6 | 1.65 |
| 6.4 | 0.001 | 0.008 | 0.005 | 0.001 | 0.000 | 0.000 | 0.002 | 0.000 | 0.001 | 0.000 | 21.8 | 1.07 |
| 6.6 | 0.003 | 0.015 | 0.010 | 0.002 | 0.001 | 0.000 | 0.004 | 0.000 | 0.002 | 0.000 | 28.2 | 1.37 |
| 6.8 | 0.003 | 0.018 | 0.012 | 0.003 | 0.001 | 0.000 | 0.004 | 0.000 | 0.003 | 0.000 | 42.4 | 2.04 |
| 7.0 | 0.005 | 0.029 | 0.020 | 0.006 | 0.001 | 0.000 | 0.005 | 0.001 | 0.005 | 0.000 | 65.7 | 3.12 |
| 7.2 | 0.009 | 0.042 | 0.033 | 0.009 | 0.001 | 0.001 | 0.005 | 0.001 | 0.009 | 0.000 | 98.1 | 4.56 |
| 7.4 | 0.012 | 0.047 | 0.042 | 0.008 | 0.002 | 0.001 | 0.004 | 0.001 | 0.016 | 0.000 | 134 | 6.11 |
| 7.6 | 0.015 | 0.057 | 0.055 | 0.008 | 0.003 | 0.001 | 0.005 | 0.001 | 0.022 | 0.000 | 161 | 7.28 |
| 7.8 | 0.014 | 0.052 | 0.052 | 0.007 | 0.002 | 0.001 | 0.004 | 0.001 | 0.025 | 0.000 | 171 | 7.64 |
| 8.0 | 0.012 | 0.041 | 0.042 | 0.006 | 0.002 | 0.001 | 0.003 | 0.001 | 0.026 | 0.000 | 170 | 7.49 |
| 8.2 | 0.009 | 0.035 | 0.038 | 0.005 | 0.001 | 0.001 | 0.002 | 0.001 | 0.029 | 0.000 | 174 | 7.56 |
| 8.4 | 0.009 | 0.032 | 0.036 | 0.005 | 0.001 | 0.001 | 0.001 | 0.000 | 0.039 | 0.000 | 194 | 8.27 |
| 8.6 | 0.006 | 0.023 | 0.027 | 0.004 | 0.001 | 0.001 | 0.001 | 0.000 | 0.042 | 0.000 | 293 | 12 |
| 8.8 | 0.006 | 0.019 | 0.022 | 0.003 | 0.000 | 0.000 | 0.001 | 0.000 | 0.073 | 0.000 | 746 | 29.3 |
| 9.0 | 0.008 | 0.017 | 0.015 | 0.002 | 0.001 | 0.000 | 0.001 | 0.000 | 0.327 | 0.000 | 2040 | 79.3 |
| 9.2 | 0.015 | 0.032 | 0.016 | 0.004 | 0.001 | 0.000 | 0.001 | 0.000 | 1.235 | 0.000 | 4130 | 160 |
| 9.4 | 0.015 | 0.052 | 0.016 | 0.006 | 0.002 | 0.000 | 0.002 | 0.001 | 2.095 | 0.000 | 5720 | 222 |
| 9.6 | 0.010 | 0.068 | 0.017 | 0.007 | 0.002 | 0.000 | 0.002 | 0.001 | 1.833 | 0.000 | 5540 | 215 |
| 9.8 | 0.007 | 0.070 | 0.027 | 0.006 | 0.001 | 0.000 | 0.002 | 0.001 | 1.105 | 0.000 | 3940 | 153 |
| 10.0 | 0.004 | 0.050 | 0.030 | 0.003 | 0.001 | 0.000 | 0.001 | 0.001 | 0.482 | 0.000 | 2150 | 83.8 |
| 10.2 | 0.002 | 0.023 | 0.020 | 0.001 | 0.000 | 0.000 | 0.000 | 0.000 | 0.145 | 0.000 | 908 | 35.6 |
| 10.4 | 0.000 | 0.006 | 0.006 | 0.000 | 0.000 | 0.000 | 0.000 | 0.000 | 0.026 | 0.000 | 291 | 11.5 |
| 10.6 | 0.000 | 0.001 | 0.001 | 0.000 | 0.000 | 0.000 | 0.000 | 0.000 | 0.002 | 0.000 | 68.2 | 2.72 |
| 16.6 | 0.008 | 0.000 | 0.000 | 0.000 | 0.001 | 0.000 | 0.000 | 0.000 | 0.000 | 0.000 | 74.2 | 1.49 |
| 16.8 | 0.097 | 0.000 | 0.000 | 0.000 | 0.008 | 0.000 | 0.001 | 0.001 | 0.003 | 0.000 | 226 | 4.54 |
| 17.0 | 0.331 | 0.000 | 0.001 | 0.002 | 0.025 | 0.001 | 0.002 | 0.003 | 0.009 | 0.001 | 434 | 8.83 |
| 17.2 | 0.435 | 0.001 | 0.002 | 0.006 | 0.029 | 0.002 | 0.002 | 0.004 | 0.012 | 0.001 | 585 | 12.1 |
| 17.4 | 0.460 | 0.002 | 0.002 | 0.011 | 0.022 | 0.003 | 0.003 | 0.005 | 0.015 | 0.002 | 624 | 13.2 |
| 17.6 | 0.411 | 0.002 | 0.001 | 0.014 | 0.016 | 0.003 | 0.003 | 0.004 | 0.014 | 0.001 | 597 | 13 |
| 17.8 | 0.348 | 0.002 | 0.001 | 0.019 | 0.008 | 0.004 | 0.003 | 0.003 | 0.010 | 0.001 | 599 | 13.3 |
| 18.0 | 0.585 | 0.003 | 0.003 | 0.042 | 0.006 | 0.009 | 0.004 | 0.005 | 0.013 | 0.001 | 639 | 14.4 |
| 18.2 | 0.531 | 0.003 | 0.004 | 0.040 | 0.005 | 0.008 | 0.005 | 0.004 | 0.010 | 0.001 | 580 | 13.2 |
| 18.4 | 0.262 | 0.002 | 0.005 | 0.019 | 0.002 | 0.004 | 0.003 | 0.002 | 0.004 | 0.000 | 406 | 9.37 |
| 18.6 | 0.149 | 0.001 | 0.007 | 0.010 | 0.001 | 0.002 | 0.001 | 0.001 | 0.002 | 0.000 | 263 | 6.27 |
| 18.8 | 0.137 | 0.002 | 0.015 | 0.006 | 0.001 | 0.001 | 0.001 | 0.001 | 0.002 | 0.000 | 215 | 5.42 |
| 19.0 | 0.163 | 0.002 | 0.024 | 0.005 | 0.001 | 0.001 | 0.001 | 0.001 | 0.002 | 0.000 | 227 | 5.97 |
| 19.2 | 0.203 | 0.003 | 0.034 | 0.005 | 0.001 | 0.001 | 0.002 | 0.002 | 0.002 | 0.000 | 240 | 6.45 |
| 19.4 | 0.165 | 0.002 | 0.030 | 0.004 | 0.001 | 0.001 | 0.002 | 0.001 | 0.001 | 0.000 | 216 | 5.9 |
| 19.6 | 0.115 | 0.001 | 0.024 | 0.002 | 0.000 | 0.000 | 0.001 | 0.001 | 0.001 | 0.000 | 168 | 4.66 |
| 19.8 | 0.089 | 0.001 | 0.020 | 0.001 | 0.000 | 0.000 | 0.001 | 0.000 | 0.000 | 0.000 | 118 | 3.34 |
| 20.0 | 0.050 | 0.001 | 0.012 | 0.000 | 0.000 | 0.000 | 0.001 | 0.000 | 0.000 | 0.000 | 70.7 | 2.02 |
| 20.2 | 0.011 | 0.000 | 0.003 | 0.000 | 0.000 | 0.000 | 0.000 | 0.000 | 0.000 | 0.000 | 30.9 | 0.89 |
| 20.4 | 0.001 | 0.000 | 0.000 | 0.000 | 0.000 | 0.000 | 0.000 | 0.000 | 0.000 | 0.000 | 8.75 | 0.253 |
| 28.4 | 0.000 | 0.000 | 0.000 | 0.000 | 0.010 | 0.000 | 0.000 | 0.000 | 0.000 | 0.000 | 975 | 13.4 |
| 28.6 | 0.000 | 0.000 | 0.000 | 0.000 | 0.341 | 0.000 | 0.000 | 0.000 | 0.000 | 0.000 | 3580 | 49.3 |
| 28.8 | 0.001 | 0.001 | 0.000 | 0.000 | 2.146 | 0.000 | 0.000 | 0.000 | 0.000 | 0.000 | 7560 | 104 |
| 29.0 | 0.011 | 0.005 | 0.000 | 0.000 | 3.087 | 0.000 | 0.000 | 0.000 | 0.000 | 0.000 | 9550 | 132 |
| 29.2 | 0.022 | 0.008 | 0.000 | 0.000 | 1.996 | 0.000 | 0.000 | 0.000 | 0.000 | 0.000 | 7570 | 104 |
| 29.4 | 0.009 | 0.002 | 0.000 | 0.000 | 0.561 | 0.000 | 0.000 | 0.000 | 0.000 | 0.000 | 3840 | 52.9 |
| 29.6 | 0.001 | 0.000 | 0.000 | 0.000 | 0.037 | 0.000 | 0.000 | 0.000 | 0.000 | 0.000 | 1210 | 16.7 |

The peaks at 1.5 keV are below. A peak's place in LAK is the energy that has the same share of the electrons above it.

| Phase | Binding energy (eV) | In LAK (eV) | Height (b/eV per atom) | Made of |
| --- | --- | --- | --- | --- |
| TlSbO4 | 0.5 ± <0.1 | 0.5 | 275 | Tl d 47%, O p 25%, Sb d 22% |
| TlSbO4 | 3.1 ± <0.1 | 3.1 | 191 | Sb d 28%, Tl d 25%, Sb p 14%, O p 12% |
| TlSbO4 | 4.8 ± <0.1 | 4.8 | 179 | Sb p 33%, Tl d 22%, Tl s 14%, Sb d 13% |
| TlSbO4 | 9.5 ± 0.1 | 9.6 | 5870 | Tl d 99% |
| TlSbO4 | 17.4 ± 0.5 | 17.9 | 624 | O s 75%, Sb d 15% |
| TlSbO4 | 18.0 ± 0.5 | 18.5 | 639 | O s 83% |
| TlSbO4 | 19.2 ± 0.4 | 19.6 | 240 | O s 80%, Sb s 12% |
| TlSbO4 | 29.0 ± 0.3 | 29.3 | 9550 | Sb d 100% |

### TlSbO3, a competing phase

In r²SCAN, on a 7×6×4 mesh, the highest filled level is at 2.2014 eV. The settings and the last cycles are below, and then, as a sample of VASP's projections, those of the highest filled band at the first k-point. The atoms are 6 O, 2 Sb, 2 Tl, in that order.

```
ENCUT = 500
ISMEAR = 0
SIGMA = 0.03
METAGGA = R2SCAN
LORBIT = 1
RWIGS = 0.85 1.39 1.45

       N       E                     dE             d eps       ncg     rms          rms(c)
DAV:   7    -0.207630810748E+03    0.67036E-05   -0.28895E-04 18424   0.141E-01    0.161E-02
DAV:   8    -0.207630815406E+03   -0.46576E-05   -0.73197E-06  7440   0.600E-02
   1 F= -.20763082E+03 E0= -.20763082E+03  d E =-.192031E-30

band    48 # energy    2.20142193 # occ.  2.00000000
ion      s     py     pz     px    dxy    dyz    dz2    dxz  x2-y2  fy3x2   fxyz   fyz2    fz3   fxz2   fzx2    fx3    tot
    1  0.004  0.016  0.022  0.006  0.000  0.000  0.000  0.000  0.000  0.000  0.000  0.000  0.000  0.000  0.000  0.000  0.048
    2  0.004  0.017  0.022  0.005  0.000  0.000  0.000  0.000  0.000  0.000  0.000  0.000  0.000  0.000  0.000  0.000  0.048
    3  0.004  0.000  0.022  0.022  0.000  0.000  0.000  0.000  0.000  0.000  0.000  0.000  0.000  0.000  0.000  0.000  0.048
    4  0.004  0.016  0.022  0.006  0.000  0.000  0.000  0.000  0.000  0.000  0.000  0.000  0.000  0.000  0.000  0.000  0.048
    5  0.004  0.000  0.022  0.022  0.000  0.000  0.000  0.000  0.000  0.000  0.000  0.000  0.000  0.000  0.000  0.000  0.048
    6  0.004  0.017  0.022  0.005  0.000  0.000  0.000  0.000  0.000  0.000  0.000  0.000  0.000  0.000  0.000  0.000  0.048
    7  0.000  0.000  0.019  0.000  0.000  0.000  0.000  0.000  0.000  0.000  0.000  0.000  0.002  0.000  0.000  0.000  0.022
    8  0.000  0.000  0.019  0.000  0.000  0.000  0.000  0.000  0.000  0.000  0.000  0.000  0.002  0.000  0.000  0.000  0.022
    9  0.226  0.000  0.005  0.000  0.000  0.000  0.000  0.000  0.000  0.000  0.000  0.000  0.000  0.000  0.000  0.000  0.231
   10  0.226  0.000  0.005  0.000  0.000  0.000  0.000  0.000  0.000  0.000  0.000  0.000  0.000  0.000  0.000  0.000  0.231
tot    0.476  0.066  0.180  0.066  0.000  0.000  0.001  0.000  0.000  0.000  0.000  0.000  0.004  0.000  0.000  0.002  0.797
```

In LAK, on a 7×6×4 mesh, the highest filled level is at 2.3632 eV. The settings and the last cycles are below, and then, as a sample of VASP's projections, those of the highest filled band at the first k-point. The atoms are 6 O, 2 Sb, 2 Tl, in that order.

```
ENCUT = 500
ISMEAR = 0
SIGMA = 0.03
METAGGA = LAK
LORBIT = 1
RWIGS = 0.85 1.39 1.45

       N       E                     dE             d eps       ncg     rms          rms(c)
DAV:  10     0.125945949134E+03   -0.15001E-04   -0.11264E-04 14144   0.971E-02    0.122E-02
DAV:  11     0.125945943248E+03   -0.58860E-05   -0.28262E-06  7184   0.747E-02
   1 F= 0.12594594E+03 E0= 0.12594594E+03  d E =-.702385-147

band    48 # energy    2.36316171 # occ.  2.00000000
ion      s     py     pz     px    dxy    dyz    dz2    dxz  x2-y2  fy3x2   fxyz   fyz2    fz3   fxz2   fzx2    fx3    tot
    1  0.004  0.016  0.022  0.006  0.000  0.000  0.000  0.000  0.000  0.000  0.000  0.000  0.000  0.000  0.000  0.000  0.047
    2  0.004  0.017  0.022  0.005  0.000  0.000  0.000  0.000  0.000  0.000  0.000  0.000  0.000  0.000  0.000  0.000  0.047
    3  0.004  0.000  0.022  0.022  0.000  0.000  0.000  0.000  0.000  0.000  0.000  0.000  0.000  0.000  0.000  0.000  0.047
    4  0.004  0.016  0.022  0.006  0.000  0.000  0.000  0.000  0.000  0.000  0.000  0.000  0.000  0.000  0.000  0.000  0.047
    5  0.004  0.000  0.022  0.022  0.000  0.000  0.000  0.000  0.000  0.000  0.000  0.000  0.000  0.000  0.000  0.000  0.047
    6  0.004  0.017  0.022  0.005  0.000  0.000  0.000  0.000  0.000  0.000  0.000  0.000  0.000  0.000  0.000  0.000  0.047
    7  0.000  0.000  0.018  0.000  0.000  0.000  0.000  0.000  0.000  0.000  0.000  0.000  0.002  0.000  0.000  0.000  0.021
    8  0.000  0.000  0.018  0.000  0.000  0.000  0.000  0.000  0.000  0.000  0.000  0.000  0.002  0.000  0.000  0.000  0.021
    9  0.229  0.000  0.005  0.000  0.000  0.000  0.000  0.000  0.000  0.000  0.000  0.000  0.000  0.000  0.000  0.000  0.234
   10  0.229  0.000  0.005  0.000  0.000  0.000  0.000  0.000  0.000  0.000  0.000  0.000  0.000  0.000  0.000  0.000  0.234
tot    0.480  0.066  0.174  0.066  0.000  0.000  0.001  0.000  0.000  0.000  0.000  0.000  0.004  0.000  0.000  0.002  0.794
```

The filled states of r²SCAN, per eV and atom, summed from VASP's projections with a Gaussian of standard deviation 0.15 eV, and the two spectra in barns per eV and atom, are below. Rows with next to no filled states are left out.

| Binding energy (eV) | O s | O p | Sb s | Sb p | Sb d | Sb f | Tl s | Tl p | Tl d | At 1.5 keV | At 6 keV |
| --- | --- | --- | --- | --- | --- | --- | --- | --- | --- | --- | --- |
| -0.2 | 0.000 | 0.001 | 0.000 | 0.000 | 0.000 | 0.000 | 0.001 | 0.000 | 0.000 | 5.74 | 0.366 |
| 0.0 | 0.000 | 0.006 | 0.000 | 0.000 | 0.000 | 0.000 | 0.009 | 0.000 | 0.000 | 20.2 | 1.26 |
| 0.2 | 0.001 | 0.030 | 0.000 | 0.001 | 0.001 | 0.001 | 0.035 | 0.002 | 0.000 | 48.9 | 2.97 |
| 0.4 | 0.003 | 0.080 | 0.001 | 0.002 | 0.003 | 0.002 | 0.077 | 0.005 | 0.001 | 82 | 4.87 |
| 0.6 | 0.003 | 0.110 | 0.001 | 0.002 | 0.004 | 0.003 | 0.092 | 0.007 | 0.001 | 97.4 | 5.63 |
| 0.8 | 0.002 | 0.084 | 0.000 | 0.001 | 0.004 | 0.002 | 0.059 | 0.006 | 0.001 | 91.3 | 5.06 |
| 1.0 | 0.002 | 0.087 | 0.000 | 0.002 | 0.004 | 0.002 | 0.044 | 0.006 | 0.001 | 87.4 | 4.48 |
| 1.2 | 0.003 | 0.141 | 0.000 | 0.003 | 0.006 | 0.004 | 0.055 | 0.008 | 0.002 | 101 | 4.56 |
| 1.4 | 0.003 | 0.222 | 0.000 | 0.003 | 0.007 | 0.006 | 0.052 | 0.008 | 0.002 | 132 | 4.8 |
| 1.6 | 0.003 | 0.626 | 0.001 | 0.004 | 0.016 | 0.014 | 0.034 | 0.007 | 0.005 | 180 | 4.99 |
| 1.8 | 0.003 | 0.963 | 0.001 | 0.005 | 0.026 | 0.022 | 0.028 | 0.008 | 0.007 | 227 | 5.23 |
| 2.0 | 0.002 | 0.802 | 0.001 | 0.005 | 0.028 | 0.020 | 0.020 | 0.008 | 0.008 | 264 | 5.58 |
| 2.2 | 0.002 | 0.867 | 0.001 | 0.009 | 0.040 | 0.023 | 0.013 | 0.012 | 0.011 | 303 | 6.1 |
| 2.4 | 0.002 | 0.882 | 0.001 | 0.009 | 0.051 | 0.022 | 0.014 | 0.014 | 0.010 | 322 | 6.36 |
| 2.6 | 0.002 | 0.665 | 0.001 | 0.007 | 0.052 | 0.013 | 0.016 | 0.012 | 0.007 | 287 | 5.68 |
| 2.8 | 0.001 | 0.343 | 0.001 | 0.005 | 0.030 | 0.006 | 0.015 | 0.008 | 0.003 | 200 | 4.13 |
| 3.0 | 0.001 | 0.122 | 0.000 | 0.004 | 0.011 | 0.002 | 0.007 | 0.003 | 0.001 | 119 | 2.77 |
| 3.2 | 0.002 | 0.081 | 0.000 | 0.008 | 0.006 | 0.001 | 0.009 | 0.001 | 0.001 | 96 | 2.81 |
| 3.4 | 0.007 | 0.189 | 0.001 | 0.025 | 0.011 | 0.004 | 0.028 | 0.003 | 0.003 | 121 | 4.1 |
| 3.6 | 0.009 | 0.232 | 0.001 | 0.032 | 0.013 | 0.005 | 0.043 | 0.004 | 0.004 | 144 | 5.2 |
| 3.8 | 0.008 | 0.187 | 0.001 | 0.028 | 0.010 | 0.005 | 0.044 | 0.004 | 0.003 | 139 | 5.29 |
| 4.0 | 0.006 | 0.135 | 0.002 | 0.022 | 0.007 | 0.004 | 0.035 | 0.003 | 0.002 | 130 | 5.06 |
| 4.2 | 0.008 | 0.144 | 0.003 | 0.027 | 0.007 | 0.004 | 0.032 | 0.002 | 0.002 | 145 | 5.66 |
| 4.4 | 0.014 | 0.243 | 0.004 | 0.050 | 0.012 | 0.006 | 0.052 | 0.003 | 0.005 | 180 | 7.04 |
| 4.6 | 0.014 | 0.255 | 0.004 | 0.056 | 0.012 | 0.007 | 0.062 | 0.003 | 0.005 | 202 | 7.95 |
| 4.8 | 0.009 | 0.225 | 0.002 | 0.057 | 0.010 | 0.006 | 0.053 | 0.003 | 0.004 | 206 | 8.11 |
| 5.0 | 0.010 | 0.260 | 0.001 | 0.075 | 0.011 | 0.006 | 0.042 | 0.004 | 0.006 | 213 | 8.19 |
| 5.2 | 0.012 | 0.282 | 0.001 | 0.089 | 0.011 | 0.005 | 0.031 | 0.004 | 0.009 | 217 | 8.21 |
| 5.4 | 0.012 | 0.248 | 0.001 | 0.084 | 0.008 | 0.004 | 0.029 | 0.003 | 0.009 | 205 | 7.82 |
| 5.6 | 0.009 | 0.197 | 0.001 | 0.070 | 0.006 | 0.003 | 0.030 | 0.002 | 0.007 | 185 | 7.23 |
| 5.8 | 0.009 | 0.187 | 0.001 | 0.069 | 0.006 | 0.002 | 0.032 | 0.002 | 0.006 | 172 | 6.88 |
| 6.0 | 0.009 | 0.177 | 0.001 | 0.068 | 0.005 | 0.002 | 0.032 | 0.002 | 0.005 | 166 | 6.78 |
| 6.2 | 0.009 | 0.214 | 0.001 | 0.090 | 0.004 | 0.002 | 0.033 | 0.001 | 0.005 | 151 | 6.28 |
| 6.4 | 0.006 | 0.150 | 0.000 | 0.065 | 0.002 | 0.002 | 0.022 | 0.001 | 0.003 | 108 | 4.54 |
| 6.6 | 0.001 | 0.029 | 0.000 | 0.013 | 0.000 | 0.000 | 0.005 | 0.000 | 0.001 | 51.6 | 2.17 |
| 6.8 | 0.000 | 0.001 | 0.000 | 0.001 | 0.000 | 0.000 | 0.000 | 0.000 | 0.000 | 15.8 | 0.675 |
| 7.2 | 0.002 | 0.004 | 0.004 | 0.000 | 0.000 | 0.000 | 0.001 | 0.000 | 0.000 | 33.6 | 1.62 |
| 7.4 | 0.014 | 0.034 | 0.032 | 0.001 | 0.001 | 0.001 | 0.006 | 0.001 | 0.003 | 90.2 | 4.35 |
| 7.6 | 0.037 | 0.089 | 0.089 | 0.002 | 0.002 | 0.002 | 0.014 | 0.001 | 0.010 | 151 | 7.29 |
| 7.8 | 0.037 | 0.089 | 0.096 | 0.004 | 0.002 | 0.003 | 0.009 | 0.001 | 0.014 | 160 | 7.71 |
| 8.0 | 0.016 | 0.039 | 0.045 | 0.002 | 0.001 | 0.001 | 0.002 | 0.000 | 0.008 | 113 | 5.41 |
| 8.2 | 0.006 | 0.014 | 0.018 | 0.001 | 0.000 | 0.001 | 0.000 | 0.000 | 0.003 | 61.9 | 2.97 |
| 8.4 | 0.003 | 0.008 | 0.011 | 0.001 | 0.000 | 0.000 | 0.000 | 0.000 | 0.003 | 44.5 | 2.14 |
| 8.6 | 0.004 | 0.014 | 0.020 | 0.001 | 0.000 | 0.000 | 0.000 | 0.000 | 0.005 | 64.5 | 3.09 |
| 8.8 | 0.008 | 0.029 | 0.041 | 0.002 | 0.001 | 0.001 | 0.000 | 0.000 | 0.014 | 113 | 5.36 |
| 9.0 | 0.012 | 0.048 | 0.070 | 0.003 | 0.001 | 0.001 | 0.000 | 0.000 | 0.027 | 193 | 8.77 |
| 9.2 | 0.009 | 0.038 | 0.058 | 0.002 | 0.001 | 0.001 | 0.000 | 0.000 | 0.029 | 513 | 21.2 |
| 9.4 | 0.005 | 0.029 | 0.045 | 0.002 | 0.001 | 0.001 | 0.000 | 0.000 | 0.105 | 1920 | 75.4 |
| 9.6 | 0.004 | 0.028 | 0.038 | 0.002 | 0.001 | 0.000 | 0.000 | 0.000 | 1.063 | 5280 | 206 |
| 9.8 | 0.005 | 0.040 | 0.036 | 0.003 | 0.001 | 0.000 | 0.001 | 0.000 | 3.577 | 8840 | 344 |
| 10.0 | 0.007 | 0.058 | 0.062 | 0.003 | 0.001 | 0.000 | 0.001 | 0.000 | 3.432 | 8760 | 341 |
| 10.2 | 0.003 | 0.040 | 0.055 | 0.001 | 0.001 | 0.000 | 0.000 | 0.000 | 1.044 | 5150 | 200 |
| 10.4 | 0.001 | 0.009 | 0.015 | 0.000 | 0.000 | 0.000 | 0.000 | 0.000 | 0.093 | 1790 | 70.1 |
| 10.6 | 0.000 | 0.001 | 0.001 | 0.000 | 0.000 | 0.000 | 0.000 | 0.000 | 0.002 | 370 | 14.6 |
| 17.4 | 0.001 | 0.000 | 0.000 | 0.000 | 0.000 | 0.000 | 0.000 | 0.000 | 0.000 | 46.3 | 0.853 |
| 17.6 | 0.041 | 0.000 | 0.000 | 0.000 | 0.004 | 0.000 | 0.000 | 0.000 | 0.000 | 180 | 3.32 |
| 17.8 | 0.291 | 0.001 | 0.001 | 0.002 | 0.027 | 0.002 | 0.001 | 0.000 | 0.001 | 405 | 7.53 |
| 18.0 | 0.508 | 0.002 | 0.001 | 0.007 | 0.044 | 0.004 | 0.001 | 0.001 | 0.002 | 559 | 10.5 |
| 18.2 | 0.380 | 0.002 | 0.001 | 0.010 | 0.029 | 0.004 | 0.000 | 0.000 | 0.001 | 514 | 9.76 |
| 18.4 | 0.208 | 0.001 | 0.001 | 0.008 | 0.013 | 0.003 | 0.000 | 0.000 | 0.001 | 382 | 7.42 |
| 18.6 | 0.188 | 0.001 | 0.000 | 0.012 | 0.007 | 0.003 | 0.000 | 0.000 | 0.001 | 324 | 6.55 |
| 18.8 | 0.294 | 0.002 | 0.000 | 0.022 | 0.008 | 0.006 | 0.000 | 0.000 | 0.001 | 358 | 7.46 |
| 19.0 | 0.297 | 0.003 | 0.000 | 0.027 | 0.007 | 0.005 | 0.001 | 0.000 | 0.000 | 418 | 8.92 |
| 19.2 | 0.422 | 0.006 | 0.002 | 0.047 | 0.007 | 0.007 | 0.000 | 0.000 | 0.001 | 451 | 9.81 |
| 19.4 | 0.346 | 0.006 | 0.005 | 0.039 | 0.005 | 0.006 | 0.000 | 0.000 | 0.001 | 394 | 8.76 |
| 19.6 | 0.154 | 0.003 | 0.009 | 0.015 | 0.003 | 0.002 | 0.000 | 0.000 | 0.000 | 283 | 6.52 |
| 19.8 | 0.141 | 0.003 | 0.015 | 0.012 | 0.002 | 0.002 | 0.000 | 0.000 | 0.000 | 211 | 5.12 |
| 20.0 | 0.145 | 0.004 | 0.019 | 0.011 | 0.002 | 0.001 | 0.000 | 0.000 | 0.000 | 176 | 4.47 |
| 20.2 | 0.081 | 0.002 | 0.013 | 0.005 | 0.001 | 0.001 | 0.000 | 0.000 | 0.000 | 153 | 4.05 |
| 20.4 | 0.097 | 0.003 | 0.022 | 0.004 | 0.001 | 0.001 | 0.000 | 0.000 | 0.000 | 162 | 4.5 |
| 20.6 | 0.159 | 0.005 | 0.039 | 0.005 | 0.002 | 0.001 | 0.000 | 0.000 | 0.000 | 190 | 5.41 |
| 20.8 | 0.145 | 0.004 | 0.039 | 0.003 | 0.001 | 0.001 | 0.000 | 0.000 | 0.000 | 188 | 5.45 |
| 21.0 | 0.111 | 0.003 | 0.033 | 0.002 | 0.001 | 0.001 | 0.000 | 0.000 | 0.000 | 145 | 4.26 |
| 21.2 | 0.050 | 0.001 | 0.015 | 0.000 | 0.000 | 0.000 | 0.000 | 0.000 | 0.000 | 82.6 | 2.47 |
| 21.4 | 0.007 | 0.000 | 0.002 | 0.000 | 0.000 | 0.000 | 0.000 | 0.000 | 0.000 | 32.2 | 0.969 |
| 29.4 | 0.000 | 0.000 | 0.000 | 0.000 | 0.039 | 0.000 | 0.000 | 0.000 | 0.000 | 1750 | 24.2 |
| 29.6 | 0.000 | 0.000 | 0.000 | 0.000 | 0.785 | 0.000 | 0.000 | 0.000 | 0.000 | 5540 | 76.3 |
| 29.8 | 0.003 | 0.003 | 0.000 | 0.000 | 3.210 | 0.000 | 0.000 | 0.000 | 0.000 | 10200 | 140 |
| 30.0 | 0.016 | 0.008 | 0.000 | 0.000 | 3.523 | 0.000 | 0.000 | 0.000 | 0.000 | 11200 | 155 |
| 30.2 | 0.023 | 0.007 | 0.000 | 0.000 | 1.807 | 0.000 | 0.000 | 0.000 | 0.000 | 7850 | 108 |
| 30.4 | 0.008 | 0.002 | 0.000 | 0.000 | 0.421 | 0.000 | 0.000 | 0.000 | 0.000 | 3530 | 48.8 |
| 30.6 | 0.001 | 0.000 | 0.000 | 0.000 | 0.025 | 0.000 | 0.000 | 0.000 | 0.000 | 1010 | 14 |

The peaks at 1.5 keV are below. A peak's place in LAK is the energy that has the same share of the electrons above it.

| Phase | Binding energy (eV) | In LAK (eV) | Height (b/eV per atom) | Made of |
| --- | --- | --- | --- | --- |
| TlSbO3 | 2.4 ± <0.1 | 2.4 | 322 | Sb d 60%, O p 20% |
| TlSbO3 | 5.2 ± <0.1 | 5.2 | 217 | Sb p 38%, Sb d 19%, Tl s 13%, Tl d 12% |
| TlSbO3 | 7.7 ± <0.1 | 7.7 | 165 | Sb s 45%, Tl d 20%, O s 20% |
| TlSbO3 | 9.9 ± 0.1 | 10.0 | 9400 | Tl d 99% |
| TlSbO3 | 18.1 ± 0.6 | 18.7 | 559 | O s 74%, Sb d 23% |
| TlSbO3 | 19.2 ± 0.5 | 19.7 | 451 | O s 85% |
| TlSbO3 | 20.7 ± 0.4 | 21.1 | 194 | O s 77%, Sb s 18% |
| TlSbO3 | 29.9 ± 0.3 | 30.2 | 11400 | Sb d 100% |

### Au, a competing phase

In r²SCAN, on a 16×16×16 mesh, the Fermi level is at 8.4047 eV. The settings and the last cycles are below, and then, as a sample of VASP's projections, those of the highest filled band at the first k-point. The atoms are 1 Au, in that order.

```
ENCUT = 500
ISMEAR = 0
SIGMA = 0.1
METAGGA = R2SCAN
LORBIT = 1
RWIGS = 1.36

       N       E                     dE             d eps       ncg     rms          rms(c)
DAV:   6    -0.498871970980E+02   -0.29542E-05   -0.63013E-07  5930   0.192E-02    0.152E-03
DAV:   7    -0.498871971951E+02   -0.97067E-07   -0.12618E-07  3438   0.574E-03
   1 F= -.49887197E+02 E0= -.49886600E+02  d E =-.119536E-02

band    10 # energy    5.03746413 # occ.  2.00000000
ion      s     py     pz     px    dxy    dyz    dz2    dxz  x2-y2  fy3x2   fxyz   fyz2    fz3   fxz2   fzx2    fx3    tot
    1  0.000  0.000  0.000  0.000  0.000  0.000  0.922  0.000  0.011  0.000  0.000  0.000  0.000  0.000  0.000  0.000  0.933
```

In LAK, on a 16×16×16 mesh, the Fermi level is at 8.8358 eV. The settings and the last cycles are below, and then, as a sample of VASP's projections, those of the highest filled band at the first k-point. The atoms are 1 Au, in that order.

```
ENCUT = 500
ISMEAR = 0
SIGMA = 0.1
METAGGA = LAK
LORBIT = 1
RWIGS = 1.36

       N       E                     dE             d eps       ncg     rms          rms(c)
DAV:   6     0.565319766975E+02   -0.15720E-04   -0.30006E-05  7826   0.779E-02    0.438E-03
DAV:   7     0.565319768091E+02    0.11156E-06   -0.20762E-07  3802   0.164E-02
   1 F= 0.56531977E+02 E0= 0.56532601E+02  d E =-.124794E-02

band    10 # energy    5.32888820 # occ.  2.00000000
ion      s     py     pz     px    dxy    dyz    dz2    dxz  x2-y2  fy3x2   fxyz   fyz2    fz3   fxz2   fzx2    fx3    tot
    1  0.000  0.000  0.000  0.000  0.000  0.000  0.934  0.000  0.000  0.000  0.000  0.000  0.000  0.000  0.000  0.000  0.934
```

The filled states of r²SCAN, per eV and atom, summed from VASP's projections with a Gaussian of standard deviation 0.15 eV, and the two spectra in barns per eV and atom, are below. Rows with next to no filled states are left out.

| Binding energy (eV) | Au s | Au p | Au d | Au f | At 1.5 keV | At 6 keV |
| --- | --- | --- | --- | --- | --- | --- |
| -0.4 | 0.000 | 0.000 | 0.001 | 0.000 | 30.7 | 1.31 |
| -0.2 | 0.004 | 0.003 | 0.014 | 0.000 | 118 | 5.04 |
| 0.0 | 0.022 | 0.018 | 0.077 | 0.000 | 286 | 12.2 |
| 0.2 | 0.049 | 0.044 | 0.183 | 0.001 | 437 | 18.7 |
| 0.4 | 0.044 | 0.042 | 0.156 | 0.001 | 435 | 18.6 |
| 0.6 | 0.021 | 0.024 | 0.072 | 0.001 | 339 | 14.5 |
| 0.8 | 0.014 | 0.013 | 0.058 | 0.000 | 346 | 14.4 |
| 1.0 | 0.032 | 0.022 | 0.167 | 0.001 | 511 | 20.7 |
| 1.2 | 0.046 | 0.028 | 0.290 | 0.001 | 647 | 25.9 |
| 1.4 | 0.027 | 0.021 | 0.193 | 0.000 | 672 | 26.4 |
| 1.6 | 0.009 | 0.010 | 0.121 | 0.000 | 1010 | 38.3 |
| 1.8 | 0.011 | 0.009 | 0.552 | 0.001 | 2240 | 83.3 |
| 2.0 | 0.028 | 0.019 | 1.650 | 0.003 | 4070 | 151 |
| 2.2 | 0.022 | 0.017 | 2.299 | 0.004 | 5300 | 195 |
| 2.4 | 0.009 | 0.013 | 1.968 | 0.005 | 5320 | 196 |
| 2.6 | 0.008 | 0.017 | 1.671 | 0.005 | 4750 | 175 |
| 2.8 | 0.011 | 0.020 | 1.398 | 0.005 | 4360 | 161 |
| 3.0 | 0.017 | 0.028 | 1.611 | 0.007 | 4360 | 161 |
| 3.2 | 0.017 | 0.032 | 1.552 | 0.006 | 4540 | 168 |
| 3.4 | 0.021 | 0.039 | 1.767 | 0.008 | 4740 | 176 |
| 3.6 | 0.019 | 0.038 | 1.814 | 0.008 | 4700 | 174 |
| 3.8 | 0.014 | 0.038 | 1.477 | 0.006 | 4400 | 164 |
| 4.0 | 0.023 | 0.050 | 1.419 | 0.006 | 4310 | 161 |
| 4.2 | 0.036 | 0.058 | 1.544 | 0.006 | 4730 | 177 |
| 4.4 | 0.033 | 0.064 | 2.048 | 0.007 | 5460 | 203 |
| 4.6 | 0.031 | 0.062 | 2.290 | 0.007 | 5820 | 217 |
| 4.8 | 0.038 | 0.060 | 1.992 | 0.006 | 5520 | 206 |
| 5.0 | 0.033 | 0.050 | 1.682 | 0.006 | 4950 | 184 |
| 5.2 | 0.022 | 0.045 | 1.590 | 0.006 | 4490 | 167 |
| 5.4 | 0.016 | 0.048 | 1.501 | 0.005 | 4070 | 152 |
| 5.6 | 0.015 | 0.046 | 1.261 | 0.004 | 3600 | 134 |
| 5.8 | 0.022 | 0.039 | 1.060 | 0.003 | 3230 | 121 |
| 6.0 | 0.039 | 0.034 | 1.058 | 0.003 | 3160 | 119 |
| 6.2 | 0.070 | 0.033 | 1.172 | 0.003 | 3310 | 125 |
| 6.4 | 0.112 | 0.035 | 1.261 | 0.003 | 3420 | 131 |
| 6.6 | 0.145 | 0.033 | 1.204 | 0.003 | 3220 | 124 |
| 6.8 | 0.166 | 0.031 | 0.939 | 0.002 | 2640 | 103 |
| 7.0 | 0.162 | 0.025 | 0.560 | 0.001 | 1860 | 74.8 |
| 7.2 | 0.150 | 0.020 | 0.331 | 0.001 | 1170 | 48.9 |
| 7.4 | 0.112 | 0.013 | 0.168 | 0.000 | 677 | 29.7 |
| 7.6 | 0.096 | 0.012 | 0.063 | 0.000 | 363 | 17.3 |
| 7.8 | 0.080 | 0.010 | 0.026 | 0.000 | 193 | 10.3 |
| 8.0 | 0.052 | 0.006 | 0.010 | 0.000 | 114 | 6.82 |
| 8.2 | 0.060 | 0.006 | 0.008 | 0.000 | 83.1 | 5.41 |
| 8.4 | 0.058 | 0.005 | 0.005 | 0.000 | 67.5 | 4.6 |
| 8.6 | 0.040 | 0.003 | 0.002 | 0.000 | 53.8 | 3.8 |
| 8.8 | 0.042 | 0.003 | 0.001 | 0.000 | 44.6 | 3.25 |
| 9.0 | 0.040 | 0.002 | 0.001 | 0.000 | 37.7 | 2.8 |
| 9.2 | 0.028 | 0.001 | 0.000 | 0.000 | 30.3 | 2.29 |
| 9.4 | 0.027 | 0.001 | 0.000 | 0.000 | 23.4 | 1.78 |
| 9.6 | 0.017 | 0.000 | 0.000 | 0.000 | 16.1 | 1.24 |

The peaks at 1.5 keV are below. A peak's place in LAK is the energy that has the same share of the electrons above it.

| Phase | Binding energy (eV) | In LAK (eV) | Height (b/eV per atom) | Made of |
| --- | --- | --- | --- | --- |
| Au | 2.3 ± 0.1 | 2.4 | 5440 | Au d 99% |
| Au | 3.5 ± 0.1 | 3.6 | 4770 | Au d 99% |
| Au | 4.6 ± 0.1 | 4.7 | 5820 | Au d 98% |

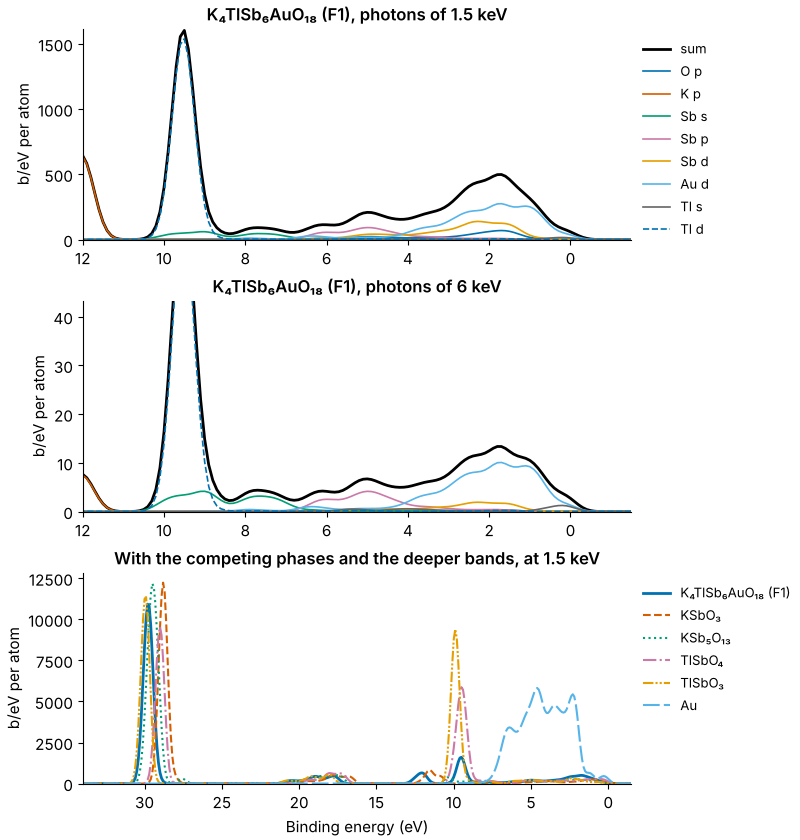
The valence photoemission of K4TlSb6AuO18 (F1) in r²SCAN without spin–orbit coupling, by orbital at two photon energies, and beside its competing phases. Each crystal's energies are counted from its own valence top, or Fermi level if it has no gap, and lines are drawn 0.6 eV wide. The first two panels are scaled to the upper band, so a deeper peak may run off them.

### Wall times

Each is the whole time from the start to the converged result. Like runs can differ several times over from one machine to another.

```
VASP, r²SCAN, valence states, K4TlSb6AuO18 (F1-14), 60 atoms, 500 eV, 4×4×2 k-points: 67.0 min on 16 virtual CPU cores (Intel(R) Xeon(R) Processor)
VASP, LAK, valence states, K4TlSb6AuO18 (F1-14), 60 atoms, 500 eV, 4×4×2 k-points: 102.9 min on 16 virtual CPU cores (AMD EPYC)
VASP, r²SCAN, valence states, K4TlSb6AuO18 (F1-3), 60 atoms, 500 eV, 4×4×2 k-points: 75.6 min on 16 virtual CPU cores (Intel(R) Xeon(R) Processor)
VASP, LAK, valence states, K4TlSb6AuO18 (F1-3), 60 atoms, 500 eV, 4×4×2 k-points: 74.3 min on 16 virtual CPU cores (AMD EPYC)
VASP, r²SCAN, valence states, KSbO3, 60 atoms, 500 eV, 3×3×3 k-points: 19.1 min on 16 virtual CPU cores (Intel(R) Xeon(R) Processor @ 2.80GHz)
VASP, LAK, valence states, KSbO3, 60 atoms, 500 eV, 3×3×3 k-points: 15.6 min on 16 virtual CPU cores (AMD EPYC)
VASP, r²SCAN, valence states, KSb5O13, 38 atoms, 500 eV, 5×5×2 k-points: 15.7 min on 16 virtual CPU cores (AMD EPYC)
VASP, LAK, valence states, KSb5O13, 38 atoms, 500 eV, 5×5×2 k-points: 17.0 min on 16 virtual CPU cores (AMD EPYC)
VASP, r²SCAN, valence states, TlSbO4, 24 atoms, 500 eV, 5×4×4 k-points: 8.7 min on 16 virtual CPU cores (Intel(R) Xeon(R) Processor @ 2.80GHz)
VASP, LAK, valence states, TlSbO4, 24 atoms, 500 eV, 5×4×4 k-points: 7.7 min on 16 virtual CPU cores (Intel(R) Xeon(R) Processor @ 2.80GHz)
VASP, r²SCAN, valence states, TlSbO3, 10 atoms, 500 eV, 7×6×4 k-points: 2.6 min on 16 virtual CPU cores (AMD EPYC)
VASP, LAK, valence states, TlSbO3, 10 atoms, 500 eV, 7×6×4 k-points: 4.1 min on 16 virtual CPU cores (AMD EPYC)
VASP, r²SCAN, valence states, Au, 1 atoms, 500 eV, 16×16×16 k-points: 0.32 min on 16 virtual CPU cores (Intel(R) Xeon(R) Processor @ 2.80GHz)
VASP, LAK, valence states, Au, 1 atoms, 500 eV, 16×16×16 k-points: 0.23 min on 16 virtual CPU cores (AMD EPYC)
```

## X-ray absorption at the K edges of K4TlSb6AuO18, polymorph F1

At a K edge an X-ray lifts a 1s electron into the empty states that have p character at the same atom. The edge's place follows the atom's charge, and its shape the neighbours' arrangement, so it is a fingerprint of the site that needs no long-range order. An electron-loss spectrum at small angles has the same shape.

The hole pulls those states down, so it is put in. For each absorbing site a supercell is converged in r²SCAN at a cutoff of 450 eV, with the atoms held and one electron taken from that atom's 1s shell. With that density held, many more bands are found on a mesh at least as fine, and VASP sums the dipole transitions into the imaginary permittivity ε₂. It prints that multiplied by the factor CH_AMPLIFICATION, and the cross-section is σ = ωε₂V/c, with V the supercell's volume.

A transition's energy is the cost of making the hole, plus the empty level's own energy, which in a metal is counted from the Fermi level. That holds a constant of the absorber's PAW file, so only differences between crystals have meaning. The absorbing atom can have a fuller PAW file than the others, with its hole or without, so one supercell's energy and count of electrons can differ from one absorbing element to the next. The holes are made on sites that are picked to differ in the ground state's core levels and in neighbours, and each stands for the sites that are most like it in both. Quadrupole transitions, spin–orbit coupling, vibrations, multiplets and the hole's lifetime are left out.

Orderings of polymorph F1: F1-14, P1, 60 atoms, standing for orderings with 64% of the polymorph's weight at 300 K; F1-3, P1, 60 atoms, standing for orderings with 26% of the polymorph's weight at 300 K. Taken as metals: Au.

For reference, KSbO3, KSb5O13, TlSbO4, TlSbO3 and Au are relaxed in the same way and put through the same calculation. They made up the lowest mixture of competing phases at 0 K in the learned potential of the structure search. DFT may favour another mixture, so a sample that split could hold other phases, with other spectra.

### K4TlSb6AuO18, polymorph F1, ordering F1-14

Within 0.02 Å its space group is P1, and its cell of 60 atoms has these vectors in Å, which fix x, y and z: a₁ = (9.2862, 0.0012, 0.0006); a₂ = (4.6280, 8.0792, 0.0045); a₃ = (2.8577, -0.1095, 12.4032). Each atom's number in VASP's tables for this cell (a supercell has its own), its site and its fractional coordinates are:

(This output is printed above, under “Field gradients at the nuclei of K4TlSb6AuO18, polymorph F1”.)

(This table is printed above, under “NMR shieldings of K4TlSb6AuO18, polymorph F1”.)

Its holes are made in a supercell of 60 atoms, in which a hole's images lie at least 9.3 Å away. The electron leaves the cell, whose charge a uniform background cancels.

With this electronic permittivity, from r²SCAN for independent particles, the images' energy is 0.549 eV.

```
  frequency dependent      REAL DIELECTRIC FUNCTION (independent particle, no local field effects) density-density
     E(ev)        X           Y           Z
  ------------------------------------------------
    0.000000    3.701780    3.653857    3.616073
```

Only the diagonal is shown and used.

A hole in O3's 1s shell, on a 2×2×2 mesh. The settings with the hole are below, and then the last cycles without it and with it.

(This output is printed above, under “Core-level photoemission of K4TlSb6AuO18, polymorph F1”.)

The transitions use 704 bands on a 3×3×2 mesh, and are amplified 10000 times. These are VASP's rows round the strongest, with the energy in eV on its own scale and ε₂ along xx, yy and zz, cut of the off-diagonal columns, which aren't used:

```
    519.366581999878      0.607485845225      0.003449557722      0.008883183813
    519.387249531643      1.501983552604      0.008973722433      0.023073403544
    519.407917063407      2.715709127596      0.018571108239      0.047395502854
    519.428584595171      3.754148802095      0.034078301887      0.085408854914
    519.449252126935      4.378887280391      0.059988013467      0.146224736084
    519.469919658699      4.912461834776      0.097274274693      0.229987735132
    519.490587190463      5.469173539388      0.131891638583      0.302575044643
    519.511254722228      5.450976558262      0.140152666553      0.312027884633
    519.531922253992      4.377820049624      0.113418321561      0.245157340020
    519.552589785756      2.686237873108      0.069156185425      0.145047855650
    519.573257317520      1.255661376384      0.032313136790      0.064586527053
    519.593924849284      0.578472103853      0.013607915554      0.023108413384
    519.614592381049      0.715829367157      0.008481001102      0.010310813462
```

In the strongest row the mean of xx, yy and zz is 1.97, so before any further broadening σ = 519.5 eV × (1.97/10000) × 930 Å³/(ħc = 1973.3 eV Å) = 4.82 Mb, as 1 Å² is 100 Mb. The table's scale differs from the bands' by a constant, and on theirs that row is at 4.79 eV.

With the PAW file's arbitrary constant, the hole changes the energy by (-1005.576) − (-876.009) = -129.567 eV, and the lowest empty level is at 3.882 eV. So on the scale with that constant, which isn't the photon's energy, the transitions begin at -125.685 eV. This site stands for O3.

A hole in O10's 1s shell, on a 2×2×2 mesh. The settings with the hole are below, and then the last cycles without it and with it.

(This output is printed above, under “Core-level photoemission of K4TlSb6AuO18, polymorph F1”.)

The transitions use 704 bands on a 3×3×2 mesh, and are amplified 10000 times. These are VASP's rows round the strongest, with the energy in eV on its own scale and ε₂ along xx, yy and zz, cut of the off-diagonal columns, which aren't used:

```
    519.898015970879      0.112703820865      0.299039072389      0.061311726169
    519.918628721058      0.214760125707      0.566274692251      0.099627713643
    519.939241471238      0.368393548402      1.029256559871      0.138549312900
    519.959854221417      0.574464544649      1.720570065330      0.151934592307
    519.980466971596      0.815344775385      2.561354309905      0.138239729474
    520.001079721775      1.003338008482      3.206277410374      0.118277443241
    520.021692471954      1.050767501267      3.339537570568      0.113543036839
    520.042305222133      1.006008972656      3.142548522212      0.129888404463
    520.062917972312      0.979156157453      3.015642384887      0.151069861101
    520.083530722492      0.943132497374      2.895728560715      0.152725967786
    520.104143472671      0.783921720363      2.404746237467      0.136242629208
    520.124756222850      0.513910720937      1.551150898125      0.132229790830
    520.145368973029      0.268214435148      0.751280221548      0.159964321161
```

In the strongest row the mean of xx, yy and zz is 1.5, so before any further broadening σ = 520.0 eV × (1.5/10000) × 930 Å³/(ħc = 1973.3 eV Å) = 3.68 Mb, as 1 Å² is 100 Mb. The table's scale differs from the bands' by a constant, and on theirs that row is at 5.32 eV.

With the PAW file's arbitrary constant, the hole changes the energy by (-1005.908) − (-876.013) = -129.895 eV, and the lowest empty level is at 3.993 eV. So on the scale with that constant, which isn't the photon's energy, the transitions begin at -125.902 eV. This site stands for O10, O23, O25, O27.

A hole in O12's 1s shell, on a 2×2×2 mesh. The settings with the hole are below, and then the last cycles without it and with it.

(This output is printed above, under “Core-level photoemission of K4TlSb6AuO18, polymorph F1”.)

The transitions use 704 bands on a 3×3×2 mesh, and are amplified 10000 times. These are VASP's rows round the strongest, with the energy in eV on its own scale and ε₂ along xx, yy and zz, cut of the off-diagonal columns, which aren't used:

```
    519.847704386092      0.444895899491      0.029210087325      0.042022362018
    519.868343882504      0.467207332916      0.018617625560      0.020487536026
    519.888983378916      0.978415599826      0.029807345686      0.025048432972
    519.909622875328      1.916864105356      0.060657524465      0.049445062632
    519.930262371740      2.878505091631      0.103474114895      0.083918536619
    519.950901868152      3.382791937810      0.143996699218      0.112183100768
    519.971541364563      3.405588592191      0.164746331982      0.118409156479
    519.992180860975      3.338378890794      0.153379628597      0.099765042442
    520.012820357387      3.356293645102      0.115731559681      0.069960603800
    520.033459853799      3.186167694368      0.074420803795      0.046567160458
    520.054099350211      2.581219516819      0.045973877700      0.034977597154
    520.074738846622      1.697714919930      0.029059538520      0.028365286791
    520.095378343034      0.891875731581      0.017112607225      0.021440389047
```

In the strongest row the mean of xx, yy and zz is 1.23, so before any further broadening σ = 520.0 eV × (1.23/10000) × 930 Å³/(ħc = 1973.3 eV Å) = 3.01 Mb, as 1 Å² is 100 Mb. The table's scale differs from the bands' by a constant, and on theirs that row is at 5.27 eV.

With the PAW file's arbitrary constant, the hole changes the energy by (-1005.888) − (-876.013) = -129.875 eV, and the lowest empty level is at 3.987 eV. So on the scale with that constant, which isn't the photon's energy, the transitions begin at -125.888 eV. This site stands for O2, O11, O12, O14, O15, O24, O35.

A hole in O21's 1s shell, on a 2×2×2 mesh. The settings with the hole are below, and then the last cycles without it and with it.

(This output is printed above, under “Core-level photoemission of K4TlSb6AuO18, polymorph F1”.)

The transitions use 704 bands on a 3×3×2 mesh, and are amplified 10000 times. These are VASP's rows round the strongest, with the energy in eV on its own scale and ε₂ along xx, yy and zz, cut of the off-diagonal columns, which aren't used:

```
    519.622004528873      2.338443034845      0.006792158462      0.037694690546
    519.642652071458      2.501823792026      0.010217609764      0.063586555610
    519.663299614043      2.192686722772      0.019038535471      0.131891935426
    519.683947156629      2.143966810319      0.040770388160      0.289603634556
    519.704594699214      2.823360108370      0.075927147321      0.533474446956
    519.725242241799      3.732988707922      0.107973089583      0.747965242622
    519.745889784384      3.895038223971      0.113130716001      0.775289368732
    519.766537326970      3.006180771772      0.086783138302      0.590882323885
    519.787184869555      1.766199363480      0.050254924354      0.343582459027
    519.807832412140      1.061988559728      0.027189522446      0.194278012760
    519.828479954726      1.242052584143      0.023773099335      0.181788156522
    519.849127497311      2.048836050267      0.031781699358      0.241221868804
    519.869775039896      2.811762471139      0.040733300569      0.290770994274
```

In the strongest row the mean of xx, yy and zz is 1.59, so before any further broadening σ = 519.7 eV × (1.59/10000) × 930 Å³/(ħc = 1973.3 eV Å) = 3.91 Mb, as 1 Å² is 100 Mb. The table's scale differs from the bands' by a constant, and on theirs that row is at 5.04 eV.

With the PAW file's arbitrary constant, the hole changes the energy by (-1005.893) − (-876.014) = -129.880 eV, and the lowest empty level is at 4.015 eV. So on the scale with that constant, which isn't the photon's energy, the transitions begin at -125.864 eV. This site stands for O5, O6, O21.

A hole in O29's 1s shell, on a 2×2×2 mesh. The settings with the hole are below, and then the last cycles without it and with it.

(This output is printed above, under “Core-level photoemission of K4TlSb6AuO18, polymorph F1”.)

The transitions use 704 bands on a 3×3×2 mesh, and are amplified 10000 times. These are VASP's rows round the strongest, with the energy in eV on its own scale and ε₂ along xx, yy and zz, cut of the off-diagonal columns, which aren't used:

```
    519.554321549124      0.073985777332      0.294977945951      0.005202365653
    519.575020099591      0.201260100467      0.799955916348      0.015914820887
    519.595718650058      0.403373958554      1.595340414528      0.041953844871
    519.616417200525      0.625210427868      2.453870855554      0.102718220251
    519.637115750993      0.817959972881      3.184765681861      0.225946945378
    519.657814301459      0.982090406239      3.820285017273      0.404898458266
    519.678512851926      1.070762296823      4.208059086102      0.549425957139
    519.699211402394      0.971407296850      3.879740340352      0.546074789619
    519.719909952860      0.693521522119      2.798237625431      0.395828596992
    519.740608503328      0.431236622577      1.676208575710      0.221122937022
    519.761307053794      0.360518097573      1.207963667932      0.126895616716
    519.782005604261      0.463863379601      1.385479708999      0.116694029671
    519.802704154729      0.565758142574      1.644802995411      0.130347203902
```

In the strongest row the mean of xx, yy and zz is 1.94, so before any further broadening σ = 519.7 eV × (1.94/10000) × 930 Å³/(ħc = 1973.3 eV Å) = 4.76 Mb, as 1 Å² is 100 Mb. The table's scale differs from the bands' by a constant, and on theirs that row is at 4.97 eV.

With the PAW file's arbitrary constant, the hole changes the energy by (-1005.701) − (-876.013) = -129.688 eV, and the lowest empty level is at 3.969 eV. So on the scale with that constant, which isn't the photon's energy, the transitions begin at -125.719 eV. This site stands for O4, O7, O8, O9, O13, O16, O17, O18, O19, O20, O28, O29, O30, O31, O32, O33, O34.

A hole in O36's 1s shell, on a 2×2×2 mesh. The settings with the hole are below, and then the last cycles without it and with it.

(This output is printed above, under “Core-level photoemission of K4TlSb6AuO18, polymorph F1”.)

The transitions use 704 bands on a 3×3×2 mesh, and are amplified 10000 times. These are VASP's rows round the strongest, with the energy in eV on its own scale and ε₂ along xx, yy and zz, cut of the off-diagonal columns, which aren't used:

```
    519.767814583733      0.699945934064      0.059203794614      1.004497814466
    519.788515517038      1.545451264791      0.048236271304      0.768288600487
    519.809216450343      2.867419010407      0.060141348786      0.866581406168
    519.829917383648      4.109876838039      0.104962008831      1.449731435494
    519.850618316952      4.581232016315      0.176323162510      2.399641182755
    519.871319250257      4.162840081164      0.259371804957      3.468010586554
    519.892020183562      3.286828787045      0.334173297207      4.367290964473
    519.912721116867      2.394806454969      0.375792983395      4.792739307035
    519.933422050171      1.760825822866      0.364761029053      4.538301008032
    519.954122983476      1.526272844227      0.301439149117      3.652725794675
    519.974823916781      1.578924810094      0.208623263588      2.447085994744
    519.995524850086      1.600771281836      0.119924008963      1.335692628729
    520.016225783390      1.374941551732      0.058685055212      0.592749259647
```

In the strongest row the mean of xx, yy and zz is 2.66, so before any further broadening σ = 519.9 eV × (2.66/10000) × 930 Å³/(ħc = 1973.3 eV Å) = 6.53 Mb, as 1 Å² is 100 Mb. The table's scale differs from the bands' by a constant, and on theirs that row is at 5.19 eV.

With the PAW file's arbitrary constant, the hole changes the energy by (-1004.974) − (-876.002) = -128.972 eV, and the lowest empty level is at 3.912 eV. So on the scale with that constant, which isn't the photon's energy, the transitions begin at -125.060 eV. This site stands for O1, O22, O26, O36.

A hole in K2's 1s shell, on a 2×2×2 mesh. The settings with the hole are below, and then the last cycles without it and with it.

```
ENCUT = 450
LREAL = Auto
NBANDS = 190
ISMEAR = 0
SIGMA = 0.03
NELECT = 362.0
METAGGA = R2SCAN
ICORELEVEL = 2
CLNT = 2
CLN = 1
CLL = 0
CLZ = 1

       N       E                     dE             d eps       ncg     rms          rms(c)
DAV:   7    -0.878597916762E+03    0.13031E-04   -0.16761E-03  3240   0.166E-01    0.605E-02
DAV:   8    -0.878597948055E+03   -0.31293E-04   -0.32001E-04  2864   0.717E-02
   1 F= -.87859795E+03 E0= -.87859795E+03  d E =-.323438E-26
the core state eigenenergies are
  37-  1s  -3550.8246  2s   -355.3599  2p   -282.3107

       N       E                     dE             d eps       ncg     rms          rms(c)
DAV:  16    -0.898434102816E+03    0.28150E-03   -0.91739E-04  3772   0.971E-02    0.321E-01
DAV:  17    -0.898434073232E+03    0.29584E-04   -0.11199E-04  2194   0.321E-02
   1 F= -.89843407E+03 E0= -.89843407E+03  d E =-.566724E-14
```

The transitions use 704 bands on a 3×3×2 mesh, and are amplified 500000 times. These are VASP's rows round the strongest, with the energy in eV on its own scale and ε₂ along xx, yy and zz, cut of the off-diagonal columns, which aren't used:

```
   3536.685969641920      0.162810483927      0.154887720629      0.704210918759
   3536.710446162540      0.141548110753      0.132134067717      0.737559543174
   3536.734922683160      0.126355640196      0.131943084136      0.690334584648
   3536.759399203781      0.135478162628      0.165398173623      0.644728954052
   3536.783875724401      0.172110445228      0.218152439885      0.665376550751
   3536.808352245022      0.200657883422      0.264351230904      0.733289549395
   3536.832828765642      0.192599564571      0.287653770620      0.752604165576
   3536.857305286262      0.171082582374      0.288321126047      0.673032034347
   3536.881781806882      0.169084626193      0.268614717054      0.569730146368
   3536.906258327503      0.184404965194      0.238038395326      0.524603682022
   3536.930734848123      0.192604748257      0.214192251787      0.513449896195
   3536.955211368744      0.180627960323      0.202103384016      0.492381631980
   3536.979687889364      0.156389233706      0.195909580302      0.491631500701
```

In the strongest row the mean of xx, yy and zz is 0.411, so before any further broadening σ = 3536.8 eV × (0.411/500000) × 930 Å³/(ħc = 1973.3 eV Å) = 0.137 Mb, as 1 Å² is 100 Mb. The table's scale differs from the bands' by a constant, and on theirs that row is at 12.62 eV.

With the PAW file's arbitrary constant, the hole changes the energy by (-898.434) − (-878.598) = -19.836 eV, and the lowest empty level is at 4.639 eV. So on the scale with that constant, which isn't the photon's energy, the transitions begin at -15.197 eV. This site stands for K1, K2, K6, K8.

A hole in K3's 1s shell, on a 2×2×2 mesh. The settings with the hole are below, and then the last cycles without it and with it.

```
ENCUT = 450
LREAL = Auto
NBANDS = 190
ISMEAR = 0
SIGMA = 0.03
NELECT = 362.0
METAGGA = R2SCAN
ICORELEVEL = 2
CLNT = 2
CLN = 1
CLL = 0
CLZ = 1

       N       E                     dE             d eps       ncg     rms          rms(c)
DAV:   7    -0.878584553817E+03   -0.47563E-04   -0.17135E-03  3168   0.161E-01    0.549E-02
DAV:   8    -0.878584555585E+03   -0.17687E-05   -0.33178E-04  3024   0.706E-02
   1 F= -.87858456E+03 E0= -.87858456E+03  d E =-.122039E-27
the core state eigenenergies are
  37-  1s  -3551.0672  2s   -355.5962  2p   -282.5476

       N       E                     dE             d eps       ncg     rms          rms(c)
DAV:  16    -0.898151826331E+03    0.87056E-04   -0.28695E-04  2644   0.608E-02    0.512E-02
DAV:  17    -0.898151818543E+03    0.77879E-05   -0.63841E-05  1856   0.309E-02
   1 F= -.89815182E+03 E0= -.89815182E+03  d E =-.252845E-20
```

The transitions use 704 bands on a 3×3×2 mesh, and are amplified 500000 times. These are VASP's rows round the strongest, with the energy in eV on its own scale and ε₂ along xx, yy and zz, cut of the off-diagonal columns, which aren't used:

```
   3536.098515408634      0.425669537930      0.453347809246      0.169162758816
   3536.123011677809      0.342659097142      0.433864478401      0.152355616151
   3536.147507946985      0.306013882480      0.372922718902      0.168698506160
   3536.172004216160      0.362312357429      0.342235571497      0.253507985369
   3536.196500485335      0.477469483831      0.368413850468      0.392420468946
   3536.220996754510      0.580032533641      0.425652717501      0.506948980900
   3536.245493023686      0.604580774889      0.466071771274      0.519513828729
   3536.269989292861      0.521323334377      0.463176435189      0.437189682679
   3536.294485562036      0.370673175992      0.439404266492      0.331892116395
   3536.318981831212      0.252126279495      0.402475890697      0.254708865027
   3536.343478100387      0.227878670638      0.331860051266      0.210774150731
   3536.367974369562      0.269283262490      0.256344890473      0.193371810546
   3536.392470638737      0.324324193425      0.234750559048      0.198186826956
```

In the strongest row the mean of xx, yy and zz is 0.53, so before any further broadening σ = 3536.2 eV × (0.53/500000) × 930 Å³/(ħc = 1973.3 eV Å) = 0.177 Mb, as 1 Å² is 100 Mb. The table's scale differs from the bands' by a constant, and on theirs that row is at 12.03 eV.

With the PAW file's arbitrary constant, the hole changes the energy by (-898.152) − (-878.585) = -19.567 eV, and the lowest empty level is at 4.619 eV. So on the scale with that constant, which isn't the photon's energy, the transitions begin at -14.948 eV. This site stands for K3, K5.

A hole in K4's 1s shell, on a 2×2×2 mesh. The settings with the hole are below, and then the last cycles without it and with it.

```
ENCUT = 450
LREAL = Auto
NBANDS = 190
ISMEAR = 0
SIGMA = 0.03
NELECT = 362.0
METAGGA = R2SCAN
ICORELEVEL = 2
CLNT = 2
CLN = 1
CLL = 0
CLZ = 1

       N       E                     dE             d eps       ncg     rms          rms(c)
DAV:   7    -0.878554577494E+03   -0.76711E-04   -0.24871E-03  3194   0.167E-01    0.802E-02
DAV:   8    -0.878554560954E+03    0.16540E-04   -0.42449E-04  3280   0.900E-02
   1 F= -.87855456E+03 E0= -.87855456E+03  d E =-.929118E-14
the core state eigenenergies are
  37-  1s  -3550.6558  2s   -355.1747  2p   -282.1272

       N       E                     dE             d eps       ncg     rms          rms(c)
DAV:  18    -0.898512631310E+03    0.70748E-04   -0.18692E-04  2248   0.710E-02    0.782E-02
DAV:  19    -0.898512634795E+03   -0.34852E-05   -0.23740E-04  2672   0.487E-02
   1 F= -.89851263E+03 E0= -.89851263E+03  d E =-.531470E-22
```

The transitions use 704 bands on a 3×3×2 mesh, and are amplified 500000 times. These are VASP's rows round the strongest, with the energy in eV on its own scale and ε₂ along xx, yy and zz, cut of the off-diagonal columns, which aren't used:

```
   3538.075358765126      0.146542080793      0.257154869341      1.120897502534
   3538.099833264559      0.163284951435      0.275010360254      1.248463179332
   3538.124307763994      0.162843936746      0.258799438951      1.282163042499
   3538.148782263428      0.193161092738      0.236221287083      1.247137189952
   3538.173256762862      0.291893039490      0.224853882412      1.250091536038
   3538.197731262296      0.404120350944      0.210407175457      1.289688991112
   3538.222205761730      0.435741655530      0.184303846798      1.295696795306
   3538.246680261164      0.374232937523      0.164668284199      1.279740142628
   3538.271154760599      0.283266573674      0.158220851071      1.255799927124
   3538.295629260033      0.214536402346      0.155425110732      1.210505152347
   3538.320103759467      0.175855357529      0.152945828556      1.145309902074
   3538.344578258901      0.152712088948      0.144008707940      1.009911811858
   3538.369052758335      0.136332782465      0.126119552409      0.772941100949
```

In the strongest row the mean of xx, yy and zz is 0.639, so before any further broadening σ = 3538.2 eV × (0.639/500000) × 930 Å³/(ħc = 1973.3 eV Å) = 0.213 Mb, as 1 Å² is 100 Mb. The table's scale differs from the bands' by a constant, and on theirs that row is at 14.01 eV.

With the PAW file's arbitrary constant, the hole changes the energy by (-898.513) − (-878.555) = -19.958 eV, and the lowest empty level is at 4.644 eV. So on the scale with that constant, which isn't the photon's energy, the transitions begin at -15.314 eV. This site stands for K4.

A hole in K7's 1s shell, on a 2×2×2 mesh. The settings with the hole are below, and then the last cycles without it and with it.

```
ENCUT = 450
LREAL = Auto
NBANDS = 190
ISMEAR = 0
SIGMA = 0.03
NELECT = 362.0
METAGGA = R2SCAN
ICORELEVEL = 2
CLNT = 2
CLN = 1
CLL = 0
CLZ = 1

       N       E                     dE             d eps       ncg     rms          rms(c)
DAV:   7    -0.878570396728E+03   -0.10943E-03   -0.25184E-03  3372   0.164E-01    0.796E-02
DAV:   8    -0.878570387381E+03    0.93469E-05   -0.42300E-04  3232   0.875E-02
   1 F= -.87857039E+03 E0= -.87857039E+03  d E =-.825684E-27
the core state eigenenergies are
  37-  1s  -3550.7471  2s   -355.2732  2p   -282.2249

       N       E                     dE             d eps       ncg     rms          rms(c)
DAV:  14    -0.898517252997E+03    0.11981E-04   -0.33425E-03  4136   0.182E-01    0.314E-01
DAV:  15    -0.898517266411E+03   -0.13414E-04   -0.51883E-04  3376   0.705E-02
   1 F= -.89851727E+03 E0= -.89851727E+03  d E =-.128561E-32
```

The transitions use 704 bands on a 3×3×2 mesh, and are amplified 500000 times. These are VASP's rows round the strongest, with the energy in eV on its own scale and ε₂ along xx, yy and zz, cut of the off-diagonal columns, which aren't used:

```
   3538.741401470380      0.355746840622      0.232492859310      0.539654753644
   3538.765877951253      0.335829619040      0.215452512998      0.488859031104
   3538.790354432125      0.292652618007      0.223368420835      0.544544369700
   3538.814830912997      0.268646862412      0.243653633588      0.652709925023
   3538.839307393869      0.280092463007      0.258233443795      0.756274347088
   3538.863783874742      0.306703525466      0.265671534836      0.834924735037
   3538.888260355614      0.309352972072      0.259661815025      0.884491107912
   3538.912736836486      0.273821394310      0.225056337958      0.878639691449
   3538.937213317358      0.228359510843      0.179140743053      0.838909535361
   3538.961689798231      0.211129479329      0.158931418297      0.853399696887
   3538.986166279103      0.221094028702      0.164122508227      0.935027607238
   3539.010642759975      0.228191968847      0.169471205188      1.022239941933
   3539.035119240847      0.221533046565      0.171221883672      1.057053154959
```

In the strongest row the mean of xx, yy and zz is 0.485, so before any further broadening σ = 3538.9 eV × (0.485/500000) × 930 Å³/(ħc = 1973.3 eV Å) = 0.162 Mb, as 1 Å² is 100 Mb. The table's scale differs from the bands' by a constant, and on theirs that row is at 14.68 eV.

With the PAW file's arbitrary constant, the hole changes the energy by (-898.517) − (-878.570) = -19.947 eV, and the lowest empty level is at 4.672 eV. So on the scale with that constant, which isn't the photon's energy, the transitions begin at -15.274 eV. This site stands for K7.

A hole in Sb3's 1s shell, on a 2×2×2 mesh. The settings with the hole are below, and then the last cycles without it and with it.

```
ENCUT = 450
LREAL = Auto
NBANDS = 194
ISMEAR = 0
SIGMA = 0.03
NELECT = 370.0
METAGGA = R2SCAN
ICORELEVEL = 2
CLNT = 3
CLN = 1
CLL = 0
CLZ = 1

       N       E                     dE             d eps       ncg     rms          rms(c)
DAV:   7    -0.875889556742E+03    0.34010E-04   -0.15268E-03  4384   0.168E-01    0.672E-02
DAV:   8    -0.875889609382E+03   -0.52640E-04   -0.29261E-04  2776   0.683E-02
   1 F= -.87588961E+03 E0= -.87588961E+03  d E =-.844921E-13
the core state eigenenergies are
  45-  1s -30412.7236  2s  -4648.0297  2p  -4178.3502  3s   -917.0311  3p   -762.7196
       3d   -527.3550  4s   -150.2314  4p   -102.4856

       N       E                     dE             d eps       ncg     rms          rms(c)
DAV:  15    -0.641123419725E+03    0.95276E-04   -0.28779E-04  2792   0.154E-01    0.515E-02
DAV:  16    -0.641123419768E+03   -0.43092E-07   -0.20474E-04  2352   0.612E-02
   1 F= -.64112342E+03 E0= -.64112342E+03  d E =-.376039E-35
```

The transitions use 720 bands on a 3×3×2 mesh, and are amplified 4e+07 times. These are VASP's rows round the strongest, with the energy in eV on its own scale and ε₂ along xx, yy and zz, cut of the off-diagonal columns, which aren't used:

```
  30306.210342191785      3.045648632043      6.834835300653      3.623193512934
  30306.235210396422      3.415603738902      5.526047921412      2.805357357098
  30306.260078601055      5.058198662778      4.160792044971      2.026418976008
  30306.284946805692      8.669858406420      3.631526104648      1.462292060070
  30306.309815010325     13.472078838156      3.886955606597      1.024610087002
  30306.334683214962     17.341225538611      4.377105887193      0.815355905940
  30306.359551419599     18.320592903099      4.300881521980      0.759043749720
  30306.384419624232     15.483057982556      3.305040997104      0.620462890379
  30306.409287828868      9.790081613846      1.930188955056      0.363226303385
  30306.434156033501      4.483279793900      1.088847595170      0.147701340079
  30306.459024238138      1.851830379285      1.172187642228      0.054050898879
  30306.483892442775      1.490951463734      2.261990842773      0.035405058201
  30306.508760647408      2.458525807483      5.002672928691      0.051538576926
```

In the strongest row the mean of xx, yy and zz is 7.79, so before any further broadening σ = 30306.4 eV × (7.79/4e+07) × 930 Å³/(ħc = 1973.3 eV Å) = 0.278 Mb, as 1 Å² is 100 Mb. The table's scale differs from the bands' by a constant, and on theirs that row is at 7.93 eV.

With the PAW file's arbitrary constant, the hole changes the energy by (-641.123) − (-875.890) = 234.766 eV, and the lowest empty level is at 3.362 eV. So on the scale with that constant, which isn't the photon's energy, the transitions begin at 238.128 eV. This site stands for Sb3, Sb5, Sb6, Sb8.

A hole in Sb9's 1s shell, on a 2×2×2 mesh. The settings with the hole are below, and then the last cycles without it and with it.

```
ENCUT = 450
LREAL = Auto
NBANDS = 194
ISMEAR = 0
SIGMA = 0.03
NELECT = 370.0
METAGGA = R2SCAN
ICORELEVEL = 2
CLNT = 3
CLN = 1
CLL = 0
CLZ = 1

       N       E                     dE             d eps       ncg     rms          rms(c)
DAV:   7    -0.875893247670E+03   -0.23123E-06   -0.13888E-03  4376   0.161E-01    0.651E-02
DAV:   8    -0.875893287590E+03   -0.39921E-04   -0.25222E-04  2576   0.710E-02
   1 F= -.87589329E+03 E0= -.87589329E+03  d E =-.181376E-24
the core state eigenenergies are
  45-  1s -30413.0652  2s  -4648.3680  2p  -4178.6891  3s   -917.3638  3p   -763.0523
       3d   -527.6882  4s   -150.5542  4p   -102.8071

       N       E                     dE             d eps       ncg     rms          rms(c)
DAV:  15    -0.640866741346E+03    0.19142E-03   -0.87919E-04  4360   0.243E-01    0.532E-02
DAV:  16    -0.640866748719E+03   -0.73726E-05   -0.37671E-04  3280   0.594E-02
   1 F= -.64086675E+03 E0= -.64086675E+03  d E =-.568828E-22
```

The transitions use 720 bands on a 3×3×2 mesh, and are amplified 4e+07 times. These are VASP's rows round the strongest, with the energy in eV on its own scale and ε₂ along xx, yy and zz, cut of the off-diagonal columns, which aren't used:

```
  30306.294081529893      0.056623487967      0.027504777191      0.014042953127
  30306.318951030877      0.053589405047      0.219929203176      0.002431741141
  30306.343820531863      0.352810571742      1.245089512929      0.006229270129
  30306.368690032847      1.646798441637      4.565835105229      0.029155468206
  30306.393559533833      4.820579227952     10.978461139719      0.089878862689
  30306.418429034817      8.787170020124     17.424261879494      0.177294071548
  30306.443298535803      9.987471137708     18.227548836139      0.226114295359
  30306.468168036790      7.401098940066     12.663488296609      0.213016574575
  30306.493037537773      4.858956546593      6.829308449056      0.241202669703
  30306.517907038760      5.586997277681      5.907070200236      0.405418079758
  30306.542776539743      8.629965625168      9.258302432921      0.625492502527
  30306.567646040730     10.692329398756     12.088655362463      0.713471834970
  30306.592515541714      9.367703311264     10.471365704377      0.578248378942
```

In the strongest row the mean of xx, yy and zz is 9.48, so before any further broadening σ = 30306.4 eV × (9.48/4e+07) × 930 Å³/(ħc = 1973.3 eV Å) = 0.339 Mb, as 1 Å² is 100 Mb. The table's scale differs from the bands' by a constant, and on theirs that row is at 8.02 eV.

With the PAW file's arbitrary constant, the hole changes the energy by (-640.867) − (-875.893) = 235.027 eV, and the lowest empty level is at 3.107 eV. So on the scale with that constant, which isn't the photon's energy, the transitions begin at 238.133 eV. This site stands for Sb2, Sb9.

A hole in Sb11's 1s shell, on a 2×2×2 mesh. The settings with the hole are below, and then the last cycles without it and with it.

```
ENCUT = 450
LREAL = Auto
NBANDS = 194
ISMEAR = 0
SIGMA = 0.03
NELECT = 370.0
METAGGA = R2SCAN
ICORELEVEL = 2
CLNT = 3
CLN = 1
CLL = 0
CLZ = 1

       N       E                     dE             d eps       ncg     rms          rms(c)
DAV:   7    -0.875890401114E+03    0.52140E-05   -0.14490E-03  4312   0.164E-01    0.649E-02
DAV:   8    -0.875890448074E+03   -0.46960E-04   -0.26554E-04  2696   0.716E-02
   1 F= -.87589045E+03 E0= -.87589045E+03  d E =-.922021E-22
the core state eigenenergies are
  45-  1s -30412.8856  2s  -4648.1936  2p  -4178.5140  3s   -917.1961  3p   -762.8846
       3d   -527.5199  4s   -150.3986  4p   -102.6532

       N       E                     dE             d eps       ncg     rms          rms(c)
DAV:  14    -0.641009069738E+03    0.25266E-03   -0.38678E-04  3096   0.151E-01    0.854E-02
DAV:  15    -0.641009016400E+03    0.53338E-04   -0.48610E-04  3296   0.159E-01
   1 F= -.64100902E+03 E0= -.64100902E+03  d E =-.144033E-33
```

The transitions use 720 bands on a 3×3×2 mesh, and are amplified 4e+07 times. These are VASP's rows round the strongest, with the energy in eV on its own scale and ε₂ along xx, yy and zz, cut of the off-diagonal columns, which aren't used:

```
  30306.319808421507      7.007159147379      6.086851847771      0.789845538400
  30306.344677725912      8.938054393695      8.737573207966      0.948352172397
  30306.369547030314      8.850668731842     10.557655177590      0.882141372295
  30306.394416334719      6.475114161284     11.098930853185      0.624737151268
  30306.419285639120      3.920650376718     12.653402498589      0.363388085808
  30306.444154943525      3.020871538115     16.007886494251      0.260502518944
  30306.469024247926      3.316814199315     18.587647052428      0.273818559349
  30306.493893552331      3.349889499306     17.738991767599      0.261301206890
  30306.518762856733      2.518084056346     13.135258019962      0.178350179149
  30306.543632161138      1.334787801038      7.111483964459      0.084172192385
  30306.568501465539      0.483421605685      2.657373146234      0.027385826388
  30306.593370769941      0.115875681215      0.654661411802      0.006054019878
  30306.618240074346      0.017875317644      0.103026532435      0.000886283664
```

In the strongest row the mean of xx, yy and zz is 7.39, so before any further broadening σ = 30306.5 eV × (7.39/4e+07) × 930 Å³/(ħc = 1973.3 eV Å) = 0.264 Mb, as 1 Å² is 100 Mb. The table's scale differs from the bands' by a constant, and on theirs that row is at 8.04 eV.

With the PAW file's arbitrary constant, the hole changes the energy by (-641.009) − (-875.890) = 234.881 eV, and the lowest empty level is at 3.261 eV. So on the scale with that constant, which isn't the photon's energy, the transitions begin at 238.143 eV. This site stands for Sb1, Sb4, Sb7, Sb10, Sb11, Sb12.

### K4TlSb6AuO18, polymorph F1, ordering F1-3

Within 0.02 Å its space group is P1, and its cell of 60 atoms has these vectors in Å, which fix x, y and z: a₁ = (9.2831, 0.0001, -0.0036); a₂ = (4.6405, 8.0780, 0.0024); a₃ = (2.8282, 0.1364, 12.3982). Each atom's number in VASP's tables for this cell (a supercell has its own), its site and its fractional coordinates are:

(This output is printed above, under “Field gradients at the nuclei of K4TlSb6AuO18, polymorph F1”.)

(This table is printed above, under “NMR shieldings of K4TlSb6AuO18, polymorph F1”.)

Its holes are made in a supercell of 60 atoms, in which a hole's images lie at least 9.3 Å away. The electron leaves the cell, whose charge a uniform background cancels.

With this electronic permittivity, from r²SCAN for independent particles, the images' energy is 0.550 eV.

```
  frequency dependent      REAL DIELECTRIC FUNCTION (independent particle, no local field effects) density-density
     E(ev)        X           Y           Z
  ------------------------------------------------
    0.000000    3.687000    3.659746    3.599655
```

Only the diagonal is shown and used.

A hole in O3's 1s shell, on a 2×2×2 mesh. The settings with the hole are below, and then the last cycles without it and with it.

(This output is printed above, under “Core-level photoemission of K4TlSb6AuO18, polymorph F1”.)

The transitions use 704 bands on a 3×3×2 mesh, and are amplified 10000 times. These are VASP's rows round the strongest, with the energy in eV on its own scale and ε₂ along xx, yy and zz, cut of the off-diagonal columns, which aren't used:

```
    519.441205455418      2.952030217618      0.005519416595      0.005889261229
    519.461870028847      3.282230951072      0.012080497262      0.019404758861
    519.482534602276      3.076831893145      0.028316570220      0.054321490450
    519.503199175705      3.035453698554      0.058191468957      0.117304834761
    519.523863749134      3.498372754066      0.096006221704      0.195026963392
    519.544528322563      4.091926699357      0.128343782620      0.259263541802
    519.565192895992      4.298547967543      0.143222628586      0.286373765429
    519.585857469421      3.849867914444      0.133296560337      0.263783045054
    519.606522042850      2.804237626610      0.099879744880      0.196345518395
    519.627186616279      1.612888303331      0.058118689073      0.114728663406
    519.647851189708      0.866146362270      0.026107240916      0.053352765917
    519.668515763137      0.931938471674      0.009511825349      0.021436567433
    519.689180336567      1.858514166746      0.003230650495      0.008323760192
```

In the strongest row the mean of xx, yy and zz is 1.58, so before any further broadening σ = 519.6 eV × (1.58/10000) × 930 Å³/(ħc = 1973.3 eV Å) = 3.86 Mb, as 1 Å² is 100 Mb. The table's scale differs from the bands' by a constant, and on theirs that row is at 4.86 eV.

With the PAW file's arbitrary constant, the hole changes the energy by (-1005.624) − (-875.996) = -129.628 eV, and the lowest empty level is at 3.911 eV. So on the scale with that constant, which isn't the photon's energy, the transitions begin at -125.717 eV. This site stands for O3, O25.

A hole in O10's 1s shell, on a 2×2×2 mesh. The settings with the hole are below, and then the last cycles without it and with it.

(This output is printed above, under “Core-level photoemission of K4TlSb6AuO18, polymorph F1”.)

The transitions use 704 bands on a 3×3×2 mesh, and are amplified 10000 times. These are VASP's rows round the strongest, with the energy in eV on its own scale and ε₂ along xx, yy and zz, cut of the off-diagonal columns, which aren't used:

```
    519.520046633066      0.558789687179      1.413011380663      0.084507549690
    519.540671946699      0.705444133562      1.790966220152      0.115321784654
    519.561297260332      0.681077020613      1.747825041773      0.147280377290
    519.581922573965      0.607128551701      1.590153504483      0.228491813184
    519.602547887598      0.690147877262      1.808071848126      0.401184285307
    519.623173201231      0.965083902347      2.426234282061      0.618473495754
    519.643798514865      1.222058319219      2.904141853124      0.745232382809
    519.664423828498      1.209906637136      2.720483693164      0.681828463715
    519.685049142131      0.899617299175      1.927385240990      0.469899256730
    519.705674455764      0.501700704383      1.042490390453      0.243805924922
    519.726299769397      0.238617465221      0.528641341906      0.101536958578
    519.746925083030      0.188148220093      0.543142506632      0.054935106573
    519.767550396663      0.310817501035      1.010603357083      0.069845876550
```

In the strongest row the mean of xx, yy and zz is 1.62, so before any further broadening σ = 519.6 eV × (1.62/10000) × 930 Å³/(ħc = 1973.3 eV Å) = 3.98 Mb, as 1 Å² is 100 Mb. The table's scale differs from the bands' by a constant, and on theirs that row is at 4.94 eV.

With the PAW file's arbitrary constant, the hole changes the energy by (-1005.868) − (-876.002) = -129.866 eV, and the lowest empty level is at 3.969 eV. So on the scale with that constant, which isn't the photon's energy, the transitions begin at -125.897 eV. This site stands for O2, O10, O13, O23, O27, O35.

A hole in O15's 1s shell, on a 2×2×2 mesh. The settings with the hole are below, and then the last cycles without it and with it.

(This output is printed above, under “Core-level photoemission of K4TlSb6AuO18, polymorph F1”.)

The transitions use 704 bands on a 3×3×2 mesh, and are amplified 10000 times. These are VASP's rows round the strongest, with the energy in eV on its own scale and ε₂ along xx, yy and zz, cut of the off-diagonal columns, which aren't used:

```
    519.535098250430      1.903464537274      0.016872943380      0.127587986555
    519.555683819908      2.645317731967      0.029878446422      0.185953827319
    519.576269389386      2.845994845360      0.053602152962      0.232163046744
    519.596854958864      2.782020905363      0.102209791802      0.308513729753
    519.617440528342      3.115744948999      0.181029986557      0.464918073774
    519.638026097820      3.886772443916      0.261539252938      0.655147355797
    519.658611667298      4.278209799858      0.290121349299      0.736105831719
    519.679197236776      3.633190628050      0.241004700025      0.621007984635
    519.699782806254      2.280252004038      0.148088455471      0.385860862001
    519.720368375731      1.050427682116      0.067439049481      0.175865409367
    519.740953945209      0.398156734546      0.026241003301      0.062371955236
    519.761539514687      0.325974899855      0.021351765808      0.031129824911
    519.782125084165      0.816302494967      0.043156497290      0.048025399513
```

In the strongest row the mean of xx, yy and zz is 1.77, so before any further broadening σ = 519.7 eV × (1.77/10000) × 930 Å³/(ħc = 1973.3 eV Å) = 4.33 Mb, as 1 Å² is 100 Mb. The table's scale differs from the bands' by a constant, and on theirs that row is at 4.95 eV.

With the PAW file's arbitrary constant, the hole changes the energy by (-1006.010) − (-876.003) = -130.007 eV, and the lowest empty level is at 3.987 eV. So on the scale with that constant, which isn't the photon's energy, the transitions begin at -126.020 eV. This site stands for O14, O15.

A hole in O21's 1s shell, on a 2×2×2 mesh. The settings with the hole are below, and then the last cycles without it and with it.

(This output is printed above, under “Core-level photoemission of K4TlSb6AuO18, polymorph F1”.)

The transitions use 704 bands on a 3×3×2 mesh, and are amplified 10000 times. These are VASP's rows round the strongest, with the energy in eV on its own scale and ε₂ along xx, yy and zz, cut of the off-diagonal columns, which aren't used:

```
    519.605652616195      2.323774653991      0.004405600935      0.015286869582
    519.626294171262      2.312605557186      0.008096880302      0.042403368445
    519.646935726329      1.824224364034      0.016876841544      0.105090257746
    519.667577281396      1.537316489406      0.036880767330      0.233961800631
    519.688218836463      1.948742047649      0.071534750658      0.445032769455
    519.708860391530      2.837127165046      0.110916928501      0.679038162317
    519.729501946597      3.413473340377      0.131111059440      0.795181778517
    519.750143501664      3.075183431460      0.115498007910      0.696563969421
    519.770785056731      2.026711329439      0.074954682903      0.450091785868
    519.791426611798      0.976044310025      0.036354465046      0.216188090584
    519.812068166864      0.380653587300      0.016338170426      0.091332775563
    519.832709721931      0.268963543665      0.014831398957      0.071159809755
    519.853351276998      0.579679512887      0.024002966427      0.108865588701
```

In the strongest row the mean of xx, yy and zz is 1.45, so before any further broadening σ = 519.7 eV × (1.45/10000) × 930 Å³/(ħc = 1973.3 eV Å) = 3.54 Mb, as 1 Å² is 100 Mb. The table's scale differs from the bands' by a constant, and on theirs that row is at 5.03 eV.

With the PAW file's arbitrary constant, the hole changes the energy by (-1005.919) − (-876.000) = -129.919 eV, and the lowest empty level is at 4.035 eV. So on the scale with that constant, which isn't the photon's energy, the transitions begin at -125.884 eV. This site stands for O5, O21.

A hole in O24's 1s shell, on a 2×2×2 mesh. The settings with the hole are below, and then the last cycles without it and with it.

(This output is printed above, under “Core-level photoemission of K4TlSb6AuO18, polymorph F1”.)

The transitions use 704 bands on a 3×3×2 mesh, and are amplified 10000 times. These are VASP's rows round the strongest, with the energy in eV on its own scale and ε₂ along xx, yy and zz, cut of the off-diagonal columns, which aren't used:

```
    519.511085656046      0.017228961800      0.000791686080      0.003054931181
    519.531692583885      0.093196121679      0.004344462737      0.016617135478
    519.552299511724      0.367550038249      0.017391692771      0.065830167232
    519.572906439562      1.062788426504      0.051051585365      0.190686064190
    519.593513367401      2.273681935787      0.110832612433      0.406209954811
    519.614120295240      3.658054339393      0.180757302327      0.642782424462
    519.634727223079      4.555463361151      0.227597924414      0.769531062910
    519.655334150917      4.583292107868      0.230250960816      0.719085453451
    519.675941078756      3.885347334196      0.194519658097      0.546898785763
    519.696548006595      2.806386917331      0.138633327204      0.350077720796
    519.717154934434      1.689498285053      0.081054706533      0.188898711553
    519.737761862272      0.890267058901      0.037288313485      0.085956506340
    519.758368790111      0.678836242750      0.013414711927      0.042791972638
```

In the strongest row the mean of xx, yy and zz is 1.85, so before any further broadening σ = 519.6 eV × (1.85/10000) × 930 Å³/(ħc = 1973.3 eV Å) = 4.53 Mb, as 1 Å² is 100 Mb. The table's scale differs from the bands' by a constant, and on theirs that row is at 4.93 eV.

With the PAW file's arbitrary constant, the hole changes the energy by (-1005.847) − (-876.000) = -129.847 eV, and the lowest empty level is at 3.954 eV. So on the scale with that constant, which isn't the photon's energy, the transitions begin at -125.893 eV. This site stands for O11, O24.

A hole in O33's 1s shell, on a 2×2×2 mesh. The settings with the hole are below, and then the last cycles without it and with it.

(This output is printed above, under “Core-level photoemission of K4TlSb6AuO18, polymorph F1”.)

The transitions use 704 bands on a 3×3×2 mesh, and are amplified 10000 times. These are VASP's rows round the strongest, with the energy in eV on its own scale and ε₂ along xx, yy and zz, cut of the off-diagonal columns, which aren't used:

```
    519.480067608426      0.127263979584      0.000198869374      0.002630333455
    519.500761685645      0.492994651215      0.000962957342      0.011281787214
    519.521455762863      1.409197326095      0.003593676619      0.037143180220
    519.542149840082      3.035183327176      0.010323075118      0.095759447849
    519.562843917300      5.057371834632      0.022649845402      0.195325981486
    519.583537994519      6.680509458742      0.037588775889      0.314115028724
    519.604232071737      7.074768737393      0.046831839108      0.392871630202
    519.624926148956      5.971977303186      0.043804152999      0.376406549153
    519.645620226174      4.016910504609      0.031396678249      0.274333836131
    519.666314303393      2.414613465988      0.018579404776      0.154841936696
    519.687008380612      2.020628849219      0.010605885125      0.073743793928
    519.707702457830      2.703197505419      0.006501908502      0.036418988657
    519.728396535049      3.474148506559      0.003876215328      0.022062316660
```

In the strongest row the mean of xx, yy and zz is 2.5, so before any further broadening σ = 519.6 eV × (2.5/10000) × 930 Å³/(ħc = 1973.3 eV Å) = 6.13 Mb, as 1 Å² is 100 Mb. The table's scale differs from the bands' by a constant, and on theirs that row is at 4.90 eV.

With the PAW file's arbitrary constant, the hole changes the energy by (-1005.691) − (-876.000) = -129.691 eV, and the lowest empty level is at 3.921 eV. So on the scale with that constant, which isn't the photon's energy, the transitions begin at -125.770 eV. This site stands for O4, O6, O7, O8, O9, O12, O16, O17, O18, O19, O20, O28, O29, O30, O31, O32, O33.

A hole in O34's 1s shell, on a 2×2×2 mesh. The settings with the hole are below, and then the last cycles without it and with it.

(This output is printed above, under “Core-level photoemission of K4TlSb6AuO18, polymorph F1”.)

The transitions use 704 bands on a 3×3×2 mesh, and are amplified 10000 times. These are VASP's rows round the strongest, with the energy in eV on its own scale and ε₂ along xx, yy and zz, cut of the off-diagonal columns, which aren't used:

```
    518.873578569994      0.001689032468      0.005568453385      0.010913016608
    518.894239547655      0.009477609984      0.032145040987      0.060715991527
    518.914900525316      0.038238319483      0.133410218276      0.243108805280
    518.935561502978      0.110913649918      0.397900061090      0.700572080899
    518.956222480639      0.231229243533      0.852403744295      1.452751737634
    518.976883458300      0.346342526853      1.310857855915      2.167075192630
    518.997544435961      0.372536143726      1.446255566947      2.324326331521
    519.018205413622      0.287605844026      1.144067285223      1.791479784395
    519.038866391284      0.159274192318      0.648512083928      0.991608097435
    519.059527368945      0.063235087227      0.263269282939      0.393903898200
    519.080188346606      0.017989091858      0.076528686894      0.112250693499
    519.100849324267      0.003677028504      0.016252973554      0.023305419881
    519.121510301928      0.000642099355      0.005293245948      0.006648423913
```

In the strongest row the mean of xx, yy and zz is 1.38, so before any further broadening σ = 519.0 eV × (1.38/10000) × 930 Å³/(ħc = 1973.3 eV Å) = 3.38 Mb, as 1 Å² is 100 Mb. The table's scale differs from the bands' by a constant, and on theirs that row is at 4.29 eV.

With the PAW file's arbitrary constant, the hole changes the energy by (-1005.724) − (-875.998) = -129.726 eV, and the lowest empty level is at 3.939 eV. So on the scale with that constant, which isn't the photon's energy, the transitions begin at -125.787 eV. This site stands for O34.

A hole in O36's 1s shell, on a 2×2×2 mesh. The settings with the hole are below, and then the last cycles without it and with it.

(This output is printed above, under “Core-level photoemission of K4TlSb6AuO18, polymorph F1”.)

The transitions use 704 bands on a 3×3×2 mesh, and are amplified 10000 times. These are VASP's rows round the strongest, with the energy in eV on its own scale and ε₂ along xx, yy and zz, cut of the off-diagonal columns, which aren't used:

```
    519.703209565677      0.135164339071      0.022560892645      1.121545548921
    519.723901996544      0.311327626039      0.025876312197      1.245685182065
    519.744594427412      0.882759452289      0.032237227468      1.436795193672
    519.765286858279      2.040914996121      0.048755398219      1.980710670738
    519.785979289147      3.577991389460      0.073606373220      2.771244417021
    519.806671720014      4.740187622826      0.095031949379      3.357309016782
    519.827364150882      4.912056837704      0.101512876856      3.407661105228
    519.848056581749      4.337061954475      0.091890277492      2.981250314020
    519.868749012616      3.646582946621      0.075829193086      2.412701280163
    519.889441443484      2.969664800364      0.065090752557      2.037276142690
    519.910133874351      2.107817339312      0.067329626172      2.056228847597
    519.930826305219      1.175199487773      0.084994286012      2.521937607035
    519.951518736086      0.493747884812      0.108948948372      3.155785788956
```

In the strongest row the mean of xx, yy and zz is 2.81, so before any further broadening σ = 519.8 eV × (2.81/10000) × 930 Å³/(ħc = 1973.3 eV Å) = 6.88 Mb, as 1 Å² is 100 Mb. The table's scale differs from the bands' by a constant, and on theirs that row is at 5.12 eV.

With the PAW file's arbitrary constant, the hole changes the energy by (-1004.962) − (-875.988) = -128.974 eV, and the lowest empty level is at 3.913 eV. So on the scale with that constant, which isn't the photon's energy, the transitions begin at -125.061 eV. This site stands for O1, O22, O26, O36.

A hole in K1's 1s shell, on a 2×2×2 mesh. The settings with the hole are below, and then the last cycles without it and with it.

```
ENCUT = 450
LREAL = Auto
NBANDS = 190
ISMEAR = 0
SIGMA = 0.03
NELECT = 362.0
METAGGA = R2SCAN
ICORELEVEL = 2
CLNT = 2
CLN = 1
CLL = 0
CLZ = 1

       N       E                     dE             d eps       ncg     rms          rms(c)
DAV:   7    -0.878559395351E+03   -0.10209E-03   -0.26168E-03  3202   0.170E-01    0.816E-02
DAV:   8    -0.878559381093E+03    0.14258E-04   -0.44635E-04  3344   0.917E-02
   1 F= -.87855938E+03 E0= -.87855938E+03  d E =-.153597E-18
the core state eigenenergies are
  37-  1s  -3550.6903  2s   -355.2160  2p   -282.1678

       N       E                     dE             d eps       ncg     rms          rms(c)
DAV:  17    -0.898508023733E+03    0.65341E-04   -0.11512E-04  1920   0.467E-02    0.138E-01
DAV:  18    -0.898507984885E+03    0.38848E-04   -0.11803E-04  2106   0.376E-02
   1 F= -.89850798E+03 E0= -.89850798E+03  d E =-.114499E-11
```

The transitions use 704 bands on a 3×3×2 mesh, and are amplified 500000 times. These are VASP's rows round the strongest, with the energy in eV on its own scale and ε₂ along xx, yy and zz, cut of the off-diagonal columns, which aren't used:

```
   3532.720393216207      0.025629099186      0.175764824209      0.008030723237
   3532.744864732444      0.058393715318      0.376168317788      0.014267884979
   3532.769336248681      0.087912006531      0.542517441152      0.018805046965
   3532.793807764918      0.100709106985      0.571682130605      0.017948515817
   3532.818279281155      0.129600635525      0.643876930073      0.016182646026
   3532.842750797393      0.202393461315      0.968565191776      0.019818004619
   3532.867222313630      0.264914103473      1.316944911809      0.025593439544
   3532.891693829867      0.249190410618      1.272510053140      0.026110966864
   3532.916165346104      0.175780475927      0.845601118591      0.020384203989
   3532.940636862341      0.108587298023      0.400507554741      0.012702495594
   3532.965108378579      0.079757091396      0.164339217872      0.007774736993
   3532.989579894816      0.092640793599      0.115027845601      0.008828061000
   3533.014051411053      0.140909260719      0.154961340386      0.016276749553
```

In the strongest row the mean of xx, yy and zz is 0.536, so before any further broadening σ = 3532.9 eV × (0.536/500000) × 930 Å³/(ħc = 1973.3 eV Å) = 0.178 Mb, as 1 Å² is 100 Mb. The table's scale differs from the bands' by a constant, and on theirs that row is at 8.66 eV.

With the PAW file's arbitrary constant, the hole changes the energy by (-898.508) − (-878.559) = -19.949 eV, and the lowest empty level is at 4.663 eV. So on the scale with that constant, which isn't the photon's energy, the transitions begin at -15.285 eV. This site stands for K1.

A hole in K4's 1s shell, on a 2×2×2 mesh. The settings with the hole are below, and then the last cycles without it and with it.

```
ENCUT = 450
LREAL = Auto
NBANDS = 190
ISMEAR = 0
SIGMA = 0.03
NELECT = 362.0
METAGGA = R2SCAN
ICORELEVEL = 2
CLNT = 2
CLN = 1
CLL = 0
CLZ = 1

       N       E                     dE             d eps       ncg     rms          rms(c)
DAV:   7    -0.878571410981E+03   -0.50967E-04   -0.17953E-03  3176   0.165E-01    0.559E-02
DAV:   8    -0.878571409048E+03    0.19330E-05   -0.34327E-04  3096   0.716E-02
   1 F= -.87857141E+03 E0= -.87857141E+03  d E =-.147513E-19
the core state eigenenergies are
  37-  1s  -3551.0519  2s   -355.5810  2p   -282.5324

       N       E                     dE             d eps       ncg     rms          rms(c)
DAV:  15    -0.898155274258E+03    0.32491E-03   -0.14404E-03  3520   0.139E-01    0.595E-02
DAV:  16    -0.898155291256E+03   -0.16998E-04   -0.56644E-04  3150   0.675E-02
   1 F= -.89815529E+03 E0= -.89815529E+03  d E =-.763644E-22
```

The transitions use 704 bands on a 3×3×2 mesh, and are amplified 500000 times. These are VASP's rows round the strongest, with the energy in eV on its own scale and ε₂ along xx, yy and zz, cut of the off-diagonal columns, which aren't used:

```
   3535.303731342292      0.230302742680      0.202062744222      0.140240447925
   3535.328225226202      0.229764653838      0.235811879825      0.113925924084
   3535.352719110112      0.266432446727      0.295507800855      0.084281794600
   3535.377212994022      0.342538350353      0.384277546192      0.065416846241
   3535.401706877932      0.440990353049      0.485735873977      0.068430758272
   3535.426200761842      0.513742455894      0.593929268670      0.095445638901
   3535.450694645752      0.525066613449      0.690356043794      0.135780293024
   3535.475188529662      0.463641099416      0.714806589604      0.159485497693
   3535.499682413572      0.356162760936      0.666925263955      0.144129656946
   3535.524176297482      0.266664085505      0.600710022871      0.110510774755
   3535.548670181392      0.237152196739      0.524504286418      0.100586253373
   3535.573164065302      0.256300188612      0.449718957383      0.124472426933
   3535.597657949212      0.283040372176      0.396298900149      0.150610532430
```

In the strongest row the mean of xx, yy and zz is 0.45, so before any further broadening σ = 3535.5 eV × (0.45/500000) × 930 Å³/(ħc = 1973.3 eV Å) = 0.15 Mb, as 1 Å² is 100 Mb. The table's scale differs from the bands' by a constant, and on theirs that row is at 11.24 eV.

With the PAW file's arbitrary constant, the hole changes the energy by (-898.155) − (-878.571) = -19.584 eV, and the lowest empty level is at 4.630 eV. So on the scale with that constant, which isn't the photon's energy, the transitions begin at -14.954 eV. This site stands for K4, K5.

A hole in K6's 1s shell, on a 2×2×2 mesh. The settings with the hole are below, and then the last cycles without it and with it.

```
ENCUT = 450
LREAL = Auto
NBANDS = 190
ISMEAR = 0
SIGMA = 0.03
NELECT = 362.0
METAGGA = R2SCAN
ICORELEVEL = 2
CLNT = 2
CLN = 1
CLL = 0
CLZ = 1

       N       E                     dE             d eps       ncg     rms          rms(c)
DAV:   7    -0.878585774325E+03   -0.13524E-04   -0.19377E-03  3304   0.174E-01    0.609E-02
DAV:   8    -0.878585786503E+03   -0.12178E-04   -0.35955E-04  3152   0.740E-02
   1 F= -.87858579E+03 E0= -.87858579E+03  d E =-.386732E-28
the core state eigenenergies are
  37-  1s  -3550.9098  2s   -355.4442  2p   -282.3951

       N       E                     dE             d eps       ncg     rms          rms(c)
DAV:  15    -0.898333256278E+03    0.91755E-04   -0.97632E-04  3664   0.122E-01    0.140E-01
DAV:  16    -0.898333250041E+03    0.62369E-05   -0.23597E-04  2720   0.511E-02
   1 F= -.89833325E+03 E0= -.89833325E+03  d E =-.841913E-15
```

The transitions use 704 bands on a 3×3×2 mesh, and are amplified 500000 times. These are VASP's rows round the strongest, with the energy in eV on its own scale and ε₂ along xx, yy and zz, cut of the off-diagonal columns, which aren't used:

```
   3536.141270554233      0.469006234731      0.289084095144      0.173221516635
   3536.165758172374      0.424929030128      0.253254126421      0.204427560818
   3536.190245790515      0.345893295376      0.245733554254      0.231778745267
   3536.214733408656      0.304573199101      0.274229543996      0.246079895799
   3536.239221026797      0.361445628108      0.338563425631      0.257748373166
   3536.263708644938      0.479961900667      0.420890429049      0.270186255641
   3536.288196263079      0.546515846030      0.473575217909      0.267774095205
   3536.312683881220      0.502608441346      0.468309336159      0.250023168406
   3536.337171499361      0.414937622808      0.439184268548      0.247666722104
   3536.361659117502      0.366021632259      0.418153291069      0.268057611640
   3536.386146735643      0.369917141605      0.404918481088      0.287591213776
   3536.410634353784      0.393731297975      0.403863546993      0.293748576408
   3536.435121971925      0.398478602380      0.421193829343      0.279408733520
```

In the strongest row the mean of xx, yy and zz is 0.429, so before any further broadening σ = 3536.3 eV × (0.429/500000) × 930 Å³/(ħc = 1973.3 eV Å) = 0.143 Mb, as 1 Å² is 100 Mb. The table's scale differs from the bands' by a constant, and on theirs that row is at 12.08 eV.

With the PAW file's arbitrary constant, the hole changes the energy by (-898.333) − (-878.586) = -19.747 eV, and the lowest empty level is at 4.649 eV. So on the scale with that constant, which isn't the photon's energy, the transitions begin at -15.099 eV. This site stands for K2, K3, K6, K8.

A hole in K7's 1s shell, on a 2×2×2 mesh. The settings with the hole are below, and then the last cycles without it and with it.

```
ENCUT = 450
LREAL = Auto
NBANDS = 190
ISMEAR = 0
SIGMA = 0.03
NELECT = 362.0
METAGGA = R2SCAN
ICORELEVEL = 2
CLNT = 2
CLN = 1
CLL = 0
CLZ = 1

       N       E                     dE             d eps       ncg     rms          rms(c)
DAV:   7    -0.878557648689E+03   -0.11727E-03   -0.24342E-03  3370   0.161E-01    0.787E-02
DAV:   8    -0.878557639097E+03    0.95922E-05   -0.41722E-04  3296   0.868E-02
   1 F= -.87855764E+03 E0= -.87855764E+03  d E =-.263406E-13
the core state eigenenergies are
  37-  1s  -3550.8503  2s   -355.3757  2p   -282.3275

       N       E                     dE             d eps       ncg     rms          rms(c)
DAV:  16    -0.898388041829E+03    0.95415E-04   -0.57745E-04  3296   0.814E-02    0.105E-01
DAV:  17    -0.898388005325E+03    0.36504E-04   -0.48747E-04  3384   0.705E-02
   1 F= -.89838801E+03 E0= -.89838801E+03  d E =-.635328E-14
```

The transitions use 704 bands on a 3×3×2 mesh, and are amplified 500000 times. These are VASP's rows round the strongest, with the energy in eV on its own scale and ε₂ along xx, yy and zz, cut of the off-diagonal columns, which aren't used:

```
   3538.850682951062      0.135882044739      0.106865246642      0.657078441362
   3538.875161822868      0.159476340127      0.128695354572      0.587029097375
   3538.899640694673      0.212655718626      0.150968016653      0.597796970298
   3538.924119566478      0.270350849702      0.142383648408      0.674508290108
   3538.948598438283      0.320074683285      0.109199635953      0.774883980547
   3538.973077310088      0.341642633545      0.086665472052      0.903604046640
   3538.997556181893      0.306693200628      0.081846623310      1.028546475191
   3539.022035053698      0.239455423121      0.077818150274      1.029307924925
   3539.046513925503      0.206874766921      0.071274894981      0.877273577144
   3539.070992797308      0.227690608009      0.072416849325      0.716583198022
   3539.095471669113      0.251297800919      0.085189084937      0.661846890855
   3539.119950540918      0.238498643410      0.103272990873      0.703453820290
   3539.144429412723      0.208842216224      0.116274808508      0.786517342879
```

In the strongest row the mean of xx, yy and zz is 0.472, so before any further broadening σ = 3539.0 eV × (0.472/500000) × 930 Å³/(ħc = 1973.3 eV Å) = 0.158 Mb, as 1 Å² is 100 Mb. The table's scale differs from the bands' by a constant, and on theirs that row is at 14.79 eV.

With the PAW file's arbitrary constant, the hole changes the energy by (-898.388) − (-878.558) = -19.830 eV, and the lowest empty level is at 4.669 eV. So on the scale with that constant, which isn't the photon's energy, the transitions begin at -15.161 eV. This site stands for K7.

A hole in Sb7's 1s shell, on a 2×2×2 mesh. The settings with the hole are below, and then the last cycles without it and with it.

```
ENCUT = 450
LREAL = Auto
NBANDS = 194
ISMEAR = 0
SIGMA = 0.03
NELECT = 370.0
METAGGA = R2SCAN
ICORELEVEL = 2
CLNT = 3
CLN = 1
CLL = 0
CLZ = 1

       N       E                     dE             d eps       ncg     rms          rms(c)
DAV:   7    -0.875877188221E+03    0.46335E-04   -0.15258E-03  4328   0.168E-01    0.623E-02
DAV:   8    -0.875877243198E+03   -0.54977E-04   -0.29316E-04  2752   0.640E-02
   1 F= -.87587724E+03 E0= -.87587724E+03  d E =-.296162E-20
the core state eigenenergies are
  45-  1s -30412.8676  2s  -4648.1742  2p  -4178.4947  3s   -917.1758  3p   -762.8642
       3d   -527.4996  4s   -150.3765  4p   -102.6309

       N       E                     dE             d eps       ncg     rms          rms(c)
DAV:  14    -0.641018477729E+03    0.21719E-03   -0.98750E-04  4192   0.325E-01    0.817E-02
DAV:  15    -0.641018445839E+03    0.31890E-04   -0.98481E-05  1888   0.591E-02
   1 F= -.64101845E+03 E0= -.64101845E+03  d E =-.410376E-36
```

The transitions use 720 bands on a 3×3×2 mesh, and are amplified 4e+07 times. These are VASP's rows round the strongest, with the energy in eV on its own scale and ε₂ along xx, yy and zz, cut of the off-diagonal columns, which aren't used:

```
  30306.223892327675      4.022094504312      4.863213967611      1.884632755216
  30306.248760846833      3.617825783659      3.532946229645      1.893134860965
  30306.273629365991      2.851851375528      2.655156862143      1.494782818618
  30306.298497885149      2.844696571578      3.644235745147      1.040506440896
  30306.323366404307      4.450276541022      7.742938054298      1.046946118397
  30306.348234923465      6.618341481975     12.986970203786      1.427916779303
  30306.373103442624      6.977511735556     14.486327526772      1.577639916332
  30306.397971961782      5.099516096531     10.803486227657      1.223250086432
  30306.422840480940      2.767382432977      5.701698229393      0.685925632381
  30306.447709000098      1.206085397691      2.291810800189      0.293414298600
  30306.472577519256      0.458244876177      0.725616382185      0.095943280811
  30306.497446038415      0.450779807724      0.230586427478      0.023636670824
  30306.522314557573      1.750623740342      0.364977812994      0.010329584060
```

In the strongest row the mean of xx, yy and zz is 7.68, so before any further broadening σ = 30306.4 eV × (7.68/4e+07) × 930 Å³/(ħc = 1973.3 eV Å) = 0.274 Mb, as 1 Å² is 100 Mb. The table's scale differs from the bands' by a constant, and on theirs that row is at 7.95 eV.

With the PAW file's arbitrary constant, the hole changes the energy by (-641.018) − (-875.877) = 234.859 eV, and the lowest empty level is at 3.290 eV. So on the scale with that constant, which isn't the photon's energy, the transitions begin at 238.149 eV. This site stands for Sb1, Sb2, Sb4, Sb7, Sb10, Sb11, Sb12.

A hole in Sb8's 1s shell, on a 2×2×2 mesh. The settings with the hole are below, and then the last cycles without it and with it.

```
ENCUT = 450
LREAL = Auto
NBANDS = 194
ISMEAR = 0
SIGMA = 0.03
NELECT = 370.0
METAGGA = R2SCAN
ICORELEVEL = 2
CLNT = 3
CLN = 1
CLL = 0
CLZ = 1

       N       E                     dE             d eps       ncg     rms          rms(c)
DAV:   7    -0.875877186296E+03    0.32933E-04   -0.14500E-03  4320   0.163E-01    0.632E-02
DAV:   8    -0.875877238856E+03   -0.52560E-04   -0.26836E-04  2672   0.643E-02
   1 F= -.87587724E+03 E0= -.87587724E+03  d E =-.135988E-24
the core state eigenenergies are
  45-  1s -30412.7260  2s  -4648.0314  2p  -4178.3521  3s   -917.0304  3p   -762.7189
       3d   -527.3545  4s   -150.2263  4p   -102.4800

       N       E                     dE             d eps       ncg     rms          rms(c)
DAV:  15    -0.641124828935E+03    0.79846E-04   -0.34113E-04  3152   0.121E-01    0.612E-02
DAV:  16    -0.641124806091E+03    0.22845E-04   -0.10946E-04  2112   0.753E-02
   1 F= -.64112481E+03 E0= -.64112481E+03  d E =-.594751E-31
```

The transitions use 720 bands on a 3×3×2 mesh, and are amplified 4e+07 times. These are VASP's rows round the strongest, with the energy in eV on its own scale and ε₂ along xx, yy and zz, cut of the off-diagonal columns, which aren't used:

```
  30306.187026990840      3.366013035304      6.171263609980      1.408790522216
  30306.211895615379      4.153175363411      4.094412863153      1.044908867722
  30306.236764239915      6.095589740516      3.792054868079      0.914751479407
  30306.261632864454     10.026194582835      5.951038013333      0.970560542954
  30306.286501488990     14.559769170621     10.248414226759      1.213333011450
  30306.311370113530     17.596395515519     14.439549518963      1.512294148826
  30306.336238738066     18.337351824154     15.793216486602      1.619655569970
  30306.361107362605     15.911315775660     13.616166257380      1.417661718211
  30306.385975987141     10.769025303106      9.475660885202      1.003696348581
  30306.410844611681      6.381839283784      6.132659803295      0.668954570516
  30306.435713236217      4.767697913854      5.182219723480      0.617208466749
  30306.460581860756      4.215802578144      5.693994167136      0.708121816896
  30306.485450485292      3.041695507807      5.865265733195      0.679520891013
```

In the strongest row the mean of xx, yy and zz is 11.9, so before any further broadening σ = 30306.3 eV × (11.9/4e+07) × 930 Å³/(ħc = 1973.3 eV Å) = 0.425 Mb, as 1 Å² is 100 Mb. The table's scale differs from the bands' by a constant, and on theirs that row is at 7.91 eV.

With the PAW file's arbitrary constant, the hole changes the energy by (-641.125) − (-875.877) = 234.752 eV, and the lowest empty level is at 3.367 eV. So on the scale with that constant, which isn't the photon's energy, the transitions begin at 238.119 eV. This site stands for Sb3, Sb5, Sb6, Sb8.

A hole in Sb9's 1s shell, on a 2×2×2 mesh. The settings with the hole are below, and then the last cycles without it and with it.

```
ENCUT = 450
LREAL = Auto
NBANDS = 194
ISMEAR = 0
SIGMA = 0.03
NELECT = 370.0
METAGGA = R2SCAN
ICORELEVEL = 2
CLNT = 3
CLN = 1
CLL = 0
CLZ = 1

       N       E                     dE             d eps       ncg     rms          rms(c)
DAV:   7    -0.875879770757E+03    0.16116E-04   -0.13377E-03  4352   0.157E-01    0.646E-02
DAV:   8    -0.875879818570E+03   -0.47813E-04   -0.23669E-04  2448   0.659E-02
   1 F= -.87587982E+03 E0= -.87587982E+03  d E =-.124484E-17
the core state eigenenergies are
  45-  1s -30413.0990  2s  -4648.4021  2p  -4178.7231  3s   -917.3984  3p   -763.0869
       3d   -527.7227  4s   -150.5896  4p   -102.8427

       N       E                     dE             d eps       ncg     rms          rms(c)
DAV:  15    -0.640844485443E+03    0.92293E-04   -0.33663E-04  2824   0.179E-01    0.412E-02
DAV:  16    -0.640844448874E+03    0.36570E-04   -0.16053E-04  2240   0.750E-02
   1 F= -.64084445E+03 E0= -.64084445E+03  d E =-.384414E-35
```

The transitions use 720 bands on a 3×3×2 mesh, and are amplified 4e+07 times. These are VASP's rows round the strongest, with the energy in eV on its own scale and ε₂ along xx, yy and zz, cut of the off-diagonal columns, which aren't used:

```
  30306.320101299632      0.767566587540      0.694624050112      0.090294284864
  30306.344970810038      1.456117984782      1.250376049404      0.159743679410
  30306.369840320440      2.424025346165      1.746459469612      0.202265650476
  30306.394709830842      4.722747049621      2.556297539233      0.232245333718
  30306.419579341244      9.465816053045      4.215777272569      0.297116044172
  30306.444448851646     14.934447525427      6.062219907680      0.363217994132
  30306.469318362047     16.555669754437      6.440036038895      0.341656779808
  30306.494187872449     12.424760944912      4.796872112621      0.224352181161
  30306.519057382851      6.282802364482      2.571755951886      0.102461699573
  30306.543926893253      2.420208445404      1.523518340261      0.049911730151
  30306.568796403655      1.557250826811      2.231133552161      0.071451884133
  30306.593665914057      2.394959498692      4.105283596763      0.139618118723
  30306.618535424463      3.662357043255      6.165353399913      0.223527266599
```

In the strongest row the mean of xx, yy and zz is 7.78, so before any further broadening σ = 30306.5 eV × (7.78/4e+07) × 930 Å³/(ħc = 1973.3 eV Å) = 0.278 Mb, as 1 Å² is 100 Mb. The table's scale differs from the bands' by a constant, and on theirs that row is at 8.04 eV.

With the PAW file's arbitrary constant, the hole changes the energy by (-640.844) − (-875.880) = 235.035 eV, and the lowest empty level is at 3.139 eV. So on the scale with that constant, which isn't the photon's energy, the transitions begin at 238.175 eV. This site stands for Sb9.

### KSbO3, a competing phase

Within 0.02 Å its space group is Pn-3, and its cell of 60 atoms has these vectors in Å, which fix x, y and z: a₁ = (9.5922, 0.0000, 0.0000); a₂ = (0.0000, 9.5922, 0.0000); a₃ = (0.0000, 0.0000, 9.5922). Each atom's number in VASP's tables for this cell (a supercell has its own), its site and its fractional coordinates are:

(This output is printed above, under “NMR shieldings of K4TlSb6AuO18, polymorph F1”.)

(This table is printed above, under “NMR shieldings of K4TlSb6AuO18, polymorph F1”.)

Its holes are made in a supercell of 60 atoms, in which a hole's images lie at least 9.6 Å away. The electron leaves the cell, whose charge a uniform background cancels.

With this electronic permittivity, from r²SCAN for independent particles, the images' energy is 0.645 eV.

(This output is printed above, under “Core-level photoemission of K4TlSb6AuO18, polymorph F1”.)

A hole in O1's 1s shell, on a 2×2×2 mesh. The settings with the hole are below, and then the last cycles without it and with it.

(This output is printed above, under “Core-level photoemission of K4TlSb6AuO18, polymorph F1”.)

The transitions use 688 bands on a 3×3×3 mesh, and are amplified 10000 times. These are VASP's rows round the strongest, with the energy in eV on its own scale and ε₂ along xx, yy and zz, cut of the off-diagonal columns, which aren't used:

```
    519.685099742719      1.472044607004      0.009005701138      0.687563834213
    519.705785537521      1.007929299108      0.011361045018      0.467219434461
    519.726471332323      0.763046243540      0.016760862242      0.329605299674
    519.747157127125      1.021725620266      0.023902287413      0.389188308912
    519.767842921926      1.754549662233      0.027961177525      0.630918344891
    519.788528716728      2.577247198816      0.026549917768      0.930380864214
    519.809214511530      2.961423914038      0.022071638057      1.119976680796
    519.829900306332      2.643429322138      0.017079591179      1.086051333821
    519.850586101134      1.839394639339      0.011824020834      0.844344496510
    519.871271895936      1.001813682314      0.006667492391      0.521286602770
    519.891957690738      0.429037417568      0.002876899401      0.252434924660
    519.912643485540      0.152625876858      0.001065890923      0.099025118690
    519.933329280341      0.088469648408      0.001174465285      0.055774748456
```

In the strongest row the mean of xx, yy and zz is 1.37, so before any further broadening σ = 519.8 eV × (1.37/10000) × 883 Å³/(ħc = 1973.3 eV Å) = 3.18 Mb, as 1 Å² is 100 Mb. The table's scale differs from the bands' by a constant, and on theirs that row is at 5.11 eV.

With the PAW file's arbitrary constant, the hole changes the energy by (-833.449) − (-703.766) = -129.683 eV, and the lowest empty level is at 3.673 eV. So on the scale with that constant, which isn't the photon's energy, the transitions begin at -126.010 eV. This site stands for O1, O2.

A hole in K1's 1s shell, on a 2×2×2 mesh. The settings with the hole are below, and then the last cycles without it and with it.

```
ENCUT = 450
LREAL = Auto
NBANDS = 190
ISMEAR = 0
SIGMA = 0.03
NELECT = 362.0
METAGGA = R2SCAN
ICORELEVEL = 2
CLNT = 2
CLN = 1
CLL = 0
CLZ = 1

       N       E                     dE             d eps       ncg     rms          rms(c)
DAV:   7    -0.706410642290E+03   -0.10226E-03   -0.50321E-04  1384   0.684E-02    0.238E-02
DAV:   8    -0.706410663371E+03   -0.21081E-04   -0.50369E-05   960   0.365E-02
   1 F= -.70641066E+03 E0= -.70641066E+03  d E =-.716522E-23
the core state eigenenergies are
  37-  1s  -3550.5241  2s   -355.0793  2p   -282.0280

       N       E                     dE             d eps       ncg     rms          rms(c)
DAV:  16    -0.726599112718E+03   -0.62964E-04   -0.45749E-05   952   0.225E-02    0.785E-02
DAV:  17    -0.726599134648E+03   -0.21930E-04   -0.24134E-05   928   0.195E-02
   1 F= -.72659913E+03 E0= -.72659913E+03  d E =-.543507E-22
```

The transitions use 688 bands on a 3×3×3 mesh, and are amplified 500000 times. These are VASP's rows round the strongest, with the energy in eV on its own scale and ε₂ along xx, yy and zz, cut of the off-diagonal columns, which aren't used:

```
   3532.225302618246      0.064495768259      0.064495768259      0.064495768259
   3532.249762125736      0.153158538269      0.153158538269      0.153158538269
   3532.274221633227      0.337040764455      0.337040764455      0.337040764455
   3532.298681140718      0.570906535809      0.570906535809      0.570906535809
   3532.323140648209      0.813790350131      0.813790350131      0.813790350131
   3532.347600155700      1.083650149206      1.083650149206      1.083650149206
   3532.372059663190      1.248283502067      1.248283502067      1.248283502067
   3532.396519170681      1.081147171160      1.081147171160      1.081147171160
   3532.420978678172      0.671731185796      0.671731185796      0.671731185796
   3532.445438185663      0.328473311465      0.328473311465      0.328473311465
   3532.469897693154      0.164763921236      0.164763921236      0.164763921236
   3532.494357200645      0.096492572434      0.096492572434      0.096492572434
   3532.518816708135      0.051280224657      0.051280224657      0.051280224657
```

In the strongest row the mean of xx, yy and zz is 1.25, so before any further broadening σ = 3532.4 eV × (1.25/500000) × 883 Å³/(ħc = 1973.3 eV Å) = 0.394 Mb, as 1 Å² is 100 Mb. The table's scale differs from the bands' by a constant, and on theirs that row is at 8.16 eV.

With the PAW file's arbitrary constant, the hole changes the energy by (-726.599) − (-706.411) = -20.188 eV, and the lowest empty level is at 4.069 eV. So on the scale with that constant, which isn't the photon's energy, the transitions begin at -16.120 eV. This site stands for K1.

A hole in K2's 1s shell, on a 2×2×2 mesh. The settings with the hole are below, and then the last cycles without it and with it.

```
ENCUT = 450
LREAL = Auto
NBANDS = 190
ISMEAR = 0
SIGMA = 0.03
NELECT = 362.0
METAGGA = R2SCAN
ICORELEVEL = 2
CLNT = 2
CLN = 1
CLL = 0
CLZ = 1

       N       E                     dE             d eps       ncg     rms          rms(c)
DAV:   7    -0.706337552301E+03   -0.76927E-04   -0.35586E-04  1360   0.699E-02    0.177E-02
DAV:   8    -0.706337592749E+03   -0.40449E-04   -0.86634E-05   960   0.437E-02
   1 F= -.70633759E+03 E0= -.70633759E+03  d E =-.440328E-20
the core state eigenenergies are
  37-  1s  -3551.4964  2s   -356.0159  2p   -282.9682

       N       E                     dE             d eps       ncg     rms          rms(c)
DAV:  22    -0.725445832491E+03   -0.39788E-03   -0.10442E-03  1752   0.934E-02    0.731E-02
DAV:  23    -0.725445799555E+03    0.32935E-04   -0.13575E-04   960   0.431E-02
   1 F= -.72544580E+03 E0= -.72544580E+03  d E =-.202829E-11
```

The transitions use 688 bands on a 3×3×3 mesh, and are amplified 500000 times. These are VASP's rows round the strongest, with the energy in eV on its own scale and ε₂ along xx, yy and zz, cut of the off-diagonal columns, which aren't used:

```
   3533.435685900131      0.136964445616      0.136964445616      0.136964445616
   3533.460212565826      0.286355132338      0.286355132338      0.286355132338
   3533.484739231521      0.422037893724      0.422037893724      0.422037893724
   3533.509265897215      0.504868192959      0.504868192959      0.504868192959
   3533.533792562910      0.608218563867      0.608218563867      0.608218563867
   3533.558319228604      0.746033439318      0.746033439318      0.746033439318
   3533.582845894299      0.765973469085      0.765973469085      0.765973469085
   3533.607372559994      0.567683342348      0.567683342348      0.567683342348
   3533.631899225688      0.285291885595      0.285291885595      0.285291885595
   3533.656425891383      0.099593452736      0.099593452736      0.099593452736
   3533.680952557077      0.035407046480      0.035407046480      0.035407046480
   3533.705479222772      0.027906596402      0.027906596402      0.027906596402
   3533.730005888466      0.033763261271      0.033763261271      0.033763261271
```

In the strongest row the mean of xx, yy and zz is 0.766, so before any further broadening σ = 3533.6 eV × (0.766/500000) × 883 Å³/(ħc = 1973.3 eV Å) = 0.242 Mb, as 1 Å² is 100 Mb. The table's scale differs from the bands' by a constant, and on theirs that row is at 9.37 eV.

With the PAW file's arbitrary constant, the hole changes the energy by (-725.446) − (-706.338) = -19.108 eV, and the lowest empty level is at 4.017 eV. So on the scale with that constant, which isn't the photon's energy, the transitions begin at -15.092 eV. This site stands for K2.

A hole in Sb1's 1s shell, on a 2×2×2 mesh. The settings with the hole are below, and then the last cycles without it and with it.

```
ENCUT = 450
LREAL = Auto
NBANDS = 194
ISMEAR = 0
SIGMA = 0.03
NELECT = 370.0
METAGGA = R2SCAN
ICORELEVEL = 2
CLNT = 3
CLN = 1
CLL = 0
CLZ = 1

       N       E                     dE             d eps       ncg     rms          rms(c)
DAV:   7    -0.703665945368E+03   -0.82851E-04   -0.21485E-04  2448   0.482E-02    0.311E-02
DAV:   8    -0.703665952373E+03   -0.70047E-05   -0.36849E-05  1776   0.665E-02
   1 F= -.70366595E+03 E0= -.70366595E+03  d E =-.573640E-11
the core state eigenenergies are
  49-  1s -30412.9367  2s  -4648.2318  2p  -4178.5530  3s   -917.2303  3p   -762.9188
       3d   -527.5540  4s   -150.4259  4p   -102.6789

       N       E                     dE             d eps       ncg     rms          rms(c)
DAV:  14    -0.468756249993E+03    0.93822E-04   -0.12572E-03  3872   0.146E-01    0.823E-02
DAV:  15    -0.468756286125E+03   -0.36132E-04   -0.36276E-04  3448   0.636E-02
   1 F= -.46875629E+03 E0= -.46875629E+03  d E =-.141624E-21
```

The transitions use 688 bands on a 3×3×3 mesh, and are amplified 4e+07 times. These are VASP's rows round the strongest, with the energy in eV on its own scale and ε₂ along xx, yy and zz, cut of the off-diagonal columns, which aren't used:

```
  30306.344949004248      5.333664468058      3.999288239733      4.253715239568
  30306.369812204430      4.651859460296      3.464752403008      2.940496854651
  30306.394675404608      4.424166459453      3.321878470205      1.498897350104
  30306.419538604787      5.763948917138      4.373437960969      0.905075278810
  30306.444401804969      8.930649993646      6.201853831738      1.160281032723
  30306.469265005147     12.268957532726      7.764685479338      1.996605001550
  30306.494128205330     12.541879765728      7.659219868438      3.014950084795
  30306.518991405508      9.055024545570      5.741092571624      3.993924396252
  30306.543854605690      5.231046326526      3.937832215000      5.301214284598
  30306.568717805869      3.600326429008      3.384539242589      6.619442102207
  30306.593581006051      3.547055485424      3.438038682453      6.804628997518
  30306.618444206229      3.969161421655      3.821274169712      5.657615913741
  30306.643307406408      4.447136778020      4.902862438225      3.928235902794
```

In the strongest row the mean of xx, yy and zz is 7.74, so before any further broadening σ = 30306.5 eV × (7.74/4e+07) × 883 Å³/(ħc = 1973.3 eV Å) = 0.262 Mb, as 1 Å² is 100 Mb. The table's scale differs from the bands' by a constant, and on theirs that row is at 8.07 eV.

With the PAW file's arbitrary constant, the hole changes the energy by (-468.756) − (-703.666) = 234.910 eV, and the lowest empty level is at 3.123 eV. So on the scale with that constant, which isn't the photon's energy, the transitions begin at 238.033 eV. This site stands for Sb1.

### KSb5O13, a competing phase

Within 0.02 Å its space group is Cmcm, and its cell of 38 atoms has these vectors in Å, which fix x, y and z: a₁ = (3.2972, -4.4736, 0.0000); a₂ = (3.2972, 4.4736, 0.0000); a₃ = (0.0000, 0.0000, 16.8155). Each atom's number in VASP's tables for this cell (a supercell has its own), its site and its fractional coordinates are:

(This output is printed above, under “NMR shieldings of K4TlSb6AuO18, polymorph F1”.)

(This table is printed above, under “NMR shieldings of K4TlSb6AuO18, polymorph F1”.)

Its holes are made in a supercell of 114 atoms, in which a hole's images lie at least 8.9 Å away. The electron leaves the cell, whose charge a uniform background cancels.

With this electronic permittivity, from r²SCAN for independent particles, the images' energy is 0.408 eV.

(This output is printed above, under “Core-level photoemission of K4TlSb6AuO18, polymorph F1”.)

A hole in O1's 1s shell, on a 3×2×2 mesh. The settings with the hole are below, and then the last cycles without it and with it.

(This output is printed above, under “Core-level photoemission of K4TlSb6AuO18, polymorph F1”.)

The transitions use 1200 bands on a 3×3×2 mesh, and are amplified 10000 times. These are VASP's rows round the strongest, with the energy in eV on its own scale and ε₂ along xx, yy and zz, cut of the off-diagonal columns, which aren't used:

```
    525.502320515632      0.165813009067      0.400444136298      0.406512911460
    525.523083688286      0.210605465159      0.424605147504      0.542862631960
    525.543846860939      0.301073758232      0.397062448663      0.812429356133
    525.564610033592      0.435385179626      0.350486399261      1.156044012915
    525.585373206246      0.577773917453      0.303940870171      1.491498871260
    525.606136378899      0.655446506551      0.251333087140      1.747171774372
    525.626899551552      0.611245561162      0.191627350466      1.856711465945
    525.647662724205      0.466929995729      0.141871782140      1.765702872318
    525.668425896859      0.310082390952      0.125079557560      1.497451182712
    525.689189069512      0.215323159354      0.152525338415      1.155466858271
    525.709952242165      0.194982727428      0.211505569595      0.834476690575
    525.730715414819      0.216250807189      0.275981534456      0.584472017630
    525.751478587472      0.237671735820      0.336160695070      0.426029737167
```

In the strongest row the mean of xx, yy and zz is 0.887, so before any further broadening σ = 525.6 eV × (0.887/10000) × 1488 Å³/(ħc = 1973.3 eV Å) = 3.51 Mb, as 1 Å² is 100 Mb. The table's scale differs from the bands' by a constant, and on theirs that row is at 10.92 eV.

With the PAW file's arbitrary constant, the hole changes the energy by (-1588.293) − (-1456.803) = -131.490 eV, and the lowest empty level is at 4.927 eV. So on the scale with that constant, which isn't the photon's energy, the transitions begin at -126.564 eV. This site stands for O1, O5.

A hole in O2's 1s shell, on a 3×2×2 mesh. The settings with the hole are below, and then the last cycles without it and with it.

(This output is printed above, under “Core-level photoemission of K4TlSb6AuO18, polymorph F1”.)

The transitions use 1200 bands on a 3×3×2 mesh, and are amplified 10000 times. These are VASP's rows round the strongest, with the energy in eV on its own scale and ε₂ along xx, yy and zz, cut of the off-diagonal columns, which aren't used:

```
    520.662566656992      0.000191238225      0.010051499914      0.009035923489
    520.683314128426      0.000778720565      0.057575784981      0.027683419181
    520.704061599860      0.002300997387      0.245455880062      0.094353359124
    520.724809071294      0.004936292665      0.765638667398      0.249739666614
    520.745556542728      0.007708508300      1.737795059273      0.503392489336
    520.766304014161      0.008848618022      2.865647012591      0.771669327119
    520.787051485595      0.007787188117      3.436935185768      0.898190564909
    520.807798957029      0.006316582218      3.007829096506      0.795108897664
    520.828546428462      0.007149748427      1.935110511152      0.546736255390
    520.849293899896      0.011333180720      0.941447879659      0.319478729684
    520.870041371330      0.017176706933      0.400847029438      0.195930261301
    520.890788842764      0.022763642829      0.246845594087      0.145550343832
    520.911536314197      0.028999188901      0.285814111373      0.115995241836
```

In the strongest row the mean of xx, yy and zz is 1.45, so before any further broadening σ = 520.8 eV × (1.45/10000) × 1488 Å³/(ħc = 1973.3 eV Å) = 5.69 Mb, as 1 Å² is 100 Mb. The table's scale differs from the bands' by a constant, and on theirs that row is at 6.08 eV.

With the PAW file's arbitrary constant, the hole changes the energy by (-1588.145) − (-1456.810) = -131.334 eV, and the lowest empty level is at 4.771 eV. So on the scale with that constant, which isn't the photon's energy, the transitions begin at -126.563 eV. This site stands for O2.

A hole in O3's 1s shell, on a 3×2×2 mesh. The settings with the hole are below, and then the last cycles without it and with it.

(This output is printed above, under “Core-level photoemission of K4TlSb6AuO18, polymorph F1”.)

The transitions use 1200 bands on a 3×3×2 mesh, and are amplified 10000 times. These are VASP's rows round the strongest, with the energy in eV on its own scale and ε₂ along xx, yy and zz, cut of the off-diagonal columns, which aren't used:

```
    529.627446234999      0.296994210182      0.655347512128      0.917390245871
    529.648233298401      0.283324019239      0.754515578109      1.067365557829
    529.669020361804      0.296700759210      0.775030592924      1.168570041812
    529.689807425206      0.358021462204      0.725385927395      1.199605457393
    529.710594488608      0.492286567811      0.637609081623      1.169110165056
    529.731381552010      0.688222912364      0.539896787128      1.104777380165
    529.752168615412      0.880682067774      0.447658743728      1.016919421558
    529.772955678814      0.975414552071      0.361521925776      0.881100259190
    529.793742742217      0.921615982345      0.282717903888      0.691094784778
    529.814529805619      0.762737745985      0.230695375784      0.504212145940
    529.835316869021      0.587868326503      0.225785683522      0.394814801501
    529.856103932423      0.453315354833      0.256611839840      0.381699800309
    529.876890995825      0.367429239511      0.285329615006      0.424381279132
```

In the strongest row the mean of xx, yy and zz is 0.782, so before any further broadening σ = 529.8 eV × (0.782/10000) × 1488 Å³/(ħc = 1973.3 eV Å) = 3.12 Mb, as 1 Å² is 100 Mb. The table's scale differs from the bands' by a constant, and on theirs that row is at 15.05 eV.

With the PAW file's arbitrary constant, the hole changes the energy by (-1588.160) − (-1456.819) = -131.341 eV, and the lowest empty level is at 4.755 eV. So on the scale with that constant, which isn't the photon's energy, the transitions begin at -126.586 eV. This site stands for O3.

A hole in O4's 1s shell, on a 3×2×2 mesh. The settings with the hole are below, and then the last cycles without it and with it.

(This output is printed above, under “Core-level photoemission of K4TlSb6AuO18, polymorph F1”.)

The transitions use 1200 bands on a 3×3×2 mesh, and are amplified 10000 times. These are VASP's rows round the strongest, with the energy in eV on its own scale and ε₂ along xx, yy and zz, cut of the off-diagonal columns, which aren't used:

```
    526.033243162984      0.122132664568      0.275823816640      0.609606513717
    526.054134605909      0.201769851365      0.278650780132      0.477157500590
    526.075026048835      0.470309919776      0.328753138997      0.442926711999
    526.095917491761      0.940397294628      0.476582930305      0.559761200347
    526.116808934686      1.410296393114      0.721944597867      0.816658947687
    526.137700377612      1.556236686703      0.987817614783      1.118249907949
    526.158591820538      1.289987880054      1.182782113025      1.333183717722
    526.179483263463      0.863243382824      1.283354406450      1.361997852436
    526.200374706389      0.548691973245      1.334785186734      1.205599566432
    526.221266149315      0.405705914463      1.354415514603      0.963071233637
    526.242157592240      0.373550554866      1.294703273290      0.739500564032
    526.263049035166      0.403565350330      1.143858398140      0.583157608650
    526.283940478092      0.446068579924      0.974787668461      0.493962954833
```

In the strongest row the mean of xx, yy and zz is 1.27, so before any further broadening σ = 526.2 eV × (1.27/10000) × 1488 Å³/(ħc = 1973.3 eV Å) = 5.03 Mb, as 1 Å² is 100 Mb. The table's scale differs from the bands' by a constant, and on theirs that row is at 11.45 eV.

With the PAW file's arbitrary constant, the hole changes the energy by (-1587.260) − (-1456.797) = -130.464 eV, and the lowest empty level is at 4.800 eV. So on the scale with that constant, which isn't the photon's energy, the transitions begin at -125.664 eV. This site stands for O4, O6.

A hole in K1's 1s shell, on a 3×2×2 mesh. The settings with the hole are below, and then the last cycles without it and with it.

```
ENCUT = 450
LREAL = Auto
NBANDS = 349
ISMEAR = 0
SIGMA = 0.03
NELECT = 662.0
METAGGA = R2SCAN
ICORELEVEL = 2
CLNT = 2
CLN = 1
CLL = 0
CLZ = 1

       N       E                     dE             d eps       ncg     rms          rms(c)
DAV:   8    -0.145938347820E+04   -0.46937E-05   -0.16184E-03  7120   0.104E-01    0.493E-02
DAV:   9    -0.145938356264E+04   -0.84444E-04   -0.40834E-04  4350   0.432E-02
   1 F= -.14593836E+04 E0= -.14593836E+04  d E =-.745581E-28
the core state eigenenergies are
  79-  1s  -3547.9053  2s   -352.4409  2p   -279.3917

       N       E                     dE             d eps       ncg     rms          rms(c)
DAV:  19    -0.148188988806E+04    0.21416E-03   -0.12775E-03  6520   0.102E-01    0.361E-01
DAV:  20    -0.148188979879E+04    0.89276E-04   -0.36723E-04  4170   0.696E-02
   1 F= -.14818898E+04 E0= -.14818898E+04  d E =-.215550E-30
```

The transitions use 1200 bands on a 3×3×2 mesh, and are amplified 500000 times. These are VASP's rows round the strongest, with the energy in eV on its own scale and ε₂ along xx, yy and zz, cut of the off-diagonal columns, which aren't used:

```
   3542.044786232315      0.068687649405      0.244215766433      0.503543013179
   3542.069236789403      0.094859838491      0.269158085558      0.520248659850
   3542.093687346493      0.113114451116      0.302998404798      0.547060158440
   3542.118137903582      0.105492686689      0.308910805729      0.674561772926
   3542.142588460671      0.077496824569      0.276468940468      1.023220424370
   3542.167039017760      0.052842443271      0.247115541620      1.427851274328
   3542.191489574849      0.045979305652      0.253807842699      1.541117039710
   3542.215940131938      0.051461087807      0.287972279137      1.378333368833
   3542.240390689027      0.055925981785      0.318279316304      1.255410036340
   3542.264841246116      0.051238660227      0.306234219055      1.243904981040
   3542.289291803204      0.039892206424      0.257220470905      1.220328722781
   3542.313742360293      0.030478760957      0.224397035224      1.158377669035
   3542.338192917382      0.028445634221      0.213600591171      1.096306680768
```

In the strongest row the mean of xx, yy and zz is 0.614, so before any further broadening σ = 3542.2 eV × (0.614/500000) × 1488 Å³/(ħc = 1973.3 eV Å) = 0.328 Mb, as 1 Å² is 100 Mb. The table's scale differs from the bands' by a constant, and on theirs that row is at 17.98 eV.

With the PAW file's arbitrary constant, the hole changes the energy by (-1481.890) − (-1459.384) = -22.506 eV, and the lowest empty level is at 5.176 eV. So on the scale with that constant, which isn't the photon's energy, the transitions begin at -17.330 eV. This site stands for K1.

A hole in Sb2's 1s shell, on a 3×2×2 mesh. The settings with the hole are below, and then the last cycles without it and with it.

```
ENCUT = 450
LREAL = Auto
NBANDS = 353
ISMEAR = 0
SIGMA = 0.03
NELECT = 670.0
METAGGA = R2SCAN
ICORELEVEL = 2
CLNT = 3
CLN = 1
CLL = 0
CLZ = 1

       N       E                     dE             d eps       ncg     rms          rms(c)
DAV:   8    -0.145670083962E+04    0.27622E-03   -0.31744E-03  9030   0.144E-01    0.462E-02
DAV:   9    -0.145670091093E+04   -0.71310E-04   -0.52468E-04  4990   0.483E-02
   1 F= -.14567009E+04 E0= -.14567009E+04  d E =-.165475E-13
the core state eigenenergies are
  85-  1s -30411.5637  2s  -4646.8646  2p  -4177.1854  3s   -915.8661  3p   -761.5545
       3d   -526.1896  4s   -149.0676  4p   -101.3218

       N       E                     dE             d eps       ncg     rms          rms(c)
DAV:  22    -0.122299557799E+04    0.33655E-05   -0.19431E-03  7840   0.103E-01    0.717E-02
DAV:  23    -0.122299556337E+04    0.14620E-04   -0.13091E-04  3210   0.343E-02
   1 F= -.12229956E+04 E0= -.12229956E+04  d E =-.602136E-14
```

The transitions use 1200 bands on a 3×3×2 mesh, and are amplified 4e+07 times. These are VASP's rows round the strongest, with the energy in eV on its own scale and ε₂ along xx, yy and zz, cut of the off-diagonal columns, which aren't used:

```
  30307.751899181741      4.308947572990      0.065204136018      0.010493163763
  30307.776770843895      5.285335090280      0.065041331901      0.014960665697
  30307.801642506045      4.648874617419      0.088885593883      0.019560455493
  30307.826514168199      3.961286843400      0.101973505475      0.018532605974
  30307.851385830349      5.579577308803      0.114212254999      0.015568532764
  30307.876257492502      8.932199662344      0.139150120237      0.016188308425
  30307.901129154652     10.217478713861      0.148882556779      0.017020702339
  30307.926000816806      7.532842741864      0.118985126256      0.012974103796
  30307.950872478956      3.542304172953      0.073328809184      0.006976548494
  30307.975744141109      1.125513290602      0.051443689687      0.004911557489
  30308.000615803259      0.403972780987      0.067907994816      0.008104590112
  30308.025487465413      0.363736370526      0.101100327396      0.012519325962
  30308.050359127563      0.407212403909      0.119929970830      0.013192088939
```

In the strongest row the mean of xx, yy and zz is 3.46, so before any further broadening σ = 30307.9 eV × (3.46/4e+07) × 1488 Å³/(ħc = 1973.3 eV Å) = 0.198 Mb, as 1 Å² is 100 Mb. The table's scale differs from the bands' by a constant, and on theirs that row is at 9.47 eV.

With the PAW file's arbitrary constant, the hole changes the energy by (-1222.996) − (-1456.701) = 233.705 eV, and the lowest empty level is at 4.331 eV. So on the scale with that constant, which isn't the photon's energy, the transitions begin at 238.036 eV. This site stands for Sb1, Sb2.

A hole in Sb3's 1s shell, on a 3×2×2 mesh. The settings with the hole are below, and then the last cycles without it and with it.

```
ENCUT = 450
LREAL = Auto
NBANDS = 353
ISMEAR = 0
SIGMA = 0.03
NELECT = 670.0
METAGGA = R2SCAN
ICORELEVEL = 2
CLNT = 3
CLN = 1
CLL = 0
CLZ = 1

       N       E                     dE             d eps       ncg     rms          rms(c)
DAV:   8    -0.145671180258E+04    0.12705E-03   -0.29771E-03  8980   0.140E-01    0.460E-02
DAV:   9    -0.145671183843E+04   -0.35858E-04   -0.40626E-04  4495   0.432E-02
   1 F= -.14567118E+04 E0= -.14567118E+04  d E =-.153833E-29
the core state eigenenergies are
  85-  1s -30411.1108  2s  -4646.3981  2p  -4176.7196  3s   -915.3965  3p   -761.0849
       3d   -525.7199  4s   -148.5926  4p   -100.8452

       N       E                     dE             d eps       ncg     rms          rms(c)
DAV:  17    -0.122346565013E+04    0.33963E-03   -0.47250E-03  8620   0.244E-01    0.193E-01
DAV:  18    -0.122346565871E+04   -0.85763E-05   -0.32519E-04  4330   0.495E-02
   1 F= -.12234657E+04 E0= -.12234657E+04  d E =-.566686E-25
```

The transitions use 1200 bands on a 3×3×2 mesh, and are amplified 4e+07 times. These are VASP's rows round the strongest, with the energy in eV on its own scale and ε₂ along xx, yy and zz, cut of the off-diagonal columns, which aren't used:

```
  30308.443391192835      0.075529461525      2.171848135827      1.547341001096
  30308.468257728429      0.108745749695      3.085194124302      2.298270753053
  30308.493124264027      0.211903883419      3.354411196104      2.549148682827
  30308.517990799621      0.778167970922      3.897199776376      2.618424393971
  30308.542857335218      2.431608947009      5.903137521590      3.222325657768
  30308.567723870812      4.990717961827      8.535812951837      4.271001974985
  30308.592590406410      7.144617820758      9.041129181483      4.512708740571
  30308.617456942007      8.765232685514      6.469123633460      3.291604707266
  30308.642323477601     10.747128764041      3.132662267321      1.629971983407
  30308.667190013199     11.726218133286      1.114100438098      0.594482926349
  30308.692056548793      9.908883605933      0.340554508024      0.186575579143
  30308.716923084390      6.206882987019      0.093975114152      0.052358871851
  30308.741789619984      2.787455940053      0.020120026055      0.011270739524
```

In the strongest row the mean of xx, yy and zz is 6.9, so before any further broadening σ = 30308.6 eV × (6.9/4e+07) × 1488 Å³/(ħc = 1973.3 eV Å) = 0.394 Mb, as 1 Å² is 100 Mb. The table's scale differs from the bands' by a constant, and on theirs that row is at 10.17 eV.

With the PAW file's arbitrary constant, the hole changes the energy by (-1223.466) − (-1456.712) = 233.246 eV, and the lowest empty level is at 4.463 eV. So on the scale with that constant, which isn't the photon's energy, the transitions begin at 237.709 eV. This site stands for Sb3.

### TlSbO4, a competing phase

Within 0.02 Å its space group is P21/c, and its cell of 24 atoms has these vectors in Å, which fix x, y and z: a₁ = (0.0000, 5.3156, 0.0000); a₂ = (-1.4016, 0.0000, 7.3553); a₃ = (7.6857, 0.0000, 0.0026). Each atom's number in VASP's tables for this cell (a supercell has its own), its site and its fractional coordinates are:

(This output is printed above, under “Field gradients at the nuclei of K4TlSb6AuO18, polymorph F1”.)

(This table is printed above, under “Field gradients at the nuclei of K4TlSb6AuO18, polymorph F1”.)

Its holes are made in a supercell of 48 atoms, in which a hole's images lie at least 9.2 Å away. The electron leaves the cell, whose charge a uniform background cancels.

With this electronic permittivity, from r²SCAN for independent particles, the images' energy is 0.461 eV.

(This output is printed above, under “Core-level photoemission of K4TlSb6AuO18, polymorph F1”.)

A hole in O1's 1s shell, on a 3×3×3 mesh. The settings with the hole are below, and then the last cycles without it and with it.

(This output is printed above, under “Core-level photoemission of K4TlSb6AuO18, polymorph F1”.)

The transitions use 480 bands on a 4×3×4 mesh, and are amplified 10000 times. These are VASP's rows round the strongest, with the energy in eV on its own scale and ε₂ along xx, yy and zz, cut of the off-diagonal columns, which aren't used:

```
    523.282004061845      1.468054841634      2.174910390940      0.266056892743
    523.302331901498      1.559894068135      2.364551638405      0.254733756372
    523.322659741150      1.597617149053      2.431638598690      0.234673855859
    523.342987580803      1.671260374451      2.566460701502      0.227825407470
    523.363315420455      1.776771197599      2.805620840393      0.236887906601
    523.383643260108      1.848886425681      3.040174112135      0.251071369397
    523.403971099760      1.835999877740      3.128856718292      0.259578905005
    523.424298939413      1.699716991497      2.961453000653      0.255319003579
    523.444626779065      1.442662530989      2.543085864841      0.236929375652
    523.464954618718      1.152768822522      2.040665851982      0.210699690475
    523.485282458370      0.927888762549      1.631237121025      0.183142125532
    523.505610298023      0.765520941645      1.323856837234      0.152810861412
    523.525938137675      0.596683235213      1.017992994758      0.116347845723
```

In the strongest row the mean of xx, yy and zz is 1.74, so before any further broadening σ = 523.4 eV × (1.74/10000) × 601 Å³/(ħc = 1973.3 eV Å) = 2.78 Mb, as 1 Å² is 100 Mb. The table's scale differs from the bands' by a constant, and on theirs that row is at 8.70 eV.

With the PAW file's arbitrary constant, the hole changes the energy by (-1014.373) − (-881.796) = -132.577 eV, and the lowest empty level is at 4.609 eV. So on the scale with that constant, which isn't the photon's energy, the transitions begin at -127.969 eV. This site stands for O1.

A hole in O2's 1s shell, on a 3×3×3 mesh. The settings with the hole are below, and then the last cycles without it and with it.

(This output is printed above, under “Core-level photoemission of K4TlSb6AuO18, polymorph F1”.)

The transitions use 480 bands on a 4×3×4 mesh, and are amplified 10000 times. These are VASP's rows round the strongest, with the energy in eV on its own scale and ε₂ along xx, yy and zz, cut of the off-diagonal columns, which aren't used:

```
    529.147057938379      0.577509882080      0.471568871686      1.288554531282
    529.167389058740      0.651404149721      0.353578361575      1.440313130326
    529.187720179101      0.775613732512      0.287067927025      1.621554185072
    529.208051299462      0.919494033415      0.277174519844      1.756276218251
    529.228382419823      1.035550234799      0.316470370069      1.867389432778
    529.248713540184      1.112328515870      0.378671250331      1.997959542668
    529.269044660545      1.166859550458      0.426069088059      2.088148946501
    529.289375780906      1.201761056438      0.440822182925      2.036989376731
    529.309706901267      1.224366589774      0.437875637335      1.856774546103
    529.330038021627      1.281223134022      0.443474084305      1.671789945020
    529.350369141988      1.397703032730      0.467016320536      1.559019146614
    529.370700262349      1.504445214032      0.491676801067      1.466638268810
    529.391031382710      1.489795681987      0.489092844860      1.307906695935
```

In the strongest row the mean of xx, yy and zz is 1.23, so before any further broadening σ = 529.3 eV × (1.23/10000) × 601 Å³/(ħc = 1973.3 eV Å) = 1.98 Mb, as 1 Å² is 100 Mb. The table's scale differs from the bands' by a constant, and on theirs that row is at 14.57 eV.

With the PAW file's arbitrary constant, the hole changes the energy by (-1014.319) − (-881.790) = -132.529 eV, and the lowest empty level is at 4.602 eV. So on the scale with that constant, which isn't the photon's energy, the transitions begin at -127.927 eV. This site stands for O2.

A hole in O3's 1s shell, on a 3×3×3 mesh. The settings with the hole are below, and then the last cycles without it and with it.

(This output is printed above, under “Core-level photoemission of K4TlSb6AuO18, polymorph F1”.)

The transitions use 480 bands on a 4×3×4 mesh, and are amplified 10000 times. These are VASP's rows round the strongest, with the energy in eV on its own scale and ε₂ along xx, yy and zz, cut of the off-diagonal columns, which aren't used:

```
    521.828991160271      0.531630746771      0.692665390272      0.304195471875
    521.849120128128      0.496318176964      0.552069020255      0.208191201979
    521.869249095985      0.521072383249      0.428993557899      0.164510915195
    521.889378063842      0.753052066110      0.467881517166      0.240446067559
    521.909507031699      1.222920127633      0.718988328184      0.448505729130
    521.929635999556      1.718131767115      1.077216282397      0.708780072123
    521.949764967413      1.914465220791      1.344491794826      0.871407783398
    521.969893935270      1.689279967697      1.403339982221      0.844301696897
    521.990022903127      1.248811953984      1.309753691638      0.685880999730
    522.010151870984      0.916798373378      1.179181455940      0.522547747229
    522.030280838841      0.858444864624      1.048603834904      0.418245163683
    522.050409806698      1.015458634431      0.906267232902      0.370888035186
    522.070538774556      1.220748186827      0.778174615145      0.381076633581
```

In the strongest row the mean of xx, yy and zz is 1.38, so before any further broadening σ = 521.9 eV × (1.38/10000) × 601 Å³/(ħc = 1973.3 eV Å) = 2.19 Mb, as 1 Å² is 100 Mb. The table's scale differs from the bands' by a constant, and on theirs that row is at 7.25 eV.

With the PAW file's arbitrary constant, the hole changes the energy by (-1014.938) − (-881.794) = -133.143 eV, and the lowest empty level is at 4.583 eV. So on the scale with that constant, which isn't the photon's energy, the transitions begin at -128.560 eV. This site stands for O3, O4.

A hole in Sb1's 1s shell, on a 3×3×3 mesh. The settings with the hole are below, and then the last cycles without it and with it.

```
ENCUT = 450
LREAL = Auto
NBANDS = 141
ISMEAR = 0
SIGMA = 0.03
NELECT = 266.0
METAGGA = R2SCAN
ICORELEVEL = 2
CLNT = 2
CLN = 1
CLL = 0
CLZ = 1

       N       E                     dE             d eps       ncg     rms          rms(c)
DAV:   8    -0.881697372066E+03    0.97052E-04   -0.91342E-05  2646   0.717E-02    0.273E-02
DAV:   9    -0.881697402663E+03   -0.30598E-04   -0.39102E-04  4713   0.115E-01
   1 F= -.88169740E+03 E0= -.88169740E+03  d E =-.326982E-19
the core state eigenenergies are
  33-  1s -30410.2694  2s  -4645.5592  2p  -4175.8808  3s   -914.5547  3p   -760.2432
       3d   -524.8785  4s   -147.7452  4p    -99.9972

       N       E                     dE             d eps       ncg     rms          rms(c)
DAV:  13    -0.649632845449E+03   -0.21997E-05   -0.77198E-04  5928   0.136E-01    0.408E-02
DAV:  14    -0.649632837020E+03    0.84295E-05   -0.66923E-05  2489   0.471E-02
   1 F= -.64963284E+03 E0= -.64963284E+03  d E =-.190148E-22
```

The transitions use 480 bands on a 4×3×4 mesh, and are amplified 4e+07 times. These are VASP's rows round the strongest, with the energy in eV on its own scale and ε₂ along xx, yy and zz, cut of the off-diagonal columns, which aren't used:

```
  30309.618178303659      3.519534885649      2.898605453550     18.049837117537
  30309.643024571971      4.372090469643      3.769329296733     20.410536803763
  30309.667870840287      6.420595130097      3.961557176751     19.313423747810
  30309.692717108603     10.147478552379      3.644880978871     15.568331768912
  30309.717563376915     14.950024080726      3.498890010864     12.659804861416
  30309.742409645231     19.063906802504      3.488885891999     11.156593246452
  30309.767255913546     21.166750878726      3.185011182356      9.389494460497
  30309.792102181858     20.879119571900      2.639292244604      6.867837255069
  30309.816948450174     18.573357113111      2.128376292698      4.303016327917
  30309.841794718490     15.145166242972      1.696167758270      2.444855083260
  30309.866640986806     11.399963159209      1.215847789005      1.461987257182
  30309.891487255118      7.972334220720      0.701663876241      0.960660356556
  30309.916333523433      5.050754295222      0.321484509592      0.584894241050
```

In the strongest row the mean of xx, yy and zz is 11.2, so before any further broadening σ = 30309.8 eV × (11.2/4e+07) × 601 Å³/(ħc = 1973.3 eV Å) = 0.26 Mb, as 1 Å² is 100 Mb. The table's scale differs from the bands' by a constant, and on theirs that row is at 11.34 eV.

With the PAW file's arbitrary constant, the hole changes the energy by (-649.633) − (-881.697) = 232.065 eV, and the lowest empty level is at 4.389 eV. So on the scale with that constant, which isn't the photon's energy, the transitions begin at 236.454 eV. This site stands for Sb1.

### TlSbO3, a competing phase

Within 0.02 Å its space group is R-3, and its cell of 10 atoms has these vectors in Å, which fix x, y and z: a₁ = (-5.3295, 0.0000, 0.0000); a₂ = (2.6647, -4.6155, 0.0000); a₃ = (2.6647, 1.5385, 7.0420). Each atom's number in VASP's tables for this cell (a supercell has its own), its site and its fractional coordinates are:

(This output is printed above, under “NMR shieldings of K4TlSb6AuO18, polymorph F1”.)

(This table is printed above, under “NMR shieldings of K4TlSb6AuO18, polymorph F1”.)

Its holes are made in a supercell of 40 atoms, in which a hole's images lie at least 9.4 Å away. The electron leaves the cell, whose charge a uniform background cancels.

With this electronic permittivity, from r²SCAN for independent particles, the images' energy is 0.558 eV.

(This output is printed above, under “Core-level photoemission of K4TlSb6AuO18, polymorph F1”.)

A hole in O1's 1s shell, on a 2×2×2 mesh. The settings with the hole are below, and then the last cycles without it and with it.

(This output is printed above, under “Core-level photoemission of K4TlSb6AuO18, polymorph F1”.)

The transitions use 496 bands on a 3×3×3 mesh, and are amplified 10000 times. These are VASP's rows round the strongest, with the energy in eV on its own scale and ε₂ along xx, yy and zz, cut of the off-diagonal columns, which aren't used:

```
    520.453106991392      1.152281434318      0.431135815851      0.012920054506
    520.473506114837      1.418136889632      0.543558639283      0.031658572365
    520.493905238282      1.787899695454      0.695411565344      0.065729468808
    520.514304361727      2.297720651910      0.892735511022      0.111285120909
    520.534703485171      2.994983992910      1.144640633277      0.155024842687
    520.555102608616      3.710308502165      1.379305828770      0.181262221469
    520.575501732061      4.062882103969      1.453158488843      0.182220831239
    520.595900855506      3.858351084397      1.316420356925      0.160365372590
    520.616299978951      3.409984681624      1.121206020794      0.124544784075
    520.636699102396      3.247908924220      1.070244769888      0.087868179794
    520.657098225841      3.431973269635      1.158983556548      0.061352088071
    520.677497349286      3.403889162085      1.165231644713      0.045025053411
    520.697896472731      2.766844975632      0.950508138714      0.032738845824
```

In the strongest row the mean of xx, yy and zz is 1.9, so before any further broadening σ = 520.6 eV × (1.9/10000) × 693 Å³/(ħc = 1973.3 eV Å) = 3.47 Mb, as 1 Å² is 100 Mb. The table's scale differs from the bands' by a constant, and on theirs that row is at 5.87 eV.

With the PAW file's arbitrary constant, the hole changes the energy by (-963.151) − (-832.677) = -130.474 eV, and the lowest empty level is at 5.340 eV. So on the scale with that constant, which isn't the photon's energy, the transitions begin at -125.134 eV. This site stands for O1.

A hole in Sb1's 1s shell, on a 2×2×2 mesh. The settings with the hole are below, and then the last cycles without it and with it.

```
ENCUT = 450
LREAL = Auto
NBANDS = 117
ISMEAR = 0
SIGMA = 0.03
NELECT = 218.0
METAGGA = R2SCAN
ICORELEVEL = 2
CLNT = 2
CLN = 1
CLL = 0
CLZ = 1

       N       E                     dE             d eps       ncg     rms          rms(c)
DAV:   6    -0.832560988623E+03    0.45880E-03   -0.46976E-03  1568   0.393E-01    0.469E-02
DAV:   7    -0.832561003169E+03   -0.14546E-04   -0.28774E-04  1120   0.660E-02
   1 F= -.83256100E+03 E0= -.83256100E+03  d E =-.932662E-14
the core state eigenenergies are
  25-  1s -30412.2549  2s  -4647.5615  2p  -4177.8819  3s   -916.5658  3p   -762.2543
       3d   -526.8893  4s   -149.7716  4p   -102.0265

       N       E                     dE             d eps       ncg     rms          rms(c)
DAV:  12    -0.598452432822E+03    0.58457E-04   -0.29017E-04  1136   0.331E-01    0.383E-02
DAV:  13    -0.598452424568E+03    0.82534E-05   -0.33495E-04  1208   0.110E-01
   1 F= -.59845242E+03 E0= -.59845242E+03  d E =-.228977E-12
```

The transitions use 512 bands on a 3×3×3 mesh, and are amplified 4e+07 times. These are VASP's rows round the strongest, with the energy in eV on its own scale and ε₂ along xx, yy and zz, cut of the off-diagonal columns, which aren't used:

```
  30307.522064275949      6.965152506174      6.965152506119      0.205608375783
  30307.546922664907     11.299924589627     11.299924589538      0.348266602886
  30307.571781053866     13.275441526659     13.275441526555      0.714113413888
  30307.596639442821     13.405412308002     13.405412307897      1.369905595273
  30307.621497831780     13.684581644406     13.684581644298      2.297245370070
  30307.646356220739     14.806156472597     14.806156472481      2.961956258627
  30307.671214609694     16.263161048025     16.263161047897      2.744721571238
  30307.696072998653     16.270552307094     16.270552306966      1.862795927779
  30307.720931387612     12.939625456394     12.939625456292      0.978735847885
  30307.745789776571      7.357564502053      7.357564501995      0.419300873703
  30307.770648165526      2.911509164764      2.911509164741      0.236711236063
  30307.795506554485      1.228748101370      1.228748101360      0.489053529528
  30307.820364943444      1.538425875114      1.538425875102      1.194026283039
```

In the strongest row the mean of xx, yy and zz is 11.8, so before any further broadening σ = 30307.7 eV × (11.8/4e+07) × 693 Å³/(ħc = 1973.3 eV Å) = 0.313 Mb, as 1 Å² is 100 Mb. The table's scale differs from the bands' by a constant, and on theirs that row is at 9.24 eV.

With the PAW file's arbitrary constant, the hole changes the energy by (-598.452) − (-832.561) = 234.109 eV, and the lowest empty level is at 4.474 eV. So on the scale with that constant, which isn't the photon's energy, the transitions begin at 238.583 eV. This site stands for Sb1.

### Au, a competing phase

Within 0.02 Å its space group is Fm-3m, and its cell of 1 atom has these vectors in Å, which fix x, y and z: a₁ = (0.0000, 2.0514, 2.0514); a₂ = (2.0514, 0.0000, 2.0514); a₃ = (2.0514, 2.0514, 0.0000). Each atom's number in VASP's tables for this cell (a supercell has its own), its site and its fractional coordinates are:

```
  1 Au1   0.50000 0.50000 0.50000
```

| Site | Atoms in the cell | Neighbours (within 1.2 times either atom's nearest, as they are or scaled by covalent radii, with no atom but hydrogen between; a cation among anions lists only those) |
| --- | --- | --- |
| Au1 | 1 | 12 Au at 2.90 Å |

Its holes are made in a supercell of 27 atoms, in which a hole's images lie at least 8.7 Å away. It has no gap, so the electron stays in the cell, at the Fermi level.

The K edge of Au1 gave nothing, since it stopped with an error.

### The spectra

Each is the mean over directions and sites, broadened by a Gaussian of 0.7 eV and a Lorentzian of 0.4 eV. Energies are counted from where the reference's curve first reaches half its greatest height. Two crystals' maxima need not be the same features. So the reference's whole curve is moved, in steps of 0.01 eV up to 4 either way, and scaled, until it fits the other best by least squares, leaving out the last 4 eV. The misfit is the root mean square of what is left, as a share of the curve's own, and the shift is given only where that is under 15%. Transitions are kept up to 20 eV above the lowest empty level, or until bands run out, so an edge with weak low states ends soon after its main peak. A charged cell's images would raise a tightly bound final state by their energy and lower a free one by as much, so they aren't corrected for. The error bar is the largest of the difference between two crystals' image energies, the fit's own uncertainty, taken as half the range of shifts whose misfit is within a tenth of the best, and the spectra's step of 0.05 eV. Au's edge in K4TlSb6AuO18 wasn't calculated. Tl's edge in K4TlSb6AuO18 wasn't calculated. In F1-14 these sites' edges stand in for their element's other sites: O3, O10, O12, O21, O29 and O36 (of 36 sites); K2, K3, K4 and K7 (of 8 sites); Sb3, Sb9 and Sb11 (of 12 sites). In F1-3 these sites' edges stand in for their element's other sites: O3, O10, O15, O21, O24, O33, O34 and O36 (of 36 sites); K1, K4, K6 and K7 (of 8 sites); Sb7, Sb8 and Sb9 (of 12 sites).

#### O

The curves' zero, the half height of KSbO3's, lies at -124.97 eV on the scale with the file's constant. The cross-sections are in Mb per atom.

| Energy (eV) | K4TlSb6AuO18 (F1) | KSbO3 | KSb5O13 | TlSbO4 | TlSbO3 |
| --- | --- | --- | --- | --- | --- |
| -6.60 | 0 | 0 | 0 | 0 | 0 |
| -6.35 | 0 | 0 | 0 | 0.00142 | 0 |
| -6.10 | 0 | 0 | 0 | 0.00193 | 0 |
| -5.85 | 0.0011 | 0 | 0 | 0.00244 | 0 |
| -5.60 | 0.00208 | 0.00132 | 0.00166 | 0.00312 | 0.00138 |
| -5.35 | 0.00288 | 0.0021 | 0.0022 | 0.00389 | 0.00237 |
| -5.10 | 0.00354 | 0.00292 | 0.00288 | 0.00472 | 0.00309 |
| -4.85 | 0.00438 | 0.00353 | 0.00379 | 0.00583 | 0.00373 |
| -4.60 | 0.0053 | 0.00432 | 0.00459 | 0.00713 | 0.00457 |
| -4.35 | 0.00623 | 0.00509 | 0.00552 | 0.00855 | 0.00546 |
| -4.10 | 0.00718 | 0.00594 | 0.00653 | 0.01 | 0.0065 |
| -3.85 | 0.00828 | 0.00682 | 0.0076 | 0.0117 | 0.00765 |
| -3.60 | 0.00955 | 0.00787 | 0.00883 | 0.0139 | 0.00893 |
| -3.35 | 0.0111 | 0.00918 | 0.0103 | 0.0171 | 0.0104 |
| -3.10 | 0.013 | 0.0107 | 0.0123 | 0.0218 | 0.0121 |
| -2.85 | 0.0153 | 0.0126 | 0.0148 | 0.0288 | 0.0142 |
| -2.60 | 0.0184 | 0.015 | 0.0184 | 0.0391 | 0.0167 |
| -2.35 | 0.0227 | 0.0184 | 0.0241 | 0.0552 | 0.0199 |
| -2.10 | 0.029 | 0.0231 | 0.0343 | 0.0805 | 0.0242 |
| -1.85 | 0.0389 | 0.0306 | 0.0539 | 0.121 | 0.0302 |
| -1.60 | 0.0562 | 0.0435 | 0.0897 | 0.188 | 0.0392 |
| -1.35 | 0.0902 | 0.0692 | 0.144 | 0.297 | 0.0534 |
| -1.10 | 0.159 | 0.12 | 0.208 | 0.436 | 0.0793 |
| -0.85 | 0.278 | 0.207 | 0.277 | 0.561 | 0.134 |
| -0.60 | 0.443 | 0.323 | 0.362 | 0.635 | 0.254 |
| -0.35 | 0.629 | 0.451 | 0.464 | 0.664 | 0.47 |
| -0.10 | 0.827 | 0.601 | 0.561 | 0.68 | 0.752 |
| +0.15 | 0.986 | 0.779 | 0.642 | 0.702 | 1 |
| +0.40 | 1.02 | 0.904 | 0.72 | 0.714 | 1.11 |
| +0.65 | 0.931 | 0.894 | 0.791 | 0.702 | 1.04 |
| +0.90 | 0.836 | 0.793 | 0.821 | 0.664 | 0.902 |
| +1.15 | 0.751 | 0.69 | 0.781 | 0.595 | 0.823 |
| +1.40 | 0.644 | 0.595 | 0.687 | 0.497 | 0.79 |
| +1.65 | 0.523 | 0.496 | 0.574 | 0.407 | 0.754 |
| +1.90 | 0.424 | 0.409 | 0.458 | 0.342 | 0.698 |
| +2.15 | 0.357 | 0.348 | 0.36 | 0.289 | 0.627 |
| +2.40 | 0.314 | 0.304 | 0.294 | 0.243 | 0.553 |
| +2.65 | 0.292 | 0.264 | 0.256 | 0.211 | 0.486 |
| +2.90 | 0.301 | 0.237 | 0.235 | 0.199 | 0.427 |
| +3.15 | 0.365 | 0.242 | 0.227 | 0.207 | 0.376 |
| +3.40 | 0.499 | 0.277 | 0.241 | 0.24 | 0.358 |
| +3.65 | 0.689 | 0.336 | 0.301 | 0.309 | 0.407 |
| +3.90 | 0.876 | 0.438 | 0.427 | 0.424 | 0.524 |
| +4.15 | 0.989 | 0.615 | 0.608 | 0.58 | 0.673 |
| +4.40 | 1.02 | 0.865 | 0.793 | 0.763 | 0.805 |
| +4.65 | 1 | 1.11 | 0.938 | 0.94 | 0.904 |
| +4.90 | 1 | 1.26 | 1.04 | 1.08 | 0.975 |
| +5.15 | 1.03 | 1.29 | 1.1 | 1.16 | 1.02 |
| +5.40 | 1.05 | 1.25 | 1.16 | 1.18 | 1.06 |
| +5.65 | 1.04 | 1.18 | 1.26 | 1.18 | 1.09 |
| +5.90 | 0.994 | 1.12 | 1.33 | 1.17 | 1.12 |
| +6.15 | 0.937 | 1.08 | 1.32 | 1.16 | 1.12 |
| +6.40 | 0.887 | 1.04 | 1.21 | 1.15 | 1.06 |
| +6.65 | 0.845 | 1.01 | 1.07 | 1.14 | 0.945 |
| +6.90 | 0.809 | 0.989 | 0.962 | 1.1 | 0.821 |
| +7.15 | 0.788 | 0.984 | 0.889 | 1.03 | 0.723 |
| +7.40 | 0.777 | 0.986 | 0.857 | 0.928 | 0.672 |
| +7.65 | 0.759 | 0.989 | 0.837 | 0.832 | 0.652 |
| +7.90 | 0.726 | 0.99 | 0.804 | 0.752 | 0.633 |
| +8.15 | 0.684 | 0.984 | 0.771 | 0.68 | 0.608 |
| +8.40 | 0.638 | 0.967 | 0.765 | 0.614 | 0.595 |
| +8.65 | 0.595 | 0.92 | 0.779 | 0.556 | 0.592 |
| +8.90 | 0.567 | 0.829 | 0.783 | 0.517 | 0.574 |
| +9.15 | 0.548 | 0.705 | 0.757 | 0.507 | 0.526 |
| +9.40 | 0.528 | 0.584 | 0.706 | 0.517 | 0.469 |
| +9.65 | 0.495 | 0.485 | 0.65 | 0.529 | 0.425 |
| +9.90 | 0.451 | 0.417 | 0.594 | 0.532 | 0.401 |
| +10.15 | 0.403 | 0.371 | 0.53 | 0.532 | 0.391 |
| +10.40 | 0.361 | 0.337 | 0.465 | 0.531 | 0.378 |
| +10.65 | 0.33 | 0.307 | 0.412 | 0.527 | 0.353 |
| +10.90 | 0.309 | 0.283 | 0.372 | 0.515 | 0.325 |
| +11.15 | 0.295 | 0.272 | 0.34 | 0.493 | 0.308 |
| +11.40 | 0.285 | 0.271 | 0.319 | 0.456 | 0.303 |
| +11.65 | 0.279 | 0.268 | 0.307 | 0.404 | 0.301 |
| +11.90 | 0.274 | 0.253 | 0.301 | 0.347 | 0.296 |
| +12.15 | 0.271 | 0.232 | 0.293 | 0.295 | 0.286 |
| +12.40 | 0.27 | 0.214 | 0.282 | 0.254 | 0.281 |
| +12.65 | 0.272 | 0.205 | 0.268 | 0.226 | 0.286 |
| +12.90 | 0.274 | 0.201 | 0.253 | 0.204 | 0.298 |
| +13.15 | 0.279 | 0.198 | 0.241 | 0.185 | 0.316 |
| +13.40 | 0.288 | 0.189 | 0.232 | 0.172 | 0.341 |
| +13.65 | 0.297 | 0.178 | 0.225 | 0.166 | 0.367 |
| +13.90 | 0.302 | 0.17 | 0.222 | 0.168 | 0.38 |
| +14.15 | 0.3 | 0.168 | 0.225 | 0.177 | 0.374 |
| +14.40 | 0.296 | 0.173 | 0.234 | 0.189 | 0.352 |
| +14.65 | 0.294 | 0.181 | 0.246 | 0.199 | 0.328 |
| +14.90 | 0.297 | 0.195 | 0.258 | 0.206 | 0.315 |
| +15.15 | 0.302 | 0.218 | 0.27 | 0.213 | 0.31 |
| +15.40 | 0.312 | 0.255 | 0.286 |  | 0.299 |
| +15.65 | 0.33 | 0.304 | 0.308 |  | 0.283 |
| +15.90 | 0.358 | 0.36 | 0.337 |  | 0.28 |
| +16.15 | 0.397 | 0.416 | 0.368 |  | 0.306 |
| +16.40 | 0.446 | 0.473 | 0.404 |  | 0.365 |
| +16.65 | 0.505 | 0.535 | 0.454 |  | 0.435 |
| +16.90 | 0.565 | 0.599 | 0.519 |  | 0.489 |
| +17.15 | 0.606 | 0.656 | 0.577 |  | 0.518 |
| +17.40 | 0.61 | 0.691 |  |  | 0.542 |
| +17.65 | 0.578 | 0.688 |  |  | 0.57 |
| +17.90 |  |  |  |  | 0.582 |
| +18.15 |  |  |  |  | 0.556 |
| +18.40 |  |  |  |  | 0.498 |
| +18.65 |  |  |  |  | 0.428 |

#### K

The curves' zero, the half height of KSbO3's, lies at -8.68 eV on the scale with the file's constant. The cross-sections are in Mb per atom.

| Energy (eV) | K4TlSb6AuO18 (F1) | KSbO3 | KSb5O13 |
| --- | --- | --- | --- |
| -11.65 | 0 | 0 | 0 |
| -11.40 | 0 | 0 | 0 |
| -11.15 | 0 | 0 | 0 |
| -10.90 | 0 | 0 | 0 |
| -10.65 | 0 | 0 | 0 |
| -10.40 | 0 | 0 | 0 |
| -10.15 | 0 | 0 | 0 |
| -9.90 | 0 | 0 | 0 |
| -9.65 | 0 | 0 | 0 |
| -9.40 | 0.000121 | 0.000148 | 0 |
| -9.15 | 0.000152 | 0.000202 | 0 |
| -8.90 | 0.000178 | 0.000238 | 0.000185 |
| -8.65 | 0.000205 | 0.000277 | 0.000318 |
| -8.40 | 0.000239 | 0.000323 | 0.000524 |
| -8.15 | 0.000284 | 0.000381 | 0.000824 |
| -7.90 | 0.000354 | 0.000467 | 0.00119 |
| -7.65 | 0.000444 | 0.000593 | 0.00153 |
| -7.40 | 0.000556 | 0.000775 | 0.00179 |
| -7.15 | 0.000718 | 0.00105 | 0.00202 |
| -6.90 | 0.000972 | 0.00151 | 0.00222 |
| -6.65 | 0.00139 | 0.00229 | 0.0024 |
| -6.40 | 0.00211 | 0.00378 | 0.00264 |
| -6.15 | 0.00318 | 0.00643 | 0.00306 |
| -5.90 | 0.00455 | 0.0102 | 0.00349 |
| -5.65 | 0.00615 | 0.014 | 0.00369 |
| -5.40 | 0.00798 | 0.0165 | 0.00379 |
| -5.15 | 0.0101 | 0.0169 | 0.00424 |
| -4.90 | 0.0127 | 0.0157 | 0.00546 |
| -4.65 | 0.0165 | 0.0148 | 0.00748 |
| -4.40 | 0.0218 | 0.0161 | 0.00946 |
| -4.15 | 0.0274 | 0.02 | 0.0101 |
| -3.90 | 0.0317 | 0.0264 | 0.01 |
| -3.65 | 0.0334 | 0.0334 | 0.012 |
| -3.40 | 0.031 | 0.0356 | 0.0187 |
| -3.15 | 0.0261 | 0.0306 | 0.0292 |
| -2.90 | 0.0229 | 0.0232 | 0.0379 |
| -2.65 | 0.0246 | 0.0198 | 0.0415 |
| -2.40 | 0.0314 | 0.0227 | 0.0442 |
| -2.15 | 0.0412 | 0.0308 | 0.0505 |
| -1.90 | 0.0498 | 0.0412 | 0.059 |
| -1.65 | 0.0555 | 0.0507 | 0.0663 |
| -1.40 | 0.0602 | 0.0576 | 0.0701 |
| -1.15 | 0.0652 | 0.0592 | 0.0695 |
| -0.90 | 0.0703 | 0.0553 | 0.0677 |
| -0.65 | 0.0752 | 0.0517 | 0.0706 |
| -0.40 | 0.0797 | 0.0532 | 0.0778 |
| -0.15 | 0.0829 | 0.0589 | 0.0808 |
| +0.10 | 0.0844 | 0.0638 | 0.0743 |
| +0.35 | 0.0854 | 0.0647 | 0.0636 |
| +0.60 | 0.087 | 0.0624 | 0.0572 |
| +0.85 | 0.0891 | 0.0609 | 0.0571 |
| +1.10 | 0.0901 | 0.0634 | 0.0588 |
| +1.35 | 0.089 | 0.0694 | 0.0576 |
| +1.60 | 0.0853 | 0.0755 | 0.0546 |
| +1.85 | 0.0794 | 0.0803 | 0.0537 |
| +2.10 | 0.0729 | 0.0868 | 0.0565 |
| +2.35 | 0.0676 | 0.0977 | 0.0619 |
| +2.60 | 0.0641 | 0.11 | 0.068 |
| +2.85 | 0.0626 | 0.119 | 0.0745 |
| +3.10 | 0.0637 | 0.123 | 0.0823 |
| +3.35 | 0.0675 | 0.124 | 0.0921 |
| +3.60 | 0.0721 | 0.12 | 0.107 |
| +3.85 | 0.0753 | 0.112 | 0.128 |
| +4.10 | 0.0769 | 0.106 | 0.149 |
| +4.35 | 0.0778 | 0.106 | 0.152 |
| +4.60 | 0.0775 | 0.108 | 0.134 |
| +4.85 | 0.0758 | 0.104 | 0.108 |
| +5.10 | 0.0739 | 0.0952 | 0.0886 |
| +5.35 | 0.073 | 0.0853 | 0.0789 |
| +5.60 | 0.0731 | 0.0775 | 0.0796 |
| +5.85 | 0.0731 | 0.0722 | 0.0876 |
| +6.10 | 0.0725 | 0.0684 | 0.0976 |
| +6.35 | 0.0713 | 0.0649 | 0.103 |
| +6.60 | 0.0699 | 0.0613 | 0.101 |
| +6.85 | 0.0687 | 0.0573 | 0.0934 |
| +7.10 | 0.068 | 0.0536 | 0.083 |
| +7.35 | 0.0672 | 0.0511 | 0.0733 |
| +7.60 | 0.0662 | 0.0501 | 0.0666 |
| +7.85 | 0.0659 | 0.0508 | 0.0628 |
| +8.10 | 0.0667 | 0.0529 | 0.0608 |
| +8.35 | 0.0683 | 0.0556 | 0.0609 |
| +8.60 | 0.0698 | 0.0585 | 0.0624 |
| +8.85 | 0.0708 | 0.0616 | 0.0634 |
| +9.10 | 0.0714 | 0.0636 | 0.0626 |
| +9.35 | 0.0721 | 0.0634 | 0.0611 |
| +9.60 | 0.0729 | 0.0605 | 0.0598 |
| +9.85 | 0.0731 | 0.0564 | 0.0597 |
| +10.10 | 0.0725 | 0.054 | 0.0609 |
| +10.35 | 0.0714 | 0.0543 |  |
| +10.60 | 0.0704 | 0.0562 |  |
| +10.85 | 0.0692 | 0.0566 |  |
| +11.10 | 0.0673 | 0.055 |  |
| +11.35 | 0.0649 | 0.0528 |  |
| +11.60 | 0.0629 |  |  |
| +11.85 | 0.0619 |  |  |
| +12.10 | 0.0618 |  |  |

#### Sb

The curves' zero, the half height of KSbO3's, lies at 242.49 eV on the scale with the file's constant. The cross-sections are in Mb per atom.

| Energy (eV) | K4TlSb6AuO18 (F1) | KSbO3 | KSb5O13 | TlSbO4 | TlSbO3 |
| --- | --- | --- | --- | --- | --- |
| -9.05 | 0 | 0 | 0 | 0 | 0 |
| -8.80 | 0 | 0 | 0 | 0 | 0 |
| -8.55 | 0 | 0 | 0 | 0 | 0 |
| -8.30 | 0 | 0 | 0 | 0 | 0 |
| -8.05 | 0 | 0 | 0 | 0 | 0 |
| -7.80 | 0 | 0 | 0 | 0 | 0 |
| -7.55 | 0 | 0 | 0 | 0 | 0 |
| -7.30 | 0 | 0 | 0 | 0 | 0 |
| -7.05 | 0 | 0 | 0 | 0 | 0 |
| -6.80 | 0 | 0 | 0 | 0 | 0 |
| -6.55 | 0 | 0 | 0.0000742 | 0 | 0 |
| -6.30 | 0 | 0 | 0.0000974 | 0 | 0 |
| -6.05 | 0.0000922 | 0 | 0.000127 | 0.0000973 | 0 |
| -5.80 | 0.000164 | 0.0000943 | 0.000178 | 0.000123 | 0.000112 |
| -5.55 | 0.000252 | 0.000153 | 0.000234 | 0.000159 | 0.000146 |
| -5.30 | 0.000337 | 0.00025 | 0.000311 | 0.000213 | 0.000184 |
| -5.05 | 0.000417 | 0.000353 | 0.000416 | 0.000348 | 0.000291 |
| -4.80 | 0.000531 | 0.000452 | 0.000546 | 0.00048 | 0.000367 |
| -4.55 | 0.000694 | 0.000589 | 0.000677 | 0.000658 | 0.00044 |
| -4.30 | 0.000856 | 0.000726 | 0.000801 | 0.000851 | 0.000517 |
| -4.05 | 0.000929 | 0.00083 | 0.00094 | 0.00112 | 0.000601 |
| -3.80 | 0.000938 | 0.0009 | 0.00116 | 0.00152 | 0.0007 |
| -3.55 | 0.000995 | 0.00101 | 0.00158 | 0.00204 | 0.00083 |
| -3.30 | 0.00117 | 0.00126 | 0.00223 | 0.00271 | 0.00102 |
| -3.05 | 0.0015 | 0.00172 | 0.00312 | 0.00358 | 0.00134 |
| -2.80 | 0.00199 | 0.00246 | 0.00429 | 0.00461 | 0.00188 |
| -2.55 | 0.00261 | 0.00351 | 0.00591 | 0.00549 | 0.00269 |
| -2.30 | 0.00337 | 0.00494 | 0.00796 | 0.00607 | 0.00373 |
| -2.05 | 0.00434 | 0.00695 | 0.00999 | 0.00668 | 0.00495 |
| -1.80 | 0.00561 | 0.00982 | 0.0116 | 0.00769 | 0.00658 |
| -1.55 | 0.00755 | 0.0131 | 0.0132 | 0.00886 | 0.00898 |
| -1.30 | 0.011 | 0.0155 | 0.0157 | 0.00977 | 0.0123 |
| -1.05 | 0.0172 | 0.0164 | 0.0199 | 0.0105 | 0.0166 |
| -0.80 | 0.0277 | 0.017 | 0.0255 | 0.0117 | 0.0219 |
| -0.55 | 0.0436 | 0.0193 | 0.0319 | 0.0138 | 0.0287 |
| -0.30 | 0.064 | 0.0261 | 0.0397 | 0.0168 | 0.0367 |
| -0.05 | 0.0826 | 0.0417 | 0.0484 | 0.0212 | 0.0448 |
| +0.20 | 0.089 | 0.0656 | 0.0556 | 0.0305 | 0.054 |
| +0.45 | 0.0784 | 0.0859 | 0.0595 | 0.0488 | 0.0669 |
| +0.70 | 0.0577 | 0.0884 | 0.0589 | 0.0712 | 0.0789 |
| +0.95 | 0.0394 | 0.0734 | 0.0525 | 0.0829 | 0.0779 |
| +1.20 | 0.029 | 0.0529 | 0.0439 | 0.0763 | 0.0623 |
| +1.45 | 0.0244 | 0.0353 | 0.039 | 0.0596 | 0.0441 |
| +1.70 | 0.0218 | 0.023 | 0.0372 | 0.0435 | 0.0312 |
| +1.95 | 0.0198 | 0.0167 | 0.0331 | 0.0332 | 0.0243 |
| +2.20 | 0.0187 | 0.0152 | 0.0265 | 0.0281 | 0.0216 |
| +2.45 | 0.0188 | 0.0159 | 0.0212 | 0.0257 | 0.0211 |
| +2.70 | 0.0197 | 0.0173 | 0.0184 | 0.0244 | 0.0206 |
| +2.95 | 0.0205 | 0.0187 | 0.0172 | 0.0234 | 0.0192 |
| +3.20 | 0.0203 | 0.0202 | 0.0171 | 0.0227 | 0.0176 |
| +3.45 | 0.019 | 0.0212 | 0.0173 | 0.0223 | 0.0169 |
| +3.70 | 0.0173 | 0.0213 | 0.0172 | 0.0218 | 0.0169 |
| +3.95 | 0.0155 | 0.0205 | 0.0163 | 0.0207 | 0.0161 |
| +4.20 | 0.0138 | 0.0188 | 0.0146 | 0.0189 | 0.0144 |
| +4.45 | 0.0121 | 0.0168 | 0.0127 | 0.0166 | 0.0128 |
| +4.70 | 0.0107 | 0.015 | 0.0114 | 0.0144 | 0.0115 |
| +4.95 | 0.00959 | 0.0136 | 0.0109 | 0.0127 | 0.0102 |
| +5.20 | 0.00882 | 0.0123 | 0.011 | 0.0113 | 0.00868 |
| +5.45 | 0.00832 | 0.0109 | 0.0113 | 0.0101 | 0.00768 |
| +5.70 | 0.00793 | 0.0097 | 0.0112 | 0.00909 | 0.00752 |
| +5.95 | 0.00769 | 0.00881 | 0.0105 | 0.00824 | 0.0079 |
| +6.20 | 0.00776 | 0.00842 | 0.00967 | 0.00776 | 0.00816 |
| +6.45 | 0.00804 | 0.00841 | 0.0091 | 0.00755 | 0.00794 |
| +6.70 | 0.00819 | 0.00849 | 0.00878 | 0.00737 | 0.00739 |
| +6.95 | 0.00805 | 0.00837 | 0.00845 | 0.00726 | 0.00685 |
| +7.20 | 0.00774 | 0.00792 | 0.00803 | 0.00744 | 0.00661 |
| +7.45 | 0.00752 | 0.00716 | 0.00757 | 0.0075 | 0.00658 |
| +7.70 | 0.00748 | 0.00634 | 0.00708 | 0.00716 | 0.00671 |
| +7.95 | 0.00749 | 0.00577 | 0.00659 | 0.00663 | 0.00704 |
| +8.20 | 0.00744 | 0.00564 | 0.0063 | 0.00634 | 0.00737 |
| +8.45 | 0.00736 | 0.00586 | 0.00632 | 0.00632 | 0.00753 |
| +8.70 | 0.00727 | 0.00618 | 0.00663 | 0.00636 | 0.00755 |
| +8.95 | 0.00707 | 0.00639 | 0.00718 | 0.00633 | 0.00746 |
| +9.20 | 0.00674 | 0.00643 | 0.00768 | 0.00617 | 0.00728 |
| +9.45 | 0.00638 | 0.00636 | 0.00775 | 0.00598 | 0.00719 |
| +9.70 | 0.00608 | 0.00632 | 0.00738 | 0.00589 | 0.00725 |
| +9.95 | 0.00589 | 0.00636 | 0.00684 | 0.00594 | 0.00739 |
| +10.20 | 0.00583 | 0.00641 | 0.00636 | 0.00604 | 0.00744 |
| +10.45 | 0.00592 | 0.00642 | 0.00603 | 0.00606 | 0.00741 |
| +10.70 | 0.00614 | 0.0063 | 0.0059 | 0.006 | 0.00744 |
| +10.95 | 0.00642 | 0.00598 | 0.00594 | 0.0061 | 0.00757 |
| +11.20 | 0.00664 | 0.00557 | 0.00605 | 0.0065 | 0.00774 |
| +11.45 | 0.00668 | 0.00523 | 0.00614 | 0.007 | 0.00777 |
| +11.70 | 0.00647 | 0.00505 | 0.0062 | 0.00733 | 0.00776 |
| +11.95 | 0.006 | 0.00494 | 0.0062 | 0.00759 | 0.0079 |
| +12.20 | 0.00541 | 0.0049 | 0.00618 | 0.00794 | 0.00794 |
| +12.45 | 0.00497 | 0.0049 | 0.00624 | 0.00827 | 0.00742 |
| +12.70 | 0.00485 | 0.0048 | 0.00642 | 0.0084 | 0.0064 |
| +12.95 | 0.00506 | 0.00454 | 0.00666 |  | 0.0055 |
| +13.20 | 0.00546 | 0.00427 | 0.00689 |  | 0.00503 |
| +13.45 | 0.00585 | 0.00433 | 0.00708 |  | 0.00486 |
| +13.70 | 0.00611 | 0.00488 | 0.00725 |  | 0.00475 |
| +13.95 | 0.00623 | 0.00575 | 0.00742 |  | 0.00458 |
| +14.20 | 0.00625 | 0.00653 |  |  | 0.00443 |
| +14.45 | 0.00618 |  |  |  | 0.00448 |
| +14.70 |  |  |  |  | 0.00475 |
| +14.95 |  |  |  |  | 0.00525 |

| Element | Phase | Fitted shift (eV) | The fit's uncertainty (eV) | Difference of image energies (eV) |
| --- | --- | --- | --- | --- |
| O | KSb5O13 | +0.16 | 0.16 | 0.24 |
| Sb | K4TlSb6AuO18 (F1) | -0.45 | 0.05 | 0.10 |
| Sb | TlSbO4 | +0.39 | 0.05 | 0.18 |

| Element | Phase | Reference | Up to five most prominent maxima, in eV (height in Mb) | Misfit to the reference (%) | Shift that aligns them (eV) |
| --- | --- | --- | --- | --- | --- |
| O | K4TlSb6AuO18 (F1) | KSbO3 | +0.3 (1.02), +5.4 (1.05), +17.3 (0.613) | 19.2 | shapes differ |
| O | KSbO3 | KSbO3 | +0.5 (0.917), +5.1 (1.29), +17.5 (0.695) | the reference |  |
| O | KSb5O13 | KSbO3 | +0.9 (0.821), +6.0 (1.34) | 14.6 | +0.16 ± 0.24 |
| O | TlSbO4 | KSbO3 | +0.4 (0.714), +5.5 (1.19) | 22.7 | shapes differ |
| O | TlSbO3 | KSbO3 | +0.4 (1.11), +6.0 (1.13), +13.9 (0.38), +17.8 (0.582) | 25.7 | shapes differ |
| K | K4TlSb6AuO18 (F1) | KSbO3 | -3.6 (0.0334), +1.1 (0.0901), +4.4 (0.0779), +9.8 (0.0732) | 29.0 | shapes differ |
| K | KSbO3 | KSbO3 | -3.4 (0.0358), -1.2 (0.0594), +0.2 (0.0649), +3.3 (0.124), +9.2 (0.0638) | the reference |  |
| K | KSb5O13 | KSbO3 | -0.2 (0.081), +4.2 (0.154), +6.4 (0.104) | 23.4 | shapes differ |
| Sb | K4TlSb6AuO18 (F1) | KSbO3 | +0.2 (0.0891) | 11.8 | -0.45 ± 0.10 |
| Sb | KSbO3 | KSbO3 | +0.6 (0.0899), +3.6 (0.0214) | the reference |  |
| Sb | KSb5O13 | KSbO3 | +0.6 (0.0599) | 28.2 | shapes differ |
| Sb | TlSbO4 | KSbO3 | +1.0 (0.0829) | 12.8 | +0.39 ± 0.18 |
| Sb | TlSbO3 | KSbO3 | +0.8 (0.0805) | 16.8 | shapes differ |

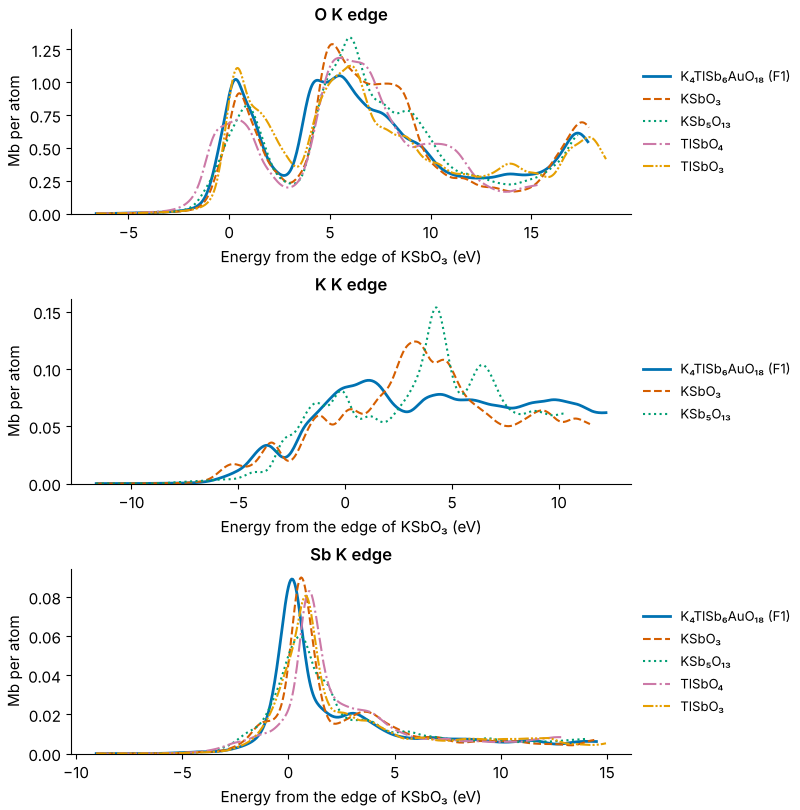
The K edges of a powder of K4TlSb6AuO18 (F1) and of its competing phases, with a whole core hole, in r²SCAN. Lines are broadened by a Gaussian of 0.7 eV and a Lorentzian of 0.4 eV. The hole's lifetime isn't included, and would blur a heavy element's edge much more.

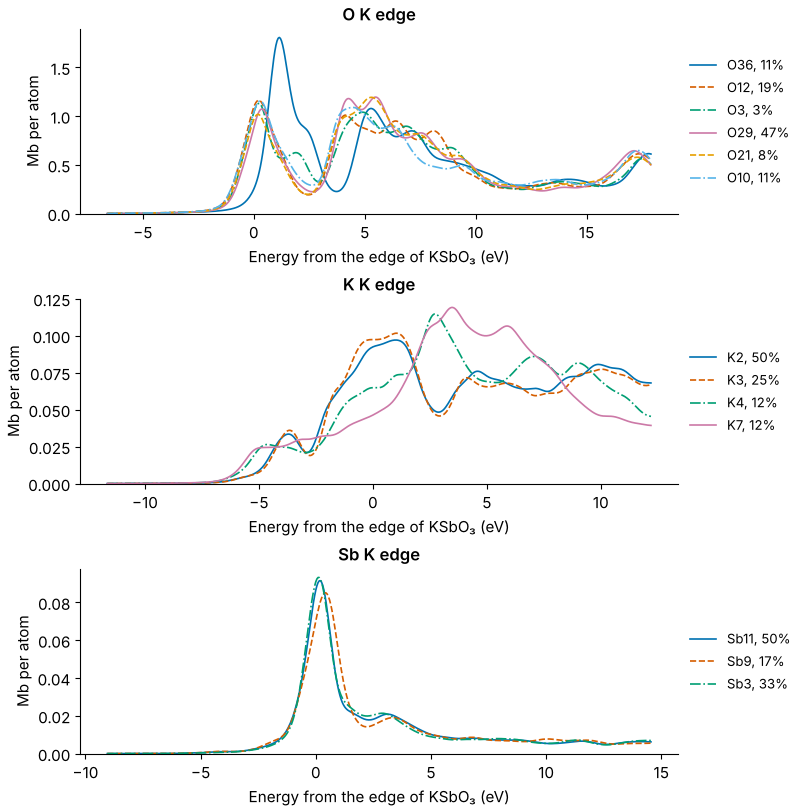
The K edges of single sites of K4TlSb6AuO18 (F1-14), each with the share of the element's atoms that it stands for.

### Wall times

Each is the whole time from the start to the converged result. Like runs can differ several times over from one machine to another.

```
VASP, r²SCAN, ground state, a hole in O3's 1s and its K edge, K4TlSb6AuO18 (F1-14), 60 atoms, 450 eV, 2×2×2 k-points, then 704 bands on 3×3×2: 15.3 min on 16 virtual CPU cores (AMD EPYC)
VASP, r²SCAN, ground state, a hole in O10's 1s and its K edge, K4TlSb6AuO18 (F1-14), 60 atoms, 450 eV, 2×2×2 k-points, then 704 bands on 3×3×2: 8.4 min on 16 virtual CPU cores (AMD EPYC)
VASP, r²SCAN, ground state, a hole in O12's 1s and its K edge, K4TlSb6AuO18 (F1-14), 60 atoms, 450 eV, 2×2×2 k-points, then 704 bands on 3×3×2: 10.9 min on 16 virtual CPU cores (AMD EPYC)
VASP, r²SCAN, ground state, a hole in O21's 1s and its K edge, K4TlSb6AuO18 (F1-14), 60 atoms, 450 eV, 2×2×2 k-points, then 704 bands on 3×3×2: 16.5 min on 16 virtual CPU cores (AMD EPYC)
VASP, r²SCAN, ground state, a hole in O29's 1s and its K edge, K4TlSb6AuO18 (F1-14), 60 atoms, 450 eV, 2×2×2 k-points, then 704 bands on 3×3×2: 15.0 min on 16 virtual CPU cores (AMD EPYC)
VASP, r²SCAN, ground state, a hole in O36's 1s and its K edge, K4TlSb6AuO18 (F1-14), 60 atoms, 450 eV, 2×2×2 k-points, then 704 bands on 3×3×2: 9.9 min on 16 virtual CPU cores (AMD EPYC)
VASP, r²SCAN, ground state, a hole in K2's 1s and its K edge, K4TlSb6AuO18 (F1-14), 60 atoms, 450 eV, 2×2×2 k-points, then 704 bands on 3×3×2: 10.1 min on 16 virtual CPU cores (AMD EPYC)
VASP, r²SCAN, ground state, a hole in K3's 1s and its K edge, K4TlSb6AuO18 (F1-14), 60 atoms, 450 eV, 2×2×2 k-points, then 704 bands on 3×3×2: 10.2 min on 16 virtual CPU cores (AMD EPYC)
VASP, r²SCAN, ground state, a hole in K4's 1s and its K edge, K4TlSb6AuO18 (F1-14), 60 atoms, 450 eV, 2×2×2 k-points, then 704 bands on 3×3×2: 9.2 min on 16 virtual CPU cores (AMD EPYC)
VASP, r²SCAN, ground state, a hole in K7's 1s and its K edge, K4TlSb6AuO18 (F1-14), 60 atoms, 450 eV, 2×2×2 k-points, then 704 bands on 3×3×2: 11.4 min on 16 virtual CPU cores (AMD EPYC)
VASP, r²SCAN, ground state, a hole in Sb3's 1s and its K edge, K4TlSb6AuO18 (F1-14), 60 atoms, 450 eV, 2×2×2 k-points, then 720 bands on 3×3×2: 17.1 min on 16 virtual CPU cores (Intel(R) Xeon(R) Processor)
VASP, r²SCAN, ground state, a hole in Sb9's 1s and its K edge, K4TlSb6AuO18 (F1-14), 60 atoms, 450 eV, 2×2×2 k-points, then 720 bands on 3×3×2: 15.9 min on 16 virtual CPU cores (AMD EPYC)
VASP, r²SCAN, ground state, a hole in Sb11's 1s and its K edge, K4TlSb6AuO18 (F1-14), 60 atoms, 450 eV, 2×2×2 k-points, then 720 bands on 3×3×2: 20.3 min on 16 virtual CPU cores (AMD EPYC)
VASP, r²SCAN, ground state, a hole in O3's 1s and its K edge, K4TlSb6AuO18 (F1-3), 60 atoms, 450 eV, 2×2×2 k-points, then 704 bands on 3×3×2: 8.9 min on 16 virtual CPU cores (AMD EPYC)
VASP, r²SCAN, ground state, a hole in O10's 1s and its K edge, K4TlSb6AuO18 (F1-3), 60 atoms, 450 eV, 2×2×2 k-points, then 704 bands on 3×3×2: 9.6 min on 16 virtual CPU cores (AMD EPYC)
VASP, r²SCAN, ground state, a hole in O15's 1s and its K edge, K4TlSb6AuO18 (F1-3), 60 atoms, 450 eV, 2×2×2 k-points, then 704 bands on 3×3×2: 10.9 min on 16 virtual CPU cores (AMD EPYC)
VASP, r²SCAN, ground state, a hole in O21's 1s and its K edge, K4TlSb6AuO18 (F1-3), 60 atoms, 450 eV, 2×2×2 k-points, then 704 bands on 3×3×2: 11.3 min on 16 virtual CPU cores (AMD EPYC)
VASP, r²SCAN, ground state, a hole in O24's 1s and its K edge, K4TlSb6AuO18 (F1-3), 60 atoms, 450 eV, 2×2×2 k-points, then 704 bands on 3×3×2: 13.6 min on 16 virtual CPU cores (AMD EPYC)
VASP, r²SCAN, ground state, a hole in O33's 1s and its K edge, K4TlSb6AuO18 (F1-3), 60 atoms, 450 eV, 2×2×2 k-points, then 704 bands on 3×3×2: 9.8 min on 16 virtual CPU cores (AMD EPYC)
VASP, r²SCAN, ground state, a hole in O34's 1s and its K edge, K4TlSb6AuO18 (F1-3), 60 atoms, 450 eV, 2×2×2 k-points, then 704 bands on 3×3×2: 8.6 min on 16 virtual CPU cores (AMD EPYC)
VASP, r²SCAN, ground state, a hole in O36's 1s and its K edge, K4TlSb6AuO18 (F1-3), 60 atoms, 450 eV, 2×2×2 k-points, then 704 bands on 3×3×2: 10.0 min on 16 virtual CPU cores (AMD EPYC)
VASP, r²SCAN, ground state, a hole in K1's 1s and its K edge, K4TlSb6AuO18 (F1-3), 60 atoms, 450 eV, 2×2×2 k-points, then 704 bands on 3×3×2: 10.1 min on 16 virtual CPU cores (AMD EPYC)
VASP, r²SCAN, ground state, a hole in K4's 1s and its K edge, K4TlSb6AuO18 (F1-3), 60 atoms, 450 eV, 2×2×2 k-points, then 704 bands on 3×3×2: 14.2 min on 16 virtual CPU cores (AMD EPYC)
VASP, r²SCAN, ground state, a hole in K6's 1s and its K edge, K4TlSb6AuO18 (F1-3), 60 atoms, 450 eV, 2×2×2 k-points, then 704 bands on 3×3×2: 18.8 min on 16 virtual CPU cores (AMD EPYC)
VASP, r²SCAN, ground state, a hole in K7's 1s and its K edge, K4TlSb6AuO18 (F1-3), 60 atoms, 450 eV, 2×2×2 k-points, then 704 bands on 3×3×2: 13.7 min on 16 virtual CPU cores (AMD EPYC)
VASP, r²SCAN, ground state, a hole in Sb7's 1s and its K edge, K4TlSb6AuO18 (F1-3), 60 atoms, 450 eV, 2×2×2 k-points, then 720 bands on 3×3×2: 19.4 min on 16 virtual CPU cores (AMD EPYC)
VASP, r²SCAN, ground state, a hole in Sb8's 1s and its K edge, K4TlSb6AuO18 (F1-3), 60 atoms, 450 eV, 2×2×2 k-points, then 720 bands on 3×3×2: 26.7 min on 16 virtual CPU cores (AMD EPYC)
VASP, r²SCAN, ground state, a hole in Sb9's 1s and its K edge, K4TlSb6AuO18 (F1-3), 60 atoms, 450 eV, 2×2×2 k-points, then 720 bands on 3×3×2: 19.0 min on 16 virtual CPU cores (AMD EPYC)
VASP, r²SCAN, ground state, a hole in O1's 1s and its K edge, KSbO3, 60 atoms, 450 eV, 2×2×2 k-points, then 688 bands on 3×3×3: 17.0 min on 16 virtual CPU cores (AMD EPYC)
VASP, r²SCAN, ground state, a hole in K1's 1s and its K edge, KSbO3, 60 atoms, 450 eV, 2×2×2 k-points, then 688 bands on 3×3×3: 10.8 min on 16 virtual CPU cores (AMD EPYC)
VASP, r²SCAN, ground state, a hole in K2's 1s and its K edge, KSbO3, 60 atoms, 450 eV, 2×2×2 k-points, then 688 bands on 3×3×3: 11.3 min on 16 virtual CPU cores (AMD EPYC)
VASP, r²SCAN, ground state, a hole in Sb1's 1s and its K edge, KSbO3, 60 atoms, 450 eV, 2×2×2 k-points, then 688 bands on 3×3×3: 15.8 min on 16 virtual CPU cores (AMD EPYC)
VASP, r²SCAN, ground state, a hole in O1's 1s and its K edge, KSb5O13, 114 atoms, 450 eV, 3×2×2 k-points, then 1200 bands on 3×3×2: 13.6 min on 60 virtual CPU cores (AMD EPYC)
VASP, r²SCAN, ground state, a hole in O2's 1s and its K edge, KSb5O13, 114 atoms, 450 eV, 3×2×2 k-points, then 1200 bands on 3×3×2: 15.0 min on 60 virtual CPU cores (AMD EPYC)
VASP, r²SCAN, ground state, a hole in O3's 1s and its K edge, KSb5O13, 114 atoms, 450 eV, 3×2×2 k-points, then 1200 bands on 3×3×2: 26.9 min on 60 virtual CPU cores (Intel(R) Xeon(R) Processor)
VASP, r²SCAN, ground state, a hole in O4's 1s and its K edge, KSb5O13, 114 atoms, 450 eV, 3×2×2 k-points, then 1200 bands on 3×3×2: 18.6 min on 60 virtual CPU cores (AMD EPYC)
VASP, r²SCAN, ground state, a hole in K1's 1s and its K edge, KSb5O13, 114 atoms, 450 eV, 3×2×2 k-points, then 1200 bands on 3×3×2: 34.0 min on 60 virtual CPU cores (AMD EPYC)
VASP, r²SCAN, ground state, a hole in Sb2's 1s and its K edge, KSb5O13, 114 atoms, 450 eV, 3×2×2 k-points, then 1200 bands on 3×3×2: 30.0 min on 60 virtual CPU cores (AMD EPYC)
VASP, r²SCAN, ground state, a hole in Sb3's 1s and its K edge, KSb5O13, 114 atoms, 450 eV, 3×2×2 k-points, then 1200 bands on 3×3×2: 19.0 min on 60 virtual CPU cores (AMD EPYC)
VASP, r²SCAN, ground state, a hole in O1's 1s and its K edge, TlSbO4, 48 atoms, 450 eV, 3×3×3 k-points, then 480 bands on 4×3×4: 15.0 min on 16 virtual CPU cores (AMD EPYC)
VASP, r²SCAN, ground state, a hole in O2's 1s and its K edge, TlSbO4, 48 atoms, 450 eV, 3×3×3 k-points, then 480 bands on 4×3×4: 8.5 min on 16 virtual CPU cores (AMD EPYC)
VASP, r²SCAN, ground state, a hole in O3's 1s and its K edge, TlSbO4, 48 atoms, 450 eV, 3×3×3 k-points, then 480 bands on 4×3×4: 15.1 min on 16 virtual CPU cores (AMD EPYC)
VASP, r²SCAN, ground state, a hole in Sb1's 1s and its K edge, TlSbO4, 48 atoms, 450 eV, 3×3×3 k-points, then 480 bands on 4×3×4: 20.6 min on 16 virtual CPU cores (AMD EPYC)
VASP, r²SCAN, ground state, a hole in O1's 1s and its K edge, TlSbO3, 40 atoms, 450 eV, 2×2×2 k-points, then 496 bands on 3×3×3: 8.7 min on 16 virtual CPU cores (AMD EPYC)
VASP, r²SCAN, ground state, a hole in Sb1's 1s and its K edge, TlSbO3, 40 atoms, 450 eV, 2×2×2 k-points, then 512 bands on 3×3×3: 9.8 min on 16 virtual CPU cores (AMD EPYC)
VASP, r²SCAN, ground state, a hole in Au1's 1s and its K edge (the edge failed), Au, 27 atoms, 450 eV, 5×5×5 k-points: 182.2 min on 16 virtual CPU cores (AMD EPYC)
```

## Surface energies, cleavage and equilibrium shape of K₄TlSb₆AuO₁₈, polymorph F1

### Set-up

The slabs are cut from F1-14, the ordering of polymorph F1 that stands for the most weight at 300 K, 64%. Miller indices refer to the conventional P1 cell with a = 9.286, b = 9.311 and c = 12.729 Å, α = 84.0°, β = 77.0° and γ = 60.2°.

A face's energy γ is what it costs to make a unit of its area, found from a slab with two faces: γ = (E_slab − N e_crystal)/2A, where the slab has N atoms and A is the area of one side. It sets which faces a crystal shows, where it cleaves, and how much small particles or thin films pay for their surface.

The many faces and cuts are ranked first in PET-MAD, an open machine-learned potential trained on r²SCAN, with the D3 dispersion correction added. The faces tried are the lattice's densest planes and those whose planes of atoms lie furthest apart. Each is cut between every two planes of atoms, through a plane whose atoms can be shared between the two sides, and along the path that breaks the weakest bonds, which needn't be flat. Every slab has the crystal's own composition. The lowest cuts are relaxed with their middle held, first in their own symmetry and then after a random shake of 0.1 Å.

### The ranking in PET-MAD

| Face | Spacing of lattice planes (Å) | Widest empty space between planes of atoms (Å) | Faces of its kind, with their opposites |
| --- | --- | --- | --- |
| (001) | 12.40 | 1.60 | 2 |
| (010) | 8.08 | 0.57 | 2 |
| (110) | 7.90 | 0.58 | 2 |
| (100) | 7.89 | 0.58 | 2 |
| (101) | 7.36 | 0.53 | 2 |
| (111) | 7.33 | 0.52 | 2 |
| (0 1 −1) | 6.79 | 0.75 | 2 |
| (011) | 6.74 | 0.71 | 2 |
| (1 1 −1) | 6.15 | 0.35 | 2 |
| (1 0 −1) | 6.13 | 0.41 | 2 |
| (123) | 3.26 | 0.83 | 2 |
| (632) | 1.55 | 0.83 | 2 |
| (120) | 4.63 | 0.81 | 2 |
| (211) | 4.60 | 0.80 | 2 |

(632) gave no usable slab, being too large or rejected as below.

For the cuts that were relaxed the program returned the following, with energies in J/m². Each relaxation has at most 90 steps, and a shake is kept only if it gains over 0.02 J/m² and 4%. A result is rejected if an atom moves over 3 Å, atoms come too close, the slab swells by 2.4 Å or its surface energy falls below −0.03 J/m², which may also drop a real reconstruction. Broken bonds are counted for one surface cell, whose area is given. A bond's cutoff is put in the widest gap among that pair's distances in the crystal, between 1.15 and 1.4 times the shortest, which gives 2.58 Å for Au–O, 3.26 Å for K–O, 2.52 Å for Sb–O and 3.35 Å for Tl–O.

| Face | Atoms | Area (Å²) | Like sides | Broken bonds | Largest move (Å) | As cut | Relaxed | Shaken |
| --- | --- | --- | --- | --- | --- | --- | --- | --- |
| (001) | 60 | 75.0 | no | 18 K–O | 0.12 | 0.397 | 0.381 | 0.381 |
| (001) | 120 | 150.0 | no | 12 K–O, 10 Tl–O, 4 Au–O | 2.31 | 0.969 | 0.626 | 0.626 |
| (001) | 60 | 75.0 | no | 18 K–O | 0.33 | 0.899 | 0.762 | 0.762 |
| (001) | 60 | 75.0 | no | 18 K–O | 0.35 | 0.913 | 0.776 | 0.776 |
| (123) | 180 | 285.2 | no | 24 K–O, 12 Sb–O, 2 Au–O, 5 Tl–O | 2.08 | 1.096 | 0.812 | 0.812 |
| (123) | 180 | 285.2 | no | 2 Au–O, 24 K–O, 12 Sb–O, 5 Tl–O | 2.89 | 1.146 | 0.874 | rejected |
| (0 1 −1) | 120 | 136.9 | no | 8 Sb–O, 8 K–O, 4 Tl–O | 2.59 | 1.377 | 0.885 | 0.885 |
| (101) | 120 | 126.4 | no | 8 K–O, 8 Sb–O, 4 Tl–O | 2.21 | 1.513 | 0.919 | 0.919 |
| (111) | 120 | 127.0 | no | 8 K–O, 8 Sb–O, 2 Tl–O | 2.64 | 1.488 | 0.932 | 0.932 |
| (101) | 120 | 126.4 | no | 10 K–O, 8 Sb–O, 2 Tl–O | 1.96 | 1.496 | 0.975 | 0.975 |
| (1 0 −1) | 120 | 151.8 | no | 5 Tl–O, 8 Sb–O, 11 K–O, 1 Au–O | 2.96 | 1.527 | 0.984 | 0.984 |
| (1 1 −1) | 120 | 151.4 | no | 10 Sb–O, 3 Tl–O, 10 K–O | 2.73 | 1.534 | 1.009 | 1.009 |
| (011) | 120 | 138.0 | no | 8 Sb–O, 4 Tl–O, 8 K–O | 2.26 | 1.400 | 1.017 | 1.017 |
| (111) | 120 | 127.0 | no | 2 Tl–O, 12 K–O, 8 Sb–O | 2.78 | 1.565 | 1.025 | rejected |
| (010) | 120 | 115.2 | no | 8 Sb–O, 6 K–O, 1 Tl–O | 1.60 | 1.639 | 1.030 | 1.030 |
| (123) | 180 | 285.2 | no | 12 Sb–O, 41 K–O, 2 Tl–O | 1.18 | 1.179 | 1.030 | 1.030 |
| (123) | 180 | 285.2 | no | 38 K–O, 12 Sb–O, 3 Tl–O | 1.13 | 1.168 | 1.034 | 1.034 |
| (010) | 120 | 115.2 | no | 6 K–O, 8 Sb–O, 1 Tl–O | 1.49 | 1.661 | 1.041 | 1.041 |
| (1 0 −1) | 120 | 151.8 | no | 10 Sb–O, 10 K–O, 3 Tl–O | 2.04 | 1.478 | 1.061 | 1.061 |
| (111) | 120 | 127.0 | no | 8 Sb–O, 3 Tl–O, 10 K–O | 2.14 | 1.605 | 1.064 | 1.064 |
| (011) | 120 | 138.0 | no | 8 Sb–O, 4 Tl–O, 8 K–O | 1.30 | 1.450 | 1.064 | 1.064 |
| (1 1 −1) | 120 | 151.4 | no | 10 Sb–O, 12 K–O, 2 Tl–O | 2.11 | 1.546 | 1.083 | 1.082 |
| (1 0 −1) | 120 | 151.8 | no | 16 K–O, 8 Sb–O, 3 Tl–O | 1.48 | 1.448 | 1.083 | 1.083 |
| (0 1 −1) | 120 | 136.9 | no | 8 Sb–O, 8 K–O, 4 Tl–O | 1.20 | 1.451 | 1.089 | 1.089 |
| (111) | 120 | 127.0 | no | 6 K–O, 8 Sb–O, 2 Tl–O | 1.24 | 1.579 | 1.092 | 1.092 |
| (100) | 120 | 117.9 | no | 8 Sb–O, 4 Tl–O, 5 K–O | 1.54 | 1.731 | 1.093 | 1.093 |
| (110) | 120 | 117.8 | no | 8 Sb–O, 5 K–O, 2 Tl–O | 1.65 | 1.710 | 1.098 | 1.098 |
| (1 1 −1) | 120 | 151.4 | no | 8 Sb–O, 16 K–O, 3 Tl–O | 1.76 | 1.406 | 1.101 | 1.101 |
| (120) | 120 | 201.0 | no | 12 Sb–O, 8 K–O, 3 Tl–O | 2.81 | 1.480 | 1.175 | 1.175 |
| (0 1 −1) | 120 | 136.9 | no | 10 Sb–O, 7 K–O, 4 Tl–O | 1.89 | 1.536 | 1.177 | 1.177 |
| (1 1 −1) | 120 | 151.4 | no | 21 K–O, 8 Sb–O, 2 Tl–O | 1.48 | 1.602 | 1.186 | 1.186 |
| (011) | 120 | 138.0 | no | 10 Sb–O, 10 K–O | 0.91 | 1.521 | 1.195 | 1.195 |
| (101) | 120 | 126.4 | no | 4 Tl–O, 8 Sb–O, 7 K–O | 2.53 | 1.634 | 1.202 | rejected |
| (110) | 120 | 117.8 | no | 2 Tl–O, 8 Sb–O, 9 K–O | 2.47 | 1.826 | 1.204 | rejected |
| (1 0 −1) | 120 | 151.8 | no | 23 K–O, 8 Sb–O, 2 Tl–O | 1.85 | 1.562 | 1.216 (cut to 40 steps, as more were rejected) | rejected |
| (100) | 120 | 117.9 | no | 10 Sb–O, 3 Tl–O, 6 K–O | 1.54 | 1.783 | 1.228 | 1.228 |
| (211) | 120 | 202.5 | no | 12 Sb–O, 8 K–O, 4 Tl–O | 2.01 | 1.490 | 1.247 | 1.247 |
| (010) | 120 | 115.2 | no | 8 K–O, 8 Sb–O, 2 Tl–O | 1.95 | 1.751 | 1.268 | 1.267 |
| (120) | 120 | 201.0 | no | 12 Sb–O, 10 K–O, 2 Tl–O | 2.13 | 1.550 | 1.270 | 1.269 |
| (101) | 120 | 126.4 | no | 8 Sb–O, 9 K–O, 6 Tl–O | 1.89 | 1.758 | 1.273 (cut to 40 steps, as more were rejected) | rejected |
| (120) | 120 | 201.0 | no | 12 Sb–O, 11 K–O, 2 Tl–O | 1.92 | 1.586 | 1.295 | 1.295 |
| (100) | 120 | 117.9 | no | 2 Tl–O, 8 Sb–O, 7 K–O | 2.19 | 1.855 | 1.295 | 1.295 |
| (211) | 120 | 202.5 | no | 12 Sb–O, 10 K–O, 4 Tl–O | 1.55 | 1.595 | 1.307 | 1.307 |
| (0 1 −1) | 120 | 136.9 | no | 14 K–O, 8 Sb–O, 5 Tl–O | 2.20 | 1.620 | 1.315 | 1.315 |
| (100) | 120 | 117.9 | no | 5 K–O, 8 Sb–O, 2 Tl–O | 2.45 | 1.775 | 1.318 (cut to 40 steps, as more were rejected) | rejected |
| (011) | 120 | 138.0 | no | 8 Sb–O, 16 K–O, 2 Tl–O | 2.02 | 1.706 | 1.334 | 1.334 |
| (211) | 120 | 202.5 | no | 18 K–O, 12 Sb–O, 5 Tl–O | 2.50 | 1.698 | 1.351 (cut to 40 steps, as more were rejected) | rejected |
| (010) | 120 | 115.2 | no | 4 K–O, 8 Sb–O, 2 Tl–O | 1.59 | 1.797 | 1.392 | 1.392 |
| (110) | 120 | 117.8 | no | 8 Sb–O, 8 K–O, 1 Tl–O | 1.18 | 1.849 | 1.432 | 1.432 |
| (110) | 120 | 117.8 | no | 2 Tl–O, 8 Sb–O, 7 K–O | 1.76 | 1.894 | 1.442 | 1.442 |

A face's best cut is its lowest, though a tie within 5% goes to one with like sides, and then to the one with fewest atoms. The whole ranking took 23 minutes on a machine with 16 CPU cores.

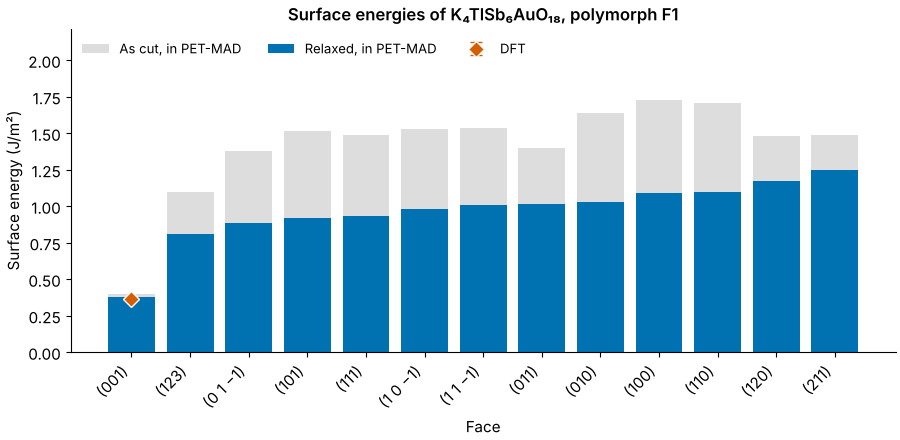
The energy of each face's best cut, before and after relaxing in PET-MAD, and in DFT for the faces that were run there, with their numerical errors where those are larger than the markers.

### The equilibrium shape

By Wulff's construction, the shape of least surface energy for its volume has each face at a distance from the centre in proportion to its γ. A face whose plane lies outside the others' doesn't appear. Where a slab's sides differ, both get their mean energy.

| Face | γ (J/m²) | Share of the area |
| --- | --- | --- |
| (001) | 0.381 | 48% |
| (123) | 0.812 | 6% |
| (0 1 −1) | 0.885 | 9% |
| (101) | 0.919 | 12% |
| (111) | 0.932 | 9% |
| (1 0 −1) | 0.984 | 3% |
| (1 1 −1) | 1.009 | 2% |
| (011) | 1.017 | 1% |
| (010) | 1.030 | 5% |
| (100) | 1.093 | 2% |
| (110) | 1.098 | 3% |
| (120) | 1.175 | under 1% |
| (211) | 1.247 | none |

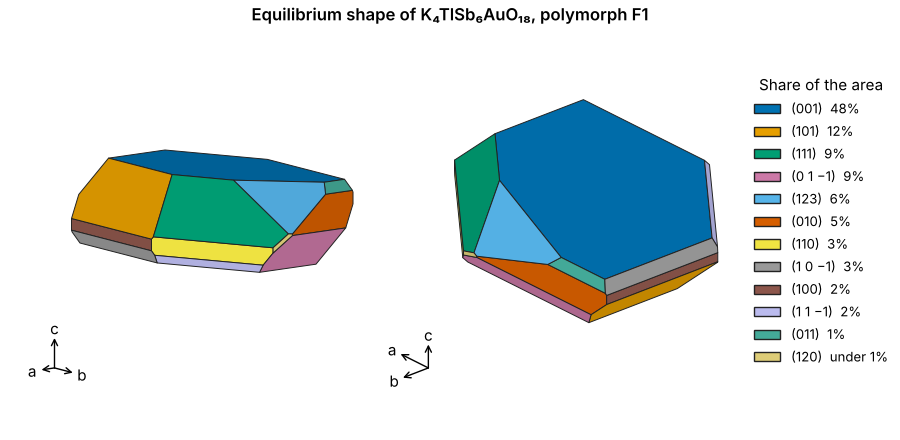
The equilibrium shape by Wulff's construction from PET-MAD's surface energies, seen from two directions. Faces that symmetry makes equal share a colour with their opposites, and the arrows are the cell's edges. It lacks (632), which gave no usable slab.

The mean over the area is Σ share × γ = 0.673 J/m², and the faces' spread about it is 42% of that. With the distances in units of γ, the shape has an area of 11.22 and a volume of 2.518, so its shape factor A/V^(2/3) is 6.06, against (36π)^(1/3) = 4.84 for a sphere. The crystal has 15.51 Å³ an atom, so a particle whose volume is that of a cube of side L has a surface energy per atom of 42.02 meV/Å² × 6.06 × 15.51 Å³/L, which is 79 meV for 5 nm, 20 meV for 20 nm and 4 meV for 100 nm.

### Slabs in DFT

The face (001) is calculated in r²SCAN+rVV10, in VASP with a 600 eV cutoff. Each run starts from PET-MAD's slab. After each DFT point, the next geometry is the least of PET-MAD's energy with its slope corrected to DFT's forces, within 0.2 Å.

#### The (001) face

The slab has 60 atoms in 1 repeat of the crystal, and as cut is 11.5 Å thick between its outermost atoms, with 15.6 Å of vacuum. Its surface cell is 9.286 by 9.311 Å at 60.2°, with an area of 75.02 Å², and its k-mesh is 3×3×1. The cut breaks 18 K–O bonds in each surface cell. For speed the projectors are applied in real space, here and in the crystal's run. Its two sides differ, so a dipole correction is applied, and the energy is the mean of the two. The 24 atoms nearest the middle are held.

The crystal itself is calculated first, in a cell with the same surface vectors and a 3×3×2 mesh, so that errors of the mesh cancel. VASP printed:

```
  FREE ENERGIE OF THE ION-ELECTRON SYSTEM (eV)
  ---------------------------------------------------
  free  energy   TOTEN  =      -878.06562312 eV

  energy  without entropy=     -878.06562312  energy(sigma->0) =     -878.06562312

 POSITION                                       TOTAL-FORCE (eV/Angst)
 -----------------------------------------------------------------------------------
      7.56106      6.94347      9.18581        -0.001711     -0.000947     -0.002189
     11.09568      1.54587      9.15580        -0.002557     -0.001885     -0.003701
     13.98123      7.34960      9.13724         0.000826      0.005259     -0.004130
      9.65403      0.98695      3.14340         0.000934     -0.000519     -0.000385
     10.60399      3.66630      3.16711        -0.001189     -0.004582      0.000602
      7.83304      3.14445      3.21271         0.000561      0.000769     -0.001143
      2.88689      0.96665      6.91112         0.002279     -0.002710      0.000330
      6.55505      6.34882      6.96074         0.001789      0.003250     -0.003213
      9.32251      0.44419      6.88836         0.001950      0.001225     -0.000138
      9.58372      4.27594      0.91630         0.006279      0.000392      0.008208
      1.37988      1.57618      0.88063         0.000461      0.000378      0.002865
      7.78267      2.01652      0.94391        -0.000470     -0.004047      0.005283
      7.53899      1.55040      9.20289         0.001433     -0.001893     -0.001418
      6.47077      4.23287      9.18731         0.004241     -0.002632     -0.001555
      4.70923      2.00317      9.20767         0.001987     -0.001671     -0.000862
      5.00247      3.70813      3.21102         0.001385     -0.001741     -0.000005
      5.92158      6.38235      3.04685        -0.000548      0.004774      0.003220
     12.46155      5.86958      3.13783         0.002370     -0.002910      0.001997
      7.46902      3.66555      6.90842        -0.004203      0.000751     -0.001929
      6.54551      0.96106      6.91436         0.000503      0.003416     -0.002810
      4.67831      3.12088      6.90830        -0.000589     -0.000924      0.000920
      4.91982      6.95225      0.81699        -0.001001      0.001448      0.003399
      5.99983      4.21968      0.93272        -0.007608      0.000689      0.007024
      3.13199      4.62624      0.90782         0.004582     -0.004994      0.006284
     12.20914      4.29187      9.11344        -0.000313     -0.001354     -0.005945
     11.08777      6.92233      9.17791        -0.006209      0.003997     -0.003572
      9.35578      4.63148      9.12472        -0.003193     -0.003477     -0.010392
      9.62504      6.37578      3.14330        -0.003047      0.003000     -0.000051
      5.92829      0.97254      3.21375         0.000624      0.001093      0.000858
      3.17716      0.40223      3.07337         0.000452      0.000565     -0.000384
     12.09225      6.40499      6.93576        -0.003332     -0.000155     -0.001681
     11.21485      3.62519      6.87980        -0.000874     -0.004980     -0.000273
      9.29946      5.82009      6.88175        -0.002464     -0.000182     -0.000614
      4.98852      1.57254      0.92423        -0.003156      0.000183      0.001846
     10.69751      6.95853      0.89862         0.004097      0.004272      0.005841
      7.80028      7.38705      0.80165         0.000820     -0.000748      0.001359
      3.15386      2.52923      4.57170        -0.000329     -0.000538     -0.003233
      9.32283      2.61673      5.48158         0.000745      0.000638      0.000227
      4.66123      5.27664      5.51956        -0.002648     -0.002198      0.000596
      6.06121      2.40240     11.60143         0.000668      0.000889     -0.001499
      7.74288      5.32390      4.55404         0.002775     -0.001105     -0.004450
      9.35164      7.96337      5.48255        -0.000329      0.000137     -0.000042
      9.54990      0.78563     11.30052        -0.004836      0.007442     -0.001942
     12.45122      7.99278      4.57594        -0.001789      0.000191     -0.006328
      6.25881      2.60588      2.11562         0.002085      0.001657     -0.006143
     15.52057      8.00945      8.00605        -0.003136      0.001027      0.003994
      9.35997      2.61296      1.99589         0.000460      0.005930     -0.005170
      7.78815     -0.06153      8.07912         0.001615     -0.005276     -0.002975
     10.89294      5.29594      2.03414        -0.003356     -0.003345     -0.004107
      6.22789      2.58030      8.04630         0.000485      0.000676      0.004235
      4.67541      5.25644      1.96659        -0.003881     -0.001440     -0.002647
     12.44694      2.57513      8.10535        -0.004535      0.006822      0.006449
      6.22296      8.02468      1.97272         0.003137      0.000700     -0.000127
     10.86300      5.24205      7.97344         0.003685     -0.005423      0.006325
      9.39470      7.98346      1.97419         0.000419     -0.002197     -0.002511
      7.78961      5.23900      8.08626         0.006339     -0.005741      0.005301
      7.70560      6.90865     11.20081         0.000504      0.001173      0.002110
     10.80267      7.09076     11.18112         0.002637     -0.003169      0.003960
     10.57817      4.10959     11.46090         0.000070      0.002555      0.000704
     13.96668      5.37080     10.74451         0.004103      0.007483      0.003624
 -----------------------------------------------------------------------------------
    total drift:                               -0.000413      0.022346     -0.006133
```

Its 60 atoms have −878.0656 eV, or −14.63443 eV each, and its largest force is 0.011 eV/Å. Those leftover forces are taken off the slab's, and the work that they do is added back to its energy, so that only the face moves the atoms.

The slab's point 1:

```
       N       E                     dE             d eps       ncg     rms          rms(c)
DAV:   1    -0.874820180412E+03   -0.87482E+03   -0.13393E+01  6448   0.382E+01    0.482E+00
DAV:   2    -0.874865629041E+03   -0.45449E-01   -0.27145E+00  6432   0.152E+01    0.457E+00
DAV:   3    -0.874815057103E+03    0.50572E-01   -0.38480E-01  6720   0.490E+00    0.435E+00
DAV:   4    -0.874639342595E+03    0.17571E+00   -0.23284E-01  6664   0.736E+00    0.270E+00
DAV:   5    -0.874623076873E+03    0.16266E-01   -0.55313E-01  6712   0.562E+00    0.202E+00
DAV:   6    -0.874677850725E+03   -0.54774E-01   -0.20915E-01  6616   0.239E+00    0.295E+00
DAV:   7    -0.874608543241E+03    0.69307E-01   -0.76774E-02  6184   0.394E+00    0.193E+00
DAV:   8    -0.874592057247E+03    0.16486E-01   -0.74516E-02  6688   0.125E+00    0.112E+00
DAV:   9    -0.874592023301E+03    0.33946E-04   -0.94838E-03  6712   0.708E-01    0.116E+00
DAV:  10    -0.874590702141E+03    0.13212E-02   -0.51322E-03  6096   0.524E-01    0.109E+00
DAV:  11    -0.874590431184E+03    0.27096E-03   -0.15725E-02  6072   0.796E-01    0.974E-01
DAV:  12    -0.874588976549E+03    0.14546E-02   -0.18309E-02  5968   0.124E+00    0.799E-01
DAV:  13    -0.874590594527E+03   -0.16180E-02   -0.93697E-03  6560   0.670E-01    0.684E-01
DAV:  14    -0.874591739994E+03   -0.11455E-02   -0.97184E-03  6016   0.625E-01    0.492E-01
DAV:  15    -0.874592083595E+03   -0.34360E-03   -0.26870E-03  5584   0.457E-01    0.398E-01
DAV:  16    -0.874592807922E+03   -0.72433E-03   -0.22510E-03  5816   0.285E-01    0.315E-01
DAV:  17    -0.874594464134E+03   -0.16562E-02   -0.69744E-04  5416   0.163E-01    0.282E-01
DAV:  18    -0.874596756705E+03   -0.22926E-02   -0.24545E-03  5488   0.462E-01    0.102E-01
DAV:  19    -0.874597047601E+03   -0.29090E-03   -0.17647E-03  5896   0.260E-01    0.101E-01
DAV:  20    -0.874597460283E+03   -0.41268E-03   -0.24630E-04  4056   0.107E-01    0.982E-02
DAV:  21    -0.874597981102E+03   -0.52082E-03   -0.22979E-04  4120   0.148E-01    0.586E-02
DAV:  22    -0.874598413284E+03   -0.43218E-03   -0.20423E-04  4008   0.111E-01    0.291E-02
DAV:  23    -0.874598585062E+03   -0.17178E-03   -0.12846E-04  3752   0.804E-02    0.193E-02
DAV:  24    -0.874598681649E+03   -0.96587E-04   -0.63318E-05  3096   0.812E-02    0.125E-02
DAV:  25    -0.874598717404E+03   -0.35755E-04   -0.84316E-05  3232   0.746E-02    0.116E-02
DAV:  26    -0.874598736638E+03   -0.19235E-04   -0.23729E-05  2760   0.702E-02    0.112E-02
DAV:  27    -0.874598760616E+03   -0.23978E-04   -0.29352E-05  2776   0.731E-02    0.164E-02
DAV:  28    -0.874598774019E+03   -0.13403E-04   -0.19007E-05  2760   0.611E-02
   1 F= -.87459877E+03 E0= -.87459877E+03  d E =-.248702E-27

  FREE ENERGIE OF THE ION-ELECTRON SYSTEM (eV)
  ---------------------------------------------------
  free  energy   TOTEN  =      -874.59877402 eV

  energy  without entropy=     -874.59877402  energy(sigma->0) =     -874.59877402

 dipolmoment           0.000000      0.000000      0.040207 electrons x Angstroem

 POSITION                                       TOTAL-FORCE (eV/Angst)
 -----------------------------------------------------------------------------------
     11.20558      3.63656      9.18114        -0.030120     -0.029686     -0.081751
      9.31301      5.83118      9.18722        -0.032685      0.039507     -0.102135
      9.33835      0.44153      9.18956        -0.026015      0.039987     -0.096623
      4.69278      3.12458      9.21279        -0.029124      0.028628     -0.093626
      7.47096      3.64824      9.21409         0.053721      0.013523     -0.096758
      2.88352      0.95620      9.21551         0.055255     -0.007379     -0.090719
      6.53764      0.97003      9.21560        -0.021058     -0.034306     -0.088170
     12.09028      6.39565      9.23725         0.040520      0.004013     -0.075360
      6.55102      6.35451      9.26582        -0.012732     -0.025617     -0.071458
      2.92291      4.29187     11.41186         0.096587     -0.133257     -0.019966
      9.35578      4.63148     11.42314        -0.185872     -0.006511     -0.023296
      4.69501      7.34960     11.43566        -0.147173     -0.005259     -0.019028
      1.80946      1.54587     11.45423         0.076874      0.150452     -0.009129
     11.08777      6.92233     11.47633         0.072847      0.133472     -0.024440
      7.56106      6.94347     11.48423         0.080532     -0.109020      0.023761
      6.47077      4.23287     11.48573         0.100119      0.148278     -0.045881
      7.53899      1.55040     11.50131         0.097747     -0.179383     -0.049225
      4.70923      2.00317     11.50610        -0.191683     -0.008782     -0.012810
     10.65868      7.28370     15.50315         0.137442     -0.031504     -0.068460
      7.77822      6.84891     15.51849        -0.101235     -0.103827     -0.081193
      4.23828      1.47283     15.58213        -0.067222      0.172986     -0.016294
      4.26968      6.85518     15.60012        -0.086337      0.189002     -0.004061
      5.99039      4.52289     15.60932         0.186070     -0.037745     -0.016681
      3.15589      4.17259     15.61780        -0.104781     -0.177903      0.034475
      7.84692      1.46920     15.62573        -0.063113     -0.147336      0.056284
      8.85823      4.11633     15.63423        -0.080458      0.117104      0.027649
      1.35484      1.91317     15.64541         0.175035      0.007671      0.044844
      8.79338      6.28235     17.73473         0.007004     -0.017476      0.028093
      6.02393      0.29472     17.76847         0.011099      0.023028      0.036867
      6.02381      5.77551     17.82853         0.017159      0.042202      0.073763
     12.48873      6.26059     17.83969        -0.039692      0.017862      0.061835
      3.23474      0.86585     17.83920        -0.035291      0.008295      0.054888
      4.18657      3.57320     17.86246         0.018860     -0.052588      0.070903
      7.86743      3.59454     17.91060        -0.043058      0.004033      0.071559
     10.68314      3.03320     17.91972         0.014509      0.032234      0.055411
      8.78744      0.88087     17.91905         0.018447     -0.039511      0.065035
      9.32072      2.59487      7.86580         0.003927     -0.002518      0.201400
      9.34146      7.98047      7.85566         0.004610     -0.002416      0.209592
      4.67730      5.28292      7.93137         0.002694     -0.001599      0.199634
      9.54990      0.78563     13.59894        -0.016704     -0.000827     -0.000370
      6.06121      2.40240     13.89985        -0.003891     -0.000746      0.011796
     10.59958      5.22845     19.14821         0.011348     -0.005635     -0.169210
      6.01283      2.41665     19.15209        -0.005738     -0.010580     -0.160367
      6.01998      7.89445     19.19467         0.010549     -0.005149     -0.176154
     10.86386      5.24709     10.28966         0.002050     -0.042059      0.068456
      6.23864      8.00624     10.32300        -0.020754      0.035492      0.072803
      6.22849      2.57906     10.36278         0.015348      0.002554      0.081264
     12.42027      8.01807     10.35372        -0.000664      0.003234      0.066008
      7.79188      5.23838     10.36384         0.017518     -0.034101      0.050271
      3.16083      2.57507     10.38187        -0.027014      0.016471      0.063504
      7.53323      5.15169     16.68692        -0.000761     -0.021048      0.003987
      9.08269      7.91612     16.64934        -0.003346      0.044215      0.027820
     12.25498      7.88025     16.69745         0.008913     -0.009163      0.004675
      2.93294      2.50734     16.72152        -0.001956      0.019035     -0.019778
      4.46575      5.19402     16.71747        -0.009275     -0.013094     -0.025935
      9.11844      2.50151     16.80371         0.016043      0.023449     -0.062865
     10.80267      7.09076     13.47954         0.025463      0.002580      0.012422
      7.70560      6.90865     13.49923        -0.005724     -0.018063      0.001588
      4.68045      5.37080     13.04294         0.002208      0.005769     -0.000784
     10.57817      4.10959     13.75933         0.012981     -0.010988      0.021941
 -----------------------------------------------------------------------------------
    total drift:                                0.004495     -0.003689     -0.037465
```

The slab's point 2, which is its lowest:

```
       N       E                     dE             d eps       ncg     rms          rms(c)
DAV:   1    -0.870010564461E+03   -0.87001E+03   -0.19190E+02  4216   0.407E+01    0.616E+00
DAV:   2    -0.874270423053E+03   -0.42599E+01   -0.43225E+01  6544   0.347E+01    0.218E+00
DAV:   3    -0.874608901269E+03   -0.33848E+00   -0.26989E+00  6056   0.651E+00    0.122E+00
DAV:   4    -0.874639395096E+03   -0.30494E-01   -0.41758E-01  6184   0.336E+00    0.115E+00
DAV:   5    -0.874634993259E+03    0.44018E-02   -0.49564E-02  6512   0.950E-01    0.105E+00
DAV:   6    -0.874629932405E+03    0.50609E-02   -0.16081E-02  5776   0.660E-01    0.866E-01
DAV:   7    -0.874626181414E+03    0.37510E-02   -0.18206E-02  5416   0.548E-01    0.482E-01
DAV:   8    -0.874629006983E+03   -0.28256E-02   -0.34498E-02  6024   0.597E-01    0.360E-01
DAV:   9    -0.874629234421E+03   -0.22744E-03   -0.68495E-03  6440   0.367E-01    0.179E-01
DAV:  10    -0.874629100711E+03    0.13371E-03   -0.23556E-03  5232   0.223E-01    0.312E-01
DAV:  11    -0.874629262955E+03   -0.16224E-03   -0.52774E-04  5416   0.135E-01    0.230E-01
DAV:  12    -0.874629411902E+03   -0.14895E-03   -0.30839E-04  4056   0.980E-02    0.117E-01
DAV:  13    -0.874629738837E+03   -0.32693E-03   -0.60471E-04  4064   0.144E-01    0.211E-01
DAV:  14    -0.874629572861E+03    0.16598E-03   -0.22250E-04  3248   0.107E-01    0.158E-01
DAV:  15    -0.874629485543E+03    0.87318E-04   -0.93040E-05  3088   0.709E-02    0.109E-01
DAV:  16    -0.874629455449E+03    0.30095E-04   -0.89767E-05  2992   0.698E-02    0.713E-02
DAV:  17    -0.874629457911E+03   -0.24620E-05   -0.62288E-05  2848   0.584E-02
   1 F= -.87462946E+03 E0= -.87462946E+03  d E =-.348012E-21

  FREE ENERGIE OF THE ION-ELECTRON SYSTEM (eV)
  ---------------------------------------------------
  free  energy   TOTEN  =      -874.62945791 eV

  energy  without entropy=     -874.62945791  energy(sigma->0) =     -874.62945791

 dipolmoment           0.000000      0.000000      0.014932 electrons x Angstroem

 POSITION                                       TOTAL-FORCE (eV/Angst)
 -----------------------------------------------------------------------------------
     11.21445      3.64093      9.17718        -0.000842     -0.003076      0.014026
      9.31170      5.81721      9.18000         0.002423      0.006005      0.019661
      9.33628      0.42944      9.18472         0.006638      0.007286      0.013858
      4.69142      3.11062      9.20690         0.001467      0.004756      0.017866
      7.46201      3.65587      9.20877        -0.002360     -0.003996      0.014721
      2.87398      0.96314      9.21025         0.005244     -0.006611      0.017076
      6.54958      0.97576      9.21125        -0.005602      0.003824      0.010848
     12.08091      6.40167      9.23451        -0.002025     -0.004225      0.007887
      6.56251      6.36067      9.26298        -0.002927      0.002627      0.004429
      2.92291      4.29187     11.41186         0.108808     -0.124386     -0.007305
      9.35578      4.63148     11.42314        -0.180273     -0.021982     -0.002780
      4.69501      7.34960     11.43566        -0.141227     -0.019484      0.004216
      1.80946      1.54587     11.45423         0.059625      0.167024      0.014988
     11.08777      6.92233     11.47633         0.051103      0.127666     -0.005608
      7.56106      6.94347     11.48423         0.089127     -0.099219      0.042114
      6.47077      4.23287     11.48573         0.089338      0.151171     -0.036521
      7.53899      1.55040     11.50131         0.108662     -0.160524     -0.019700
      4.70923      2.00317     11.50610        -0.187857     -0.014923     -0.001749
     10.65868      7.28370     15.50315         0.134802     -0.033268     -0.067612
      7.77822      6.84891     15.51849        -0.105894     -0.098245     -0.083291
      4.23828      1.47283     15.58213        -0.066672      0.195360     -0.023365
      4.26968      6.85518     15.60012        -0.073581      0.176191     -0.004697
      5.99039      4.52289     15.60932         0.175627     -0.046047     -0.010031
      3.15589      4.17259     15.61780        -0.104598     -0.156438      0.035898
      7.84692      1.46920     15.62573        -0.068711     -0.138352      0.054759
      8.85823      4.11633     15.63423        -0.078659      0.128932      0.029154
      1.35484      1.91317     15.64541         0.177051     -0.000612      0.040092
      8.78392      6.28742     17.73666         0.003830      0.001506     -0.004148
      6.02442      0.28468     17.77017         0.001025      0.003352     -0.003990
      6.02397      5.76864     17.83257         0.001301     -0.008300     -0.011476
     12.49729      6.26673     17.84468        -0.002667     -0.001841     -0.015761
      3.24306      0.87379     17.84357        -0.001118     -0.003470     -0.013878
      4.17945      3.57587     17.86678         0.001521      0.000633     -0.012135
      7.87299      3.59982     17.91492         0.002913     -0.006001     -0.011678
     10.68356      3.02622     17.92215        -0.000401      0.000678     -0.010660
      8.78018      0.88434     17.92226         0.003459      0.004507     -0.007127
      9.32161      2.59267      7.92722         0.000553      0.000932     -0.007463
      9.34450      7.97806      7.91990        -0.000534     -0.001277     -0.009812
      4.68039      5.28526      7.99812        -0.002946     -0.001187     -0.006637
      9.54990      0.78563     13.59894        -0.016591     -0.002839      0.000850
      6.06121      2.40240     13.89985        -0.005472     -0.001868      0.007403
     10.60150      5.22871     19.09556         0.001567     -0.000695      0.003322
      6.01186      2.41056     19.10144        -0.000822     -0.002813      0.002776
      6.02451      7.89331     19.14305        -0.001187      0.002201     -0.000325
     10.86340      5.24564     10.28923         0.001793     -0.000853     -0.020513
      6.23787      8.00778     10.32309        -0.001735      0.003630     -0.020346
      6.22889      2.57939     10.36280        -0.001025      0.000219     -0.022063
     12.41993      8.01792     10.35568         0.000792     -0.002872     -0.031539
      7.79248      5.23799     10.36404         0.006735     -0.003130     -0.015888
      3.16044      2.57529     10.38212        -0.001924      0.003434     -0.017965
      7.53265      5.15107     16.68801        -0.006297     -0.000099      0.014110
      9.08193      7.91804     16.65055         0.001737     -0.001633      0.017263
     12.25597      7.88010     16.69788        -0.001221     -0.003566      0.015462
      2.93254      2.50875     16.72150        -0.000153      0.004452      0.014901
      4.46583      5.19371     16.71894        -0.003302     -0.003709      0.018091
      9.11843      2.50238     16.80324        -0.001312     -0.001827      0.022807
     10.80267      7.09076     13.47954         0.022338      0.003600      0.017516
      7.70560      6.90865     13.49923        -0.005783     -0.015480      0.002234
      4.68045      5.37080     13.04294         0.002589      0.006290      0.011898
     10.57817      4.10959     13.75933         0.013648     -0.011428      0.015836
 -----------------------------------------------------------------------------------
    total drift:                               -0.000506     -0.010400     -0.034432
```

The whole job in r²SCAN+rVV10, with the crystal's run, took 117 minutes on a machine with 16 CPU cores. For each point the relaxation's driver returned the following. Its force is the largest on a free atom, after the crystal's are taken off.

| Point | Energy (eV) | Work added back (eV) | Largest force (eV/Å) | Surface energy (J/m²) | Expected further fall (J/m²) | Electronic cycles |
| --- | --- | --- | --- | --- | --- | --- |
| 1 | −874.5988 | 0.0011 | 0.210 | 0.3703 | 0.0035 | 28 |
| 2 | −874.6295 | 0.0020 | 0.029 | 0.3671 | 0.0000 | 17 |

At the lowest point, γ = (E_slab + W − N e_crystal)/2A = (−874.6295 + (0.0020) − 60 × (−14.63443))/(2 × 75.02) = 0.02291 eV/Å², or 0.367 J/m². PET-MAD gave 0.381. The largest force on a held atom is 0.21 eV/Å. The relaxation ends here, since the forces on free atoms are under 0.04 eV/Å.

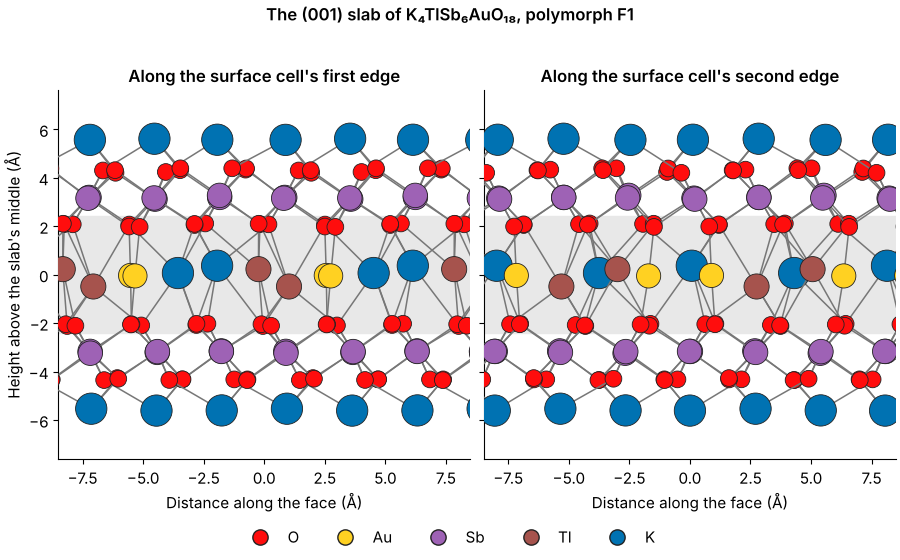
The (001) slab at its lowest point in DFT, seen edge on from two directions, with vacuum above and below. The grey band spans the atoms that were held where the crystal has them.

To test the thickness, the same cut is relaxed in PET-MAD with more repeats and a deeper skin of free atoms, in the cut's own symmetry. It returned:

| Atoms | Thickness (Å) | Energy (eV) | Crystal's energy per atom (eV) | γ (J/m²) |
| --- | --- | --- | --- | --- |
| 60 | 11.50 | −374.4186 | −6.299822 | 0.3813 |
| 120 | 23.90 | −752.4382 | −6.299822 | 0.3781 |
| 180 | 36.30 | −1130.4290 | −6.299822 | 0.3779 |

To test the mesh, the first point is run again on 4×4×1, with the crystal on 4×4×2. The crystal's energy and then the slab's:

```
  FREE ENERGIE OF THE ION-ELECTRON SYSTEM (eV)
  ---------------------------------------------------
  free  energy   TOTEN  =      -878.06557000 eV

  energy  without entropy=     -878.06557000  energy(sigma->0) =     -878.06557000

  FREE ENERGIE OF THE ION-ELECTRON SYSTEM (eV)
  ---------------------------------------------------
  free  energy   TOTEN  =      -874.59834567 eV

  energy  without entropy=     -874.59834567  energy(sigma->0) =     -874.59834567
```

With 0.0014 eV of work added back, they give 0.3704 J/m² against 0.3703, a change of +0.0001.

Once relaxed it has K outermost. The atom that moved most is K 39, by 0.18 Å. The atoms are numbered in the order of VASP's output. In the table x and y lie in the face and z is the height above the slab's middle, all in Å. The move is from the atom's place in the crystal, and a positive outward move is away from the middle. Neighbours are counted out to the bonds' cutoffs.

| Atom | x | y | z | Move | Outward | Neighbours in the crystal, as cut and relaxed |
| --- | --- | --- | --- | --- | --- | --- |
| O 1 | 11.214 | 3.641 | −4.352 | 0.016 | +0.001 | 4, 3, 3 |
| O 2 | 9.312 | 5.817 | −4.349 | 0.013 | 0.000 | 4, 3, 3 |
| O 3 | 9.336 | 0.429 | −4.344 | 0.020 | +0.002 | 4, 3, 3 |
| O 4 | 4.691 | 3.111 | −4.322 | 0.017 | 0.000 | 4, 3, 3 |
| O 5 | 7.462 | 3.656 | −4.320 | 0.012 | −0.002 | 4, 3, 3 |
| O 6 | 2.874 | 0.963 | −4.318 | 0.013 | −0.001 | 4, 3, 3 |
| O 7 | 6.550 | 0.976 | −4.317 | 0.015 | +0.002 | 4, 3, 3 |
| O 8 | 12.081 | 6.402 | −4.294 | 0.012 | 0.000 | 4, 3, 3 |
| O 9 | 6.563 | 6.361 | −4.266 | 0.015 | −0.004 | 4, 3, 3 |
| O 10 | 2.923 | 4.292 | −2.117 | held |  | 4, 4, 4 |
| O 11 | 9.356 | 4.631 | −2.106 | held |  | 3, 3, 3 |
| O 12 | 4.695 | 7.350 | −2.093 | held |  | 4, 4, 4 |
| O 13 | 1.809 | 1.546 | −2.074 | held |  | 3, 3, 3 |
| O 14 | 11.088 | 6.922 | −2.052 | held |  | 3, 3, 3 |
| O 15 | 7.561 | 6.943 | −2.044 | held |  | 3, 3, 3 |
| O 16 | 6.471 | 4.233 | −2.043 | held |  | 4, 4, 4 |
| O 17 | 7.539 | 1.550 | −2.027 | held |  | 4, 4, 4 |
| O 18 | 4.709 | 2.003 | −2.023 | held |  | 3, 3, 3 |
| O 19 | 10.659 | 7.284 | 1.974 | held |  | 3, 3, 3 |
| O 20 | 7.778 | 6.849 | 1.990 | held |  | 3, 3, 3 |
| O 21 | 4.238 | 1.473 | 2.053 | held |  | 3, 3, 3 |
| O 22 | 4.270 | 6.855 | 2.071 | held |  | 4, 4, 4 |
| O 23 | 5.990 | 4.523 | 2.081 | held |  | 4, 4, 4 |
| O 24 | 3.156 | 4.173 | 2.089 | held |  | 4, 4, 4 |
| O 25 | 7.847 | 1.469 | 2.097 | held |  | 4, 4, 4 |
| O 26 | 8.858 | 4.116 | 2.106 | held |  | 3, 3, 3 |
| O 27 | 1.355 | 1.913 | 2.117 | held |  | 4, 4, 4 |
| O 28 | 8.784 | 6.287 | 4.208 | 0.015 | −0.012 | 4, 3, 3 |
| O 29 | 6.024 | 0.285 | 4.241 | 0.019 | −0.005 | 4, 3, 3 |
| O 30 | 6.024 | 5.769 | 4.304 | 0.012 | −0.007 | 4, 3, 3 |
| O 31 | 12.497 | 6.267 | 4.316 | 0.015 | 0.000 | 4, 3, 3 |
| O 32 | 3.243 | 0.874 | 4.315 | 0.020 | −0.001 | 4, 3, 3 |
| O 33 | 4.179 | 3.576 | 4.338 | 0.013 | −0.002 | 4, 3, 3 |
| O 34 | 7.873 | 3.600 | 4.386 | 0.013 | +0.002 | 4, 3, 3 |
| O 35 | 10.684 | 3.026 | 4.393 | 0.019 | +0.008 | 4, 3, 3 |
| O 36 | 8.780 | 0.884 | 4.394 | 0.018 | +0.007 | 4, 3, 3 |
| K 37 | 9.322 | 2.593 | −5.602 | 0.149 | −0.147 | 6, 3, 3 |
| K 38 | 9.345 | 7.978 | −5.609 | 0.140 | −0.139 | 6, 3, 3 |
| K 39 | 4.680 | 5.285 | −5.531 | 0.181 | −0.180 | 6, 3, 3 |
| K 40 | 9.550 | 0.786 | 0.070 | held |  | 6, 6, 6 |
| K 41 | 6.061 | 2.402 | 0.371 | held |  | 6, 6, 6 |
| K 42 | 10.601 | 5.229 | 5.567 | 0.160 | −0.160 | 6, 3, 3 |
| K 43 | 6.012 | 2.411 | 5.573 | 0.172 | −0.172 | 6, 3, 3 |
| K 44 | 6.025 | 7.893 | 5.614 | 0.134 | −0.134 | 6, 3, 3 |
| Sb 45 | 10.863 | 5.246 | −3.239 | 0.018 | −0.017 | 6, 6, 6 |
| Sb 46 | 6.238 | 8.008 | −3.206 | 0.019 | −0.019 | 6, 6, 6 |
| Sb 47 | 6.229 | 2.579 | −3.166 | 0.018 | −0.018 | 6, 6, 6 |
| Sb 48 | 12.420 | 8.018 | −3.173 | 0.022 | +0.022 | 6, 6, 6 |
| Sb 49 | 7.792 | 5.238 | −3.165 | 0.021 | +0.021 | 6, 6, 6 |
| Sb 50 | 3.160 | 2.575 | −3.147 | 0.022 | +0.022 | 6, 6, 6 |
| Sb 51 | 7.533 | 5.151 | 3.159 | 0.020 | +0.020 | 6, 6, 6 |
| Sb 52 | 9.082 | 7.918 | 3.122 | 0.024 | −0.024 | 6, 6, 6 |
| Sb 53 | 12.256 | 7.880 | 3.169 | 0.022 | +0.022 | 6, 6, 6 |
| Sb 54 | 2.933 | 2.509 | 3.193 | 0.024 | +0.024 | 6, 6, 6 |
| Sb 55 | 4.466 | 5.194 | 3.190 | 0.017 | −0.017 | 6, 6, 6 |
| Sb 56 | 9.118 | 2.502 | 3.275 | 0.014 | −0.014 | 6, 6, 6 |
| Au 57 | 10.803 | 7.091 | −0.049 | held |  | 2, 2, 2 |
| Au 58 | 7.706 | 6.909 | −0.029 | held |  | 2, 2, 2 |
| Tl 59 | 4.680 | 5.371 | −0.486 | held |  | 6, 6, 6 |
| Tl 60 | 10.578 | 4.110 | 0.231 | held |  | 5, 5, 5 |

These are the cut slab's bonds that have an atom within 2 Å of the outermost ones, with the same pairs of atoms after relaxing.

| Bond | Count | Mean and range as cut (Å) | Relaxed (Å) |
| --- | --- | --- | --- |
| K–O | 18 | 2.574 (2.56 to 2.61) | 2.500 (2.49 to 2.52) |
| Sb–O | 36 | 2.000 (1.98 to 2.03) | 1.996 (1.98 to 2.03) |

The surface stress f is the face's pull on the crystal along it. VASP printed these stresses for the slab's lowest point and then for the crystal, where a negative one is tension. x and y are those of the coordinates above, in which the surface cell's edges are (9.286, 0.000) and (4.629, 8.079) Å.

```
  Direction    XX          YY          ZZ          XY          YZ          ZX
  in kB       0.45978     0.60995    -0.60310     0.09424     0.03958     0.00852

  Direction    XX          YY          ZZ          XY          YZ          ZX
  in kB      -1.84134    -1.78388    -1.90658    -0.00195     0.02249     0.02060
```

With the slab's cell of 2029.8 Å³, and the 930.5 Å³ that its atoms fill in the crystal, f = −0.01 (σ_slab V_slab − σ_crystal V_crystal)/2A in N/m. So f_xx = −0.01 × (0.460 × 2029.8 − (−1.841) × 930.5)/(2 × 75.02) = −0.18 N/m, and likewise f_yy = −0.19 and f_xy = −0.01. Its principal values are −0.20 and −0.17 N/m. A positive value means that the face would shrink, and each is the mean of the slab's two sides.

At point 1, one step from the lowest, the slab's stress was:

```
  Direction    XX          YY          ZZ          XY          YZ          ZX
  in kB      -1.15049    -1.13083    -1.71203     0.05983     0.01292    -0.02831
```

That step changes a principal value by at most 0.23 N/m.

At the starting geometry the slab's stress and the crystal's on the finer mesh were:

```
  Direction    XX          YY          ZZ          XY          YZ          ZX
  in kB      -1.25757    -1.23890    -1.87630     0.05872     0.01507    -0.03029

  Direction    XX          YY          ZZ          XY          YZ          ZX
  in kB      -1.92253    -1.86470    -1.99165    -0.00124     0.02332     0.02043
```

There f_xx, f_yy and f_xy are 0.04, 0.04 and −0.01 N/m on the usual mesh, and 0.05, 0.05 and −0.01 on the finer. The largest change of a principal value is 0.01 N/m.

The error bar of this face's principal stresses, in N/m, is 0.234 for the last step and 0.010 for the mesh, which combine as √(0.234² + 0.010²) = 0.234. It leaves out the thickness and the held atoms.

By Tersoff and Hamann's rule, an STM's current follows the density of the states between the Fermi level and the bias, at the tip. The tip is set to follow the density that those states have on average 2.5 Å above the outermost atom, or 8 times their largest near 5 Å if that is more. From VASP's partial densities the program returned:

| States | Window on the slab's zero (eV) | Levels in it | Density followed (e/Å³) | Lowest and highest tip (Å) | Corrugation (Å) |
| --- | --- | --- | --- | --- | --- |
| filled | −0.70 to −0.19 | 10 | 3.44e−05 | −1.81 and 1.53 | at least 3.34 |

The tip is kept between −2.0 and 5 Å. An image that rests on few levels depends on the k-mesh. A crystal with a gap would have to be doped, or be a thin film on a conductor, to be imaged.

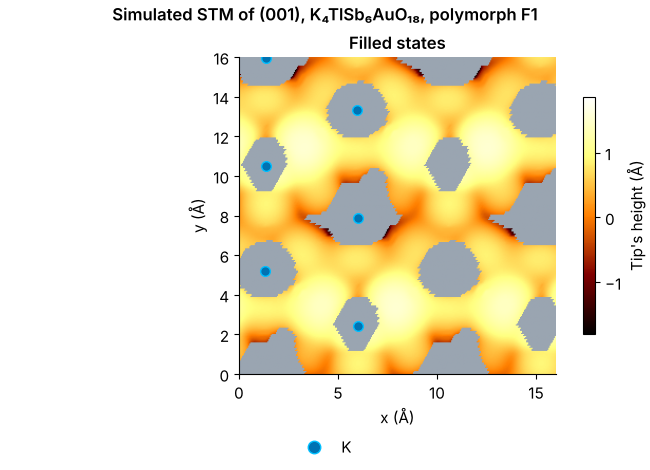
The (001) slab's upper side in a simulated constant-current STM, from its filled states within 0.5 eV of the gap. Heights are from the outermost atom, and the atoms within 1.2 Å of that are marked in the left half. In the grey areas the tip came within 1.5 Å of an atom, or within 0.15 Å of its lowest allowed height, before it reached that current, and gaps of under about 1 Å between such areas are grey too.

### What the slabs give

| Face | DFT (J/m²) | PET-MAD (J/m²) | Ratio | 2γ in DFT (meV/Å²) |
| --- | --- | --- | --- | --- |
| (001) | 0.367 | 0.381 | 0.96 | 45.8 |

The errors of (001) in J/m² are 0.000 for further relaxation, 0.003 for the thickness and 0.000 for the mesh, which combine as √(0.000² + 0.003² + 0.000²) = 0.003 (rounded up to 0.01). The error bars cover further relaxation, the thickness and the mesh. They don't cover the functional's own error.

The least work that parts the crystal along (001) is that of making two faces, 2γ = 0.734 J/m². A real crack takes more.

### Other orderings of this polymorph

Each of these is ranked in the same way, and the faces below are calculated in DFT. Its indices refer to its own conventional cell, so they needn't name the same plane.

#### F1-3

It stands for 26% of the weight, and its P1 cell has a = 9.283, b = 9.316 and c = 12.717 Å, α = 83.1°, β = 77.2° and γ = 60.1°. In PET-MAD its faces have (001) 0.380, (111) 0.917, (1 0 −1) 0.927, (1 1 −1) 0.943, (101) 0.945, (121) 0.957, (010) 1.042, (110) 1.074, (0 1 −1) 1.086, (011) 1.093, (100) 1.136 and (211) 1.257 J/m².

##### The (001) face of F1-3

The slab has 60 atoms in 1 repeat of the crystal, and as cut is 11.5 Å thick between its outermost atoms, with 15.6 Å of vacuum. Its surface cell is 9.283 by 9.316 Å at 60.1°, with an area of 74.99 Å², and its k-mesh is 3×3×1. The cut breaks 18 K–O bonds in each surface cell. For speed the projectors are applied in real space, here and in the crystal's run. Its two sides differ, so a dipole correction is applied, and the energy is the mean of the two. The 24 atoms nearest the middle are held.

The crystal itself is calculated first, in a cell with the same surface vectors and a 3×3×2 mesh, so that errors of the mesh cancel. VASP printed:

```
  FREE ENERGIE OF THE ION-ELECTRON SYSTEM (eV)
  ---------------------------------------------------
  free  energy   TOTEN  =      -878.08127609 eV

  energy  without entropy=     -878.08127609  energy(sigma->0) =     -878.08127609

 POSITION                                       TOTAL-FORCE (eV/Angst)
 -----------------------------------------------------------------------------------
      4.55805      7.06783      0.78045        -0.003774      0.003903      0.006023
     10.31980      1.66828      0.80256         0.001163      0.000487      0.002615
      7.41849      7.46181      0.84653        -0.000202      0.002545      0.006279
      2.47860      1.12224      6.83749        -0.000121     -0.001151     -0.001096
     10.79725      3.79145      6.81092        -0.000150     -0.000988     -0.000748
      4.28410      3.27699      6.76220         0.000123      0.000392     -0.001288
      9.25463      1.10309      3.06259         0.000993     -0.002028     -0.001525
      5.53777      6.48160      3.01796        -0.000272      0.004951      0.004490
      2.79985      0.55195      3.10182        -0.004320      0.003866      0.000517
     11.81493      4.40644      9.07199         0.004560     -0.001535     -0.002604
     10.74211      1.70073      9.08866         0.005524     -0.003000     -0.004294
      4.33908      2.15786      9.04658        -0.001615      0.000173     -0.000766
      4.55057      1.69142      0.81594        -0.003938     -0.002173      0.002928
      5.66909      4.36761      0.81759        -0.006900      0.000085      0.002964
      7.41337      2.09133      0.80181         0.003303     -0.005131      0.008591
      7.11072      3.83984      6.76093        -0.001219     -0.000109      0.001285
      6.18778      6.50655      6.91493         0.002572      0.001690     -0.003008
      8.93550      5.99129      6.84157        -0.002131      0.000948     -0.002759
      4.63531      3.79140      3.06906        -0.000850      0.000724      0.004890
      5.58248      1.08152      3.07871        -0.002240      0.000988     -0.000645
      7.45163      3.26712      3.06168         0.000770      0.001955     -0.000976
      7.19119      7.08767      9.14503         0.000508      0.002993     -0.004941
      6.10857      4.35111      9.04968        -0.001445      0.000293     -0.002723
      8.97953      4.75215      9.06307        -0.003779      0.001965     -0.012222
      9.23577      4.38347      0.79125         0.005417     -0.001150      0.004171
     10.31149      7.07280      0.78324         0.003154      0.001890      0.001282
     12.05219      4.77466      0.80105         0.000967     -0.002290      0.000636
     11.77251      6.49858      6.81721         0.001653     -0.001286     -0.002912
      6.18940      1.11117      6.75643        -0.002672     -0.000415      0.000361
      8.94859      0.53743      6.87948         0.002037      0.001348      0.000587
      9.30483      6.50883      3.01410         0.000810     -0.000026      0.001207
     10.19644      3.76301      3.06274         0.001379     -0.002219      0.002177
     12.09058      5.94465      3.06291         0.000786     -0.004302      0.002858
      7.13558      1.70018      9.03324        -0.004239     -0.002137     -0.006559
     10.69895      7.09247      9.05952        -0.001075      0.002909     -0.006911
     13.59171      7.53346      9.15804         0.000089     -0.005481     -0.002680
     13.66251      4.15343     10.99784         0.000451     -0.001531      0.000637
      8.95427      2.67692      5.39158        -0.000038      0.001262      0.000523
      2.78001      2.73432      4.48796        -0.000257      0.001817      0.000805
      7.44479      5.42227      4.44998         0.001082     -0.001738     -0.001382
      4.36811      5.44123      5.40290        -0.002858     -0.001438      0.001196
     12.06144      8.07859      4.47592        -0.000404     -0.000427     -0.002310
      5.47293      0.95642     11.05029         0.003969      0.002617      0.000243
      8.94790      8.11503      5.40159         0.002161      0.000409      0.002725
      5.85491      2.74749      7.86308         0.004144     -0.003315      0.008267
      1.23939      0.05328      1.96254        -0.000541     -0.002513     -0.008985
     12.05141      2.75469      7.98422        -0.000945     -0.001222      0.007240
      4.33531      0.06146      1.90848        -0.000236     -0.002485     -0.003531
     10.51080      5.42084      7.94149        -0.004814     -0.002316      0.004677
      5.89108      2.70547      1.94484         0.001609      0.004529     -0.011747
      7.42701      5.38241      8.01131         0.010780     -0.004036      0.002004
      8.96827      2.69936      1.86313        -0.008049      0.006787     -0.001758
     15.16956      8.14724      7.98231         0.000884      0.001025      0.012453
     10.54073      5.37210      1.95253        -0.004550      0.000669     -0.007940
     11.99912      8.11024      7.97444         0.001292      0.001163      0.008203
      4.32243      5.36273      1.87866        -0.000239      0.000516     -0.007260
      7.24936      7.16293     11.16521        -0.006048      0.001501      0.003815
     13.43700      7.42172     11.18777         0.010101     -0.000636     -0.002646
     10.22998      5.57635     11.61882        -0.009031      0.005502     -0.004084
      8.94704      2.56780     10.70797         0.006675     -0.004824      0.003649
 -----------------------------------------------------------------------------------
    total drift:                                0.004030      0.011588      0.013540
```

Its 60 atoms have −878.0813 eV, or −14.63469 eV each, and its largest force is 0.013 eV/Å. Those leftover forces are taken off the slab's, and the work that they do is added back to its energy, so that only the face moves the atoms.

The slab's point 1:

```
       N       E                     dE             d eps       ncg     rms          rms(c)
DAV:   1    -0.874624339993E+03   -0.87462E+03   -0.15138E-05  2800   0.740E-02    0.108E-01
DAV:   2    -0.874624447613E+03   -0.10762E-03   -0.20994E-05  2560   0.997E-02    0.828E-02
DAV:   3    -0.874624859125E+03   -0.41151E-03   -0.53046E-04  4528   0.142E-01    0.402E-02
DAV:   4    -0.874624902597E+03   -0.43472E-04   -0.11937E-04  3808   0.149E-01    0.267E-02
DAV:   5    -0.874625181096E+03   -0.27850E-03   -0.26763E-05  2784   0.546E-02    0.138E-02
DAV:   6    -0.874625376642E+03   -0.19555E-03   -0.25002E-05  2824   0.563E-02    0.608E-03
DAV:   7    -0.874625470450E+03   -0.93807E-04   -0.12454E-05  2776   0.386E-02    0.776E-03
DAV:   8    -0.874625516823E+03   -0.46374E-04   -0.97740E-06  2760   0.464E-02    0.491E-03
DAV:   9    -0.874625742568E+03   -0.22574E-03   -0.30289E-05  2696   0.441E-02    0.620E-03
DAV:  10    -0.874625784313E+03   -0.41745E-04   -0.17213E-05  2776   0.501E-02    0.482E-03
DAV:  11    -0.874625848380E+03   -0.64067E-04   -0.46527E-05  2920   0.415E-02    0.525E-03
DAV:  12    -0.874625886849E+03   -0.38468E-04   -0.31157E-05  2832   0.467E-02    0.355E-03
DAV:  13    -0.874625892887E+03   -0.60384E-05   -0.22577E-05  2792   0.396E-02
   1 F= -.87462589E+03 E0= -.87462589E+03  d E =-.453980E-21

  FREE ENERGIE OF THE ION-ELECTRON SYSTEM (eV)
  ---------------------------------------------------
  free  energy   TOTEN  =      -874.62589289 eV

  energy  without entropy=     -874.62589289  energy(sigma->0) =     -874.62589289

 dipolmoment           0.000000      0.000000      0.049178 electrons x Angstroem

 POSITION                                       TOTAL-FORCE (eV/Angst)
 -----------------------------------------------------------------------------------
      6.18205      1.12130      9.14250        -0.021153     -0.042638     -0.074528
      7.10454      3.82860      9.15135         0.048121      0.000473     -0.080685
      4.29393      3.27311      9.14680        -0.030193      0.041823     -0.066112
     10.78644      3.80070      9.20439        -0.020011     -0.036673     -0.064608
     11.76708      6.48668      9.21007         0.053100      0.001612     -0.083746
      2.46931      1.10669      9.23166         0.047542     -0.001205     -0.083908
      8.94620      6.00008      9.24115        -0.030901      0.044352     -0.092219
      8.96020      0.53446      9.27384        -0.026482      0.028877     -0.072400
      6.17669      6.51083      9.31513        -0.017648     -0.021716     -0.050624
      7.13558      1.70018     11.42165         0.050284     -0.155199     -0.100379
      4.33908      2.15786     11.43500        -0.181681      0.009916     -0.064159
      6.10857      4.35111     11.43810         0.083571      0.127025     -0.041673
     10.69895      7.09247     11.44794         0.096910      0.182674     -0.029840
      8.97953      4.75215     11.45149        -0.183998     -0.033310     -0.006014
      2.53187      4.40644     11.46040         0.104238     -0.178163     -0.057362
      1.45905      1.70073     11.47708         0.073561      0.171236      0.002169
      7.19119      7.08767     11.53345         0.094871     -0.104762      0.042156
     13.59171      7.53346     11.54645        -0.146489     -0.028455      0.022918
      7.38138      7.21064     15.56815        -0.094677     -0.107070     -0.054072
     13.13483      7.21561     15.57094        -0.063608      0.136181     -0.012990
      2.77604      4.52628     15.57895        -0.104007     -0.118018     -0.025356
      5.59246      4.91746     15.58874         0.178099     -0.015189     -0.015087
     10.23670      2.23414     15.58950         0.195752     -0.016240     -0.001793
      3.86007      1.81109     15.59025        -0.070020      0.150321     -0.008492
      7.37391      1.83422     15.60363        -0.105008     -0.182471      0.044398
      8.49242      4.51041     15.60528        -0.100335      0.161822      0.034919
     10.24183      7.60462     15.63422         0.149530     -0.011528      0.005560
     12.12952      6.64057     17.79666        -0.028858      0.019423      0.034567
      8.35974      6.63363     17.80100         0.000817     -0.030450      0.038927
     10.26188      3.41206     17.84432         0.015405      0.024274      0.047186
      2.80038      1.23646     17.84585        -0.038347      0.009565      0.042431
      3.74511      3.91822     17.84454         0.025589     -0.035978      0.062176
      5.61654      6.09625     17.84359         0.024926      0.026178      0.059764
      7.45851      3.91850     17.85048        -0.046898      0.010307      0.058766
      8.41447      1.23280     17.86423         0.016298     -0.034230      0.052219
      5.60812      0.68802     17.88900         0.019253      0.035772      0.050559
      8.95475      2.66606      7.89431         0.015477     -0.005270      0.206977
      4.29693      0.03455      7.86441        -0.004506     -0.000507      0.226887
      4.37275      5.45236      7.89190        -0.006469      0.002564      0.215796
      4.37945      4.15343     13.38626        -0.014070     -0.011962      0.006234
      5.47293      0.95642     13.43871         0.015320     -0.008486      0.012238
     10.24629      5.57690     19.11284        -0.002201     -0.008747     -0.177406
      0.97864      0.15303     19.18623        -0.003643     -0.004270     -0.200089
      5.59953      2.85984     19.17796         0.000903     -0.004356     -0.189890
      5.85285      2.74701     10.26544         0.011358     -0.007978      0.087941
     10.51060      5.42195     10.34760        -0.000368     -0.017533      0.048575
      7.35591      0.03228     10.33941        -0.014773      0.003772      0.056870
      1.24413      0.06456     10.39486         0.013402      0.041786      0.029064
      2.76788      2.75322     10.34865        -0.017229      0.006035      0.040620
      7.42769      5.38066     10.38093         0.019690     -0.010451      0.034376
      2.50808      2.84254     16.67226         0.004217      0.012933      0.015485
      7.14291      5.50481     16.68686         0.001717     -0.035176      0.020140
      7.15651      0.20538     16.72001        -0.017184      0.004823      0.009132
      8.71400      2.84666     16.71457         0.004817      0.017010     -0.012697
      4.08000      5.51963     16.72113        -0.009784     -0.032974     -0.009573
      4.05813      0.19346     16.73107         0.040435      0.042594     -0.003152
      7.24936      7.16293     13.55362         0.001417     -0.017988      0.020620
     13.43700      7.42172     13.57619        -0.013928      0.005809      0.016938
      8.94704      2.56780     13.09639         0.012959     -0.003732      0.009072
     10.22998      5.57635     14.00724        -0.005111      0.003570      0.023173
 -----------------------------------------------------------------------------------
    total drift:                                0.004013      0.004148      0.014932
```

The slab's point 2:

```
       N       E                     dE             d eps       ncg     rms          rms(c)
DAV:   1    -0.869251944647E+03   -0.86925E+03   -0.23375E+02  4304   0.444E+01    0.669E+00
DAV:   2    -0.874221771194E+03   -0.49698E+01   -0.50476E+01  6512   0.360E+01    0.237E+00
DAV:   3    -0.874628367648E+03   -0.40660E+00   -0.32672E+00  6240   0.695E+00    0.132E+00
DAV:   4    -0.874665886434E+03   -0.37519E-01   -0.50449E-01  6312   0.361E+00    0.126E+00
DAV:   5    -0.874660333562E+03    0.55529E-02   -0.52947E-02  6464   0.998E-01    0.113E+00
DAV:   6    -0.874653678550E+03    0.66550E-02   -0.22662E-02  5760   0.717E-01    0.914E-01
DAV:   7    -0.874650606538E+03    0.30720E-02   -0.20855E-02  5600   0.510E-01    0.530E-01
DAV:   8    -0.874652938780E+03   -0.23322E-02   -0.22596E-02  6064   0.555E-01    0.282E-01
DAV:   9    -0.874654257727E+03   -0.13189E-02   -0.57588E-03  6376   0.383E-01    0.153E-01
DAV:  10    -0.874654095057E+03    0.16267E-03   -0.16560E-03  5568   0.242E-01    0.180E-01
DAV:  11    -0.874654135193E+03   -0.40136E-04   -0.46309E-04  4432   0.124E-01    0.151E-01
DAV:  12    -0.874654322588E+03   -0.18740E-03   -0.27566E-04  4000   0.104E-01    0.636E-02
DAV:  13    -0.874654522477E+03   -0.19989E-03   -0.46805E-04  4656   0.100E-01    0.181E-01
DAV:  14    -0.874654422558E+03    0.99919E-04   -0.13295E-04  3056   0.909E-02    0.114E-01
DAV:  15    -0.874654387859E+03    0.34699E-04   -0.73047E-05  3112   0.601E-02    0.771E-02
DAV:  16    -0.874654366224E+03    0.21636E-04   -0.42473E-05  2968   0.654E-02    0.452E-02
DAV:  17    -0.874654384210E+03   -0.17986E-04   -0.61237E-05  2808   0.689E-02
   1 F= -.87465438E+03 E0= -.87465438E+03  d E =-.762966E-42

  FREE ENERGIE OF THE ION-ELECTRON SYSTEM (eV)
  ---------------------------------------------------
  free  energy   TOTEN  =      -874.65438421 eV

  energy  without entropy=     -874.65438421  energy(sigma->0) =     -874.65438421

 dipolmoment           0.000000      0.000000      0.033111 electrons x Angstroem
```

The slab's point 3, which is its lowest:

```
       N       E                     dE             d eps       ncg     rms          rms(c)
DAV:   1    -0.874515432509E+03   -0.87452E+03   -0.14901E+01  3856   0.112E+01    0.134E+00
DAV:   2    -0.874647429628E+03   -0.13200E+00   -0.11068E+00  6256   0.560E+00    0.362E-01
DAV:   3    -0.874654895142E+03   -0.74655E-02   -0.73004E-02  6472   0.117E+00    0.270E-01
DAV:   4    -0.874655631023E+03   -0.73588E-03   -0.89973E-03  5992   0.603E-01    0.280E-01
DAV:   5    -0.874655632060E+03   -0.10365E-05   -0.20500E-03  5344   0.226E-01    0.242E-01
DAV:   6    -0.874655479816E+03    0.15224E-03   -0.15651E-03  5232   0.230E-01    0.699E-02
DAV:   7    -0.874655614277E+03   -0.13446E-03   -0.11121E-03  6296   0.129E-01    0.595E-02
DAV:   8    -0.874655589360E+03    0.24917E-04   -0.13206E-04  3768   0.870E-02    0.473E-02
DAV:   9    -0.874655586416E+03    0.29447E-05   -0.88500E-05  3336   0.675E-02
   1 F= -.87465559E+03 E0= -.87465559E+03  d E =-.311391E-31

  FREE ENERGIE OF THE ION-ELECTRON SYSTEM (eV)
  ---------------------------------------------------
  free  energy   TOTEN  =      -874.65558642 eV

  energy  without entropy=     -874.65558642  energy(sigma->0) =     -874.65558642

 dipolmoment           0.000000      0.000000      0.028567 electrons x Angstroem

 POSITION                                       TOTAL-FORCE (eV/Angst)
 -----------------------------------------------------------------------------------
      6.18962      1.12410      9.13978         0.011378      0.003679      0.007268
      7.09994      3.83299      9.14787        -0.010977      0.009223      0.007298
      4.29292      3.26682      9.14496        -0.004603     -0.008592      0.007616
     10.79396      3.80424      9.20167         0.008207      0.003507      0.005316
     11.75978      6.49171      9.20621        -0.008634      0.006167      0.000485
      2.46185      1.11374      9.22732        -0.019648      0.009488     -0.004614
      8.94529      5.99198      9.23713        -0.003875     -0.012886     -0.003665
      8.95891      0.52326      9.27027         0.000139     -0.015318      0.006419
      6.18548      6.51542      9.31359         0.017259      0.011486      0.001388
      7.13558      1.70018     11.42165         0.063698     -0.146933     -0.079716
      4.33908      2.15786     11.43500        -0.176764     -0.004055     -0.046896
      6.10857      4.35111     11.43810         0.074033      0.131541     -0.030723
     10.69895      7.09247     11.44794         0.075202      0.177474     -0.010854
      8.97953      4.75215     11.45149        -0.170697     -0.047536      0.008807
      2.53187      4.40644     11.46040         0.112052     -0.158259     -0.035338
      1.45905      1.70073     11.47708         0.064187      0.186352      0.016275
      7.19119      7.08767     11.53345         0.101545     -0.093521      0.054950
     13.59171      7.53346     11.54645        -0.141080     -0.030092      0.030227
      7.38138      7.21064     15.56815        -0.092123     -0.100147     -0.049162
     13.13483      7.21561     15.57094        -0.054931      0.131892     -0.010878
      2.77604      4.52628     15.57895        -0.108718     -0.116037     -0.018802
      5.59246      4.91746     15.58874         0.173122     -0.027044     -0.018598
     10.23670      2.23414     15.58950         0.195223     -0.016841      0.009067
      3.86007      1.81109     15.59025        -0.059620      0.162411     -0.012672
      7.37391      1.83422     15.60363        -0.107694     -0.168975      0.044349
      8.49242      4.51041     15.60528        -0.090097      0.158570      0.039666
     10.24183      7.60462     15.63422         0.148902     -0.016796      0.008174
     12.13533      6.64513     17.79849         0.015033      0.010330     -0.006352
      8.35243      6.63695     17.80271        -0.014222      0.011580     -0.000017
     10.26256      3.40520     17.84769         0.002197     -0.013485     -0.004585
      2.80622      1.24189     17.84868         0.016252      0.009691     -0.000613
      3.74003      3.92000     17.84762        -0.009226      0.002765      0.002000
      5.61743      6.08790     17.84703         0.000037     -0.024853      0.004764
      7.46300      3.92269     17.85357         0.008669      0.008400      0.004451
      8.40832      1.23576     17.86714        -0.017277      0.006785     -0.004126
      5.60995      0.68162     17.89173        -0.002985     -0.008109     -0.002042
      8.96032      2.66105      7.94805         0.000336      0.000565      0.005997
      4.29517      0.03467      7.92052         0.002100      0.001030      0.006446
      4.37293      5.45609      7.94766        -0.003199     -0.001835      0.004819
      4.37945      4.15343     13.38626        -0.013709     -0.010942      0.004445
      5.47293      0.95642     13.43871         0.016212     -0.010211      0.012378
     10.24446      5.57733     19.06902         0.002164     -0.002657     -0.006966
      0.97772      0.14985     19.13863        -0.000958      0.000467     -0.004999
      5.60002      2.85720     19.13539         0.001023      0.000758     -0.004253
      5.85344      2.74712     10.26580         0.005288     -0.004206      0.003913
     10.51056      5.42177     10.34715        -0.005932     -0.004022     -0.011098
      7.35524      0.03201     10.34051         0.000720      0.000771     -0.001578
      1.24466      0.06617     10.39427         0.000850      0.005222     -0.002079
      2.76806      2.75423     10.34944        -0.003292      0.001824     -0.011833
      7.42828      5.38025     10.38133         0.012911     -0.002338     -0.012390
      2.50821      2.84293     16.67321        -0.008310      0.004619      0.009705
      7.14285      5.50407     16.68738        -0.001405     -0.000967      0.011816
      7.15664      0.20563     16.71997         0.000024     -0.001101      0.005574
      8.71413      2.84709     16.71585         0.002467      0.003233     -0.007592
      4.07999      5.51841     16.72209        -0.001252     -0.003113      0.004211
      4.05940      0.19500     16.73202         0.004551      0.002708      0.002436
      7.24936      7.16293     13.55362         0.003688     -0.016597      0.024830
     13.43700      7.42172     13.57619        -0.013621      0.005089      0.013091
      8.94704      2.56780     13.09639         0.011805     -0.003869      0.015674
     10.22998      5.57635     14.00724        -0.006428      0.003707      0.018588
 -----------------------------------------------------------------------------------
    total drift:                               -0.001248      0.012024      0.008163
```

The whole job in r²SCAN+rVV10, with the crystal's run, took 126 minutes on a machine with 16 CPU cores. For each point the relaxation's driver returned the following. Its force is the largest on a free atom, after the crystal's are taken off.

| Point | Energy (eV) | Work added back (eV) | Largest force (eV/Å) | Surface energy (J/m²) | Expected further fall (J/m²) | Electronic cycles |
| --- | --- | --- | --- | --- | --- | --- |
| 1 | −874.6259 | 0.0008 | 0.224 | 0.3692 | 0.0041 | 13 |
| 2 | −874.6544 | 0.0012 | 0.046 | 0.3662 | 0.0002 | 17 |
| 3 | −874.6556 | 0.0011 | 0.023 | 0.3661 | 0.0001 | 9 |

At the lowest point, γ = (E_slab + W − N e_crystal)/2A = (−874.6556 + (0.0011) − 60 × (−14.63469))/(2 × 74.99) = 0.02285 eV/Å², or 0.366 J/m². PET-MAD gave 0.380. The largest force on a held atom is 0.21 eV/Å. The relaxation ends here, since the forces on free atoms are under 0.04 eV/Å.

To test the thickness, the same cut is relaxed in PET-MAD with more repeats and a deeper skin of free atoms, in the cut's own symmetry. It returned:

| Atoms | Thickness (Å) | Energy (eV) | Crystal's energy per atom (eV) | γ (J/m²) |
| --- | --- | --- | --- | --- |
| 60 | 11.50 | −374.4646 | −6.300329 | 0.3798 |
| 120 | 23.89 | −752.5155 | −6.300329 | 0.3765 |
| 180 | 36.29 | −1130.5367 | −6.300329 | 0.3763 |

Once relaxed it has K outermost. The atom that moved most is K 42, by 0.17 Å. The atoms are numbered in the order of VASP's output. In the table x and y lie in the face and z is the height above the slab's middle, all in Å. The move is from the atom's place in the crystal, and a positive outward move is away from the middle. Neighbours are counted out to the bonds' cutoffs.

| Atom | x | y | z | Move | Outward | Neighbours in the crystal, as cut and relaxed |
| --- | --- | --- | --- | --- | --- | --- |
| O 1 | 6.190 | 1.124 | −4.388 | 0.014 | +0.005 | 4, 3, 3 |
| O 2 | 7.100 | 3.833 | −4.380 | 0.013 | +0.001 | 4, 3, 3 |
| O 3 | 4.293 | 3.267 | −4.383 | 0.015 | +0.006 | 4, 3, 3 |
| O 4 | 10.794 | 3.804 | −4.326 | 0.013 | −0.002 | 4, 3, 3 |
| O 5 | 11.760 | 6.492 | −4.322 | 0.014 | −0.001 | 4, 3, 3 |
| O 6 | 2.462 | 1.114 | −4.301 | 0.019 | −0.001 | 4, 3, 3 |
| O 7 | 8.945 | 5.992 | −4.291 | 0.012 | −0.007 | 4, 3, 3 |
| O 8 | 8.959 | 0.523 | −4.258 | 0.018 | −0.002 | 4, 3, 3 |
| O 9 | 6.185 | 6.515 | −4.214 | 0.014 | −0.010 | 4, 3, 3 |
| O 10 | 7.136 | 1.700 | −2.106 | held |  | 4, 4, 4 |
| O 11 | 4.339 | 2.158 | −2.093 | held |  | 4, 4, 4 |
| O 12 | 6.109 | 4.351 | −2.090 | held |  | 3, 3, 3 |
| O 13 | 10.699 | 7.092 | −2.080 | held |  | 4, 4, 4 |
| O 14 | 8.980 | 4.752 | −2.076 | held |  | 4, 4, 4 |
| O 15 | 2.532 | 4.406 | −2.067 | held |  | 4, 4, 4 |
| O 16 | 1.459 | 1.701 | −2.051 | held |  | 3, 3, 3 |
| O 17 | 7.191 | 7.088 | −1.994 | held |  | 3, 3, 3 |
| O 18 | 13.592 | 7.533 | −1.981 | held |  | 3, 3, 3 |
| O 19 | 7.381 | 7.211 | 2.040 | held |  | 3, 3, 3 |
| O 20 | 13.135 | 7.216 | 2.043 | held |  | 3, 3, 3 |
| O 21 | 2.776 | 4.526 | 2.051 | held |  | 4, 4, 4 |
| O 22 | 5.592 | 4.917 | 2.061 | held |  | 3, 3, 3 |
| O 23 | 10.237 | 2.234 | 2.062 | held |  | 3, 3, 3 |
| O 24 | 3.860 | 1.811 | 2.062 | held |  | 3, 3, 3 |
| O 25 | 7.374 | 1.834 | 2.076 | held |  | 4, 4, 4 |
| O 26 | 8.492 | 4.510 | 2.077 | held |  | 4, 4, 4 |
| O 27 | 10.242 | 7.605 | 2.106 | held |  | 4, 4, 4 |
| O 28 | 12.135 | 6.645 | 4.271 | 0.010 | −0.003 | 4, 3, 3 |
| O 29 | 8.352 | 6.637 | 4.275 | 0.016 | −0.003 | 4, 3, 3 |
| O 30 | 10.263 | 3.405 | 4.320 | 0.013 | −0.002 | 4, 3, 3 |
| O 31 | 2.806 | 1.242 | 4.321 | 0.012 | −0.002 | 4, 3, 3 |
| O 32 | 3.740 | 3.920 | 4.320 | 0.015 | −0.003 | 4, 3, 3 |
| O 33 | 5.617 | 6.088 | 4.319 | 0.014 | −0.004 | 4, 3, 3 |
| O 34 | 7.463 | 3.923 | 4.326 | 0.013 | −0.003 | 4, 3, 3 |
| O 35 | 8.408 | 1.236 | 4.339 | 0.012 | +0.001 | 4, 3, 3 |
| O 36 | 5.610 | 0.682 | 4.364 | 0.019 | +0.002 | 4, 3, 3 |
| K 37 | 8.960 | 2.661 | −5.580 | 0.169 | −0.168 | 6, 3, 3 |
| K 38 | 4.295 | 0.035 | −5.607 | 0.131 | −0.131 | 6, 3, 3 |
| K 39 | 4.373 | 5.456 | −5.580 | 0.157 | −0.156 | 6, 3, 3 |
| K 40 | 4.379 | 4.153 | −0.142 | held |  | 5, 5, 5 |
| K 41 | 5.473 | 0.956 | −0.089 | held |  | 6, 6, 6 |
| K 42 | 10.244 | 5.577 | 5.541 | 0.171 | −0.169 | 6, 3, 3 |
| K 43 | 0.978 | 0.150 | 5.611 | 0.126 | −0.125 | 6, 3, 3 |
| K 44 | 5.600 | 2.857 | 5.608 | 0.142 | −0.140 | 6, 3, 3 |
| Sb 45 | 5.853 | 2.747 | −3.262 | 0.014 | −0.014 | 6, 6, 6 |
| Sb 46 | 10.511 | 5.422 | −3.181 | 0.017 | −0.017 | 6, 6, 6 |
| Sb 47 | 7.355 | 0.032 | −3.187 | 0.023 | +0.022 | 6, 6, 6 |
| Sb 48 | 1.245 | 0.066 | −3.134 | 0.024 | −0.024 | 6, 6, 6 |
| Sb 49 | 2.768 | 2.754 | −3.178 | 0.023 | +0.023 | 6, 6, 6 |
| Sb 50 | 7.428 | 5.380 | −3.146 | 0.019 | +0.018 | 6, 6, 6 |
| Sb 51 | 2.508 | 2.843 | 3.145 | 0.022 | +0.022 | 6, 6, 6 |
| Sb 52 | 7.143 | 5.504 | 3.160 | 0.021 | +0.021 | 6, 6, 6 |
| Sb 53 | 7.157 | 0.206 | 3.192 | 0.024 | +0.024 | 6, 6, 6 |
| Sb 54 | 8.714 | 2.847 | 3.188 | 0.017 | −0.017 | 6, 6, 6 |
| Sb 55 | 4.080 | 5.518 | 3.194 | 0.018 | −0.018 | 6, 6, 6 |
| Sb 56 | 4.059 | 0.195 | 3.204 | 0.019 | −0.018 | 6, 6, 6 |
| Au 57 | 7.249 | 7.163 | 0.026 | held |  | 2, 2, 2 |
| Au 58 | 13.437 | 7.422 | 0.048 | held |  | 2, 2, 2 |
| Tl 59 | 8.947 | 2.568 | −0.431 | held |  | 6, 6, 6 |
| Tl 60 | 10.230 | 5.576 | 0.479 | held |  | 6, 6, 6 |

These are the cut slab's bonds that have an atom within 2 Å of the outermost ones, with the same pairs of atoms after relaxing.

| Bond | Count | Mean and range as cut (Å) | Relaxed (Å) |
| --- | --- | --- | --- |
| K–O | 18 | 2.574 (2.55 to 2.61) | 2.501 (2.49 to 2.52) |
| Sb–O | 36 | 2.000 (1.98 to 2.02) | 1.996 (1.98 to 2.01) |

Over the orderings F1-14 and F1-3, which stand for 90% of the weight at 300 K, the lowest face in DFT averages 0.37 J/m², with a spread of 0.00. The weighted mean is (0.640 × 0.367 + 0.264 × 0.366)/0.904 = 0.367 J/m².

### Result

The one face calculated in r²SCAN+rVV10, (001), has 0.37 ± 0.01 J/m², with K outermost. Its cut breaks 18 K–O bonds in each surface cell. Making two such faces takes 2γ = 0.73 J/m², or 46 meV/Å². PET-MAD gives 0.38 for it. The error bars cover further relaxation, the thickness and the mesh. They don't cover the functional's own error. In PET-MAD the 13 faces run from 0.38 to 1.25 J/m².

By PET-MAD's energies the equilibrium crystal has the most area on (001) (48% of its area), (101) (12%) and (111) (9%), with a mean of 0.67 J/m².

### Limits

The faces are clean, in vacuum and at 0 K, and have the crystal's own composition. A rearrangement that one shake missed, a reconstruction in a larger cell, another termination or adsorbed molecules could lower them. The two sides of (001) differ, so its energy is their mean. The shape lacks (632), which gave no usable slab and might take a share of it. In PET-MAD an atom moves over 2 Å on (123), (0 1 −1), (101), (111), (1 0 −1), (1 1 −1), (011), (120) and (211), which may be a reaction. DFT didn't check that, and the ranking depends on it. Spin–orbit coupling is left out, though it is strong in Au and Tl.

## Band edges against the vacuum of K₄TlSb₆AuO₁₈, polymorph F1

### Set-up

The slabs are cut from F1-14, the ordering of polymorph F1 that stands for the most weight at 300 K, 64%. The slabs are those of the surface energies, with the same indices.

A crystal's levels have no zero of their own, so a slab ties them to the vacuum. A thin slab's own levels are moved by its faces and by confinement, so the crystal's edges are carried into it instead, by the potential at the cores of the atoms in its middle. The ionisation energy runs from the valence top to the vacuum, and the electron affinity from the conduction bottom. Both depend on the face, through its dipole.

### The crystal

In r²SCAN+rVV10 on a 3×3×2 mesh, VASP printed the potential at each atom's core, and the levels at the k-points of the two edges:

```
 average (electrostatic) potential at core
       1-120.8496       2-119.8654       3-120.2497       4-119.9340       5-119.7986
       6-119.8235       7-119.9444       8-120.1219       9-120.0001      10-119.9103
      11-119.8950      12-119.8630      13-119.8754      14-120.0078      15-119.7145
      16-119.9196      17-120.1290      18-119.9107      19-119.9088      20-119.9630
      21-119.7611      22-120.8808      23-120.0087      24-119.8956      25-120.0533
      26-120.8369      27-119.9604      28-119.9258      29-119.9435      30-120.1333
      31-120.1546      32-119.8695      33-119.9663      34-119.9173      35-119.8814
      36-120.8857      37 -81.3953      38 -81.3247      39 -81.5416      40 -81.0851
      41 -81.4646      42 -81.4053      43 -81.1956      44 -81.4063      45 -89.0851
      46 -89.2546      47 -89.0150      48 -89.2457      49 -89.0309      50 -89.0252
      51 -89.1635      52 -89.0182      53 -89.3253      54 -89.2130      55 -89.1718
      56 -89.1763      57 -94.8616      58 -95.1736      59 -53.7908      60 -53.8929

 k-point     9 :       0.3333    0.3333    0.5000
  band No.  band energies     occupation 
    266       2.3814      2.00000
    267       2.8263      2.00000
    268       3.0475      2.00000
    269       5.9496      0.00000
    270       6.0815      0.00000
    271       6.5255      0.00000

 k-point     1 :       0.0000    0.0000    0.0000
  band No.  band energies     occupation 
    266       2.4635      2.00000
    267       2.5727      2.00000
    268       2.9990      2.00000
    269       5.4600      0.00000
    270       5.7683      0.00000
    271       6.7245      0.00000
```

The highest filled level is 3.047 eV and the lowest empty one 5.460, on the crystal's own zero. The band structure of this state, which has more k-points and is given with its DFT results, found its top 0.000 eV above the mesh's, so at 3.047 eV, and a gap of 2.412.

### The (001) face

The slab has 60 atoms in 1 repeat of the crystal, and as cut is 11.5 Å thick. No thicker one was run in DFT.

This is VASP's electrostatic energy of an electron, averaged over planes, on the slab's own zero. Each pair is a height above the slab's middle in Å and the energy in eV.

```
−13.03 2.694; −12.53 2.695; −12.03 2.697; −11.53 2.699; −11.03 2.702; −10.53 2.705; −10.03 2.708; −9.53 2.713; −9.03 2.717; −8.53 2.721; −8.03 2.725; −7.53 2.725; −7.03 2.695; −6.53 2.409; −6.03 0.238; −5.53 −1.544; −5.03 1.675; −4.53 −4.806; −4.03 −6.566; −3.53 −7.986; −3.03 −9.553; −2.53 −5.502; −2.03 −7.092; −1.53 3.011; −1.03 3.277; −0.53 −0.958; −0.03 −5.264; 0.47 −2.902; 0.97 2.724; 1.47 3.585; 1.97 −6.235; 2.47 −5.654; 2.97 −9.109; 3.47 −8.542; 3.97 −6.034; 4.47 −5.838; 4.97 1.861; 5.47 −1.300; 5.97 −0.191; 6.47 2.342; 6.97 2.713; 7.47 2.754; 7.97 2.756; 8.47 2.753; 8.97 2.749; 9.47 2.745; 9.97 2.742; 10.47 2.738; 10.97 2.736; 11.47 2.733; 11.97 2.731; 12.47 2.729; 12.97 2.729
```

The vacuum level, read 1.5 Å from the cell's edge, is 2.697 eV below the slab and 2.731 above it. It changes by 0.003 eV over the next 0.7 Å inward.

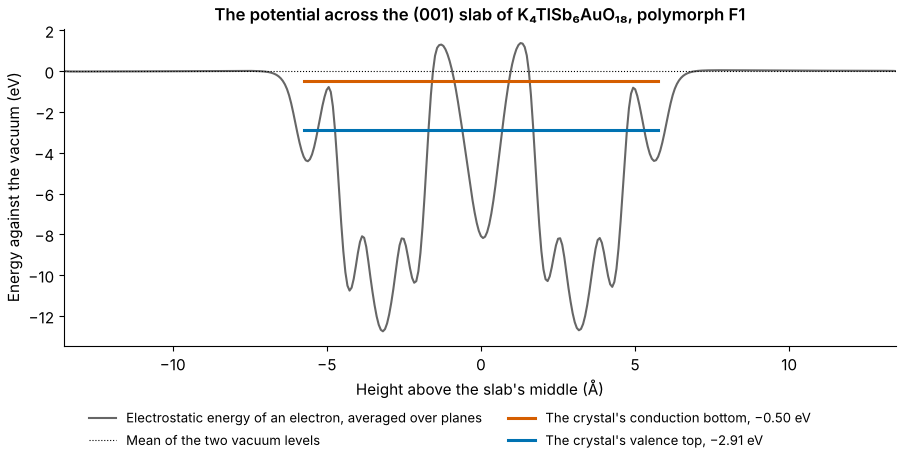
The potential across the (001) slab in r²SCAN+rVV10, with the crystal's band edges placed on it.

VASP printed the potential at each atom's core, and the levels at the k-points of the slab's highest filled one and its lowest empty one:

```
 average (electrostatic) potential at core
       1-123.1230       2-123.2140       3-123.2550       4-123.0154       5-123.1782
       6-123.1861       7-123.2233       8-123.4064       9-123.3666      10-123.3055
      11-123.2157      12-123.4994      13-123.1053      14-124.0811      15-124.0894
      16-123.2558      17-123.1299      18-122.9521      19-124.1147      20-124.1056
      21-123.1213      22-123.1203      23-123.1345      24-123.1407      25-123.1626
      26-123.2509      27-123.1074      28-123.3593      29-123.3730      30-123.1378
      31-123.1625      32-123.1719      33-123.0461      34-123.1726      35-123.0709
      36-123.1967      37 -85.3427      38 -85.3269      39 -85.3682      40 -84.4456
      41 -84.3428      42 -85.3115      43 -85.3397      44 -85.3197      45 -92.4237
      46 -92.4624      47 -92.2373      48 -92.5151      49 -92.4426      50 -92.2859
      51 -92.4131      52 -92.5147      53 -92.4292      54 -92.2769      55 -92.2265
      56 -92.2964      57 -98.4106      58 -98.0955      59 -57.1513      60 -57.0398

 k-point     5 :      -0.3333    0.3333    0.0000
  band No.  band energies     occupation 
    266      -0.8493      2.00000
    267      -0.4093      2.00000
    268      -0.1971      2.00000
    269       2.8445      0.00000
    270       3.1493      0.00000
    271       3.3047      0.00000

 k-point     1 :       0.0000    0.0000    0.0000
  band No.  band energies     occupation 
    266      -0.7770      2.00000
    267      -0.6556      2.00000
    268      -0.2430      2.00000
    269       2.1838      0.00000
    270       2.2070      0.00000
    271       2.7770      0.00000
```

The potential at each atom's core, in eV, is compared with that at the same site of the crystal. The atoms marked as inner give the shift between the two zeros, and the others show how far the face's influence reaches.

| Atom | Height (Å) | In the slab | In the crystal | Shift | Inner |
| --- | --- | --- | --- | --- | --- |
| K 38 | −5.61 | −85.327 | −81.405 | −3.922 |  |
| K 37 | −5.60 | −85.343 | −81.325 | −4.018 |  |
| K 39 | −5.53 | −85.368 | −81.542 | −3.827 |  |
| O 1 | −4.35 | −123.123 | −119.870 | −3.254 |  |
| O 2 | −4.35 | −123.214 | −119.966 | −3.248 |  |
| O 3 | −4.34 | −123.255 | −120.000 | −3.255 |  |
| O 4 | −4.32 | −123.015 | −119.761 | −3.254 |  |
| O 5 | −4.32 | −123.178 | −119.909 | −3.269 |  |
| O 6 | −4.32 | −123.186 | −119.944 | −3.242 |  |
| O 7 | −4.32 | −123.223 | −119.963 | −3.260 |  |
| O 8 | −4.29 | −123.406 | −120.155 | −3.252 |  |
| O 9 | −4.27 | −123.367 | −120.122 | −3.245 |  |
| Sb 45 | −3.24 | −92.424 | −89.213 | −3.211 |  |
| Sb 46 | −3.21 | −92.462 | −89.255 | −3.208 |  |
| Sb 48 | −3.17 | −92.515 | −89.246 | −3.269 |  |
| Sb 47 | −3.17 | −92.237 | −89.025 | −3.212 |  |
| Sb 49 | −3.16 | −92.443 | −89.176 | −3.266 |  |
| Sb 50 | −3.15 | −92.286 | −89.018 | −3.268 |  |
| O 10 | −2.12 | −123.305 | −120.053 | −3.252 | yes |
| O 11 | −2.11 | −123.216 | −119.960 | −3.255 | yes |
| O 12 | −2.09 | −123.499 | −120.250 | −3.250 | yes |
| O 13 | −2.07 | −123.105 | −119.865 | −3.240 | yes |
| O 14 | −2.05 | −124.081 | −120.837 | −3.244 | yes |
| O 15 | −2.04 | −124.089 | −120.850 | −3.240 | yes |
| O 16 | −2.04 | −123.256 | −120.008 | −3.248 | yes |
| O 17 | −2.03 | −123.130 | −119.875 | −3.255 | yes |
| O 18 | −2.02 | −122.952 | −119.715 | −3.238 | yes |
| Tl 59 | −0.49 | −57.151 | −53.893 | −3.258 | yes |
| Au 57 | −0.05 | −98.411 | −95.174 | −3.237 | yes |
| Au 58 | −0.03 | −98.096 | −94.862 | −3.234 | yes |
| K 40 | 0.07 | −84.446 | −81.196 | −3.250 | yes |
| Tl 60 | 0.23 | −57.040 | −53.791 | −3.249 | yes |
| K 41 | 0.37 | −84.343 | −81.085 | −3.258 | yes |
| O 19 | 1.97 | −124.115 | −120.886 | −3.229 | yes |
| O 20 | 1.99 | −124.106 | −120.881 | −3.225 | yes |
| O 21 | 2.05 | −123.121 | −119.895 | −3.226 | yes |
| O 22 | 2.07 | −123.120 | −119.881 | −3.239 | yes |
| O 23 | 2.08 | −123.135 | −119.896 | −3.239 | yes |
| O 24 | 2.09 | −123.141 | −119.910 | −3.230 | yes |
| O 25 | 2.10 | −123.163 | −119.917 | −3.245 | yes |
| O 26 | 2.11 | −123.251 | −120.009 | −3.242 | yes |
| O 27 | 2.12 | −123.107 | −119.863 | −3.244 | yes |
| Sb 52 | 3.12 | −92.515 | −89.325 | −3.189 |  |
| Sb 51 | 3.16 | −92.413 | −89.163 | −3.250 |  |
| Sb 53 | 3.17 | −92.429 | −89.172 | −3.257 |  |
| Sb 55 | 3.19 | −92.227 | −89.031 | −3.196 |  |
| Sb 54 | 3.19 | −92.277 | −89.015 | −3.262 |  |
| Sb 56 | 3.27 | −92.296 | −89.085 | −3.211 |  |
| O 28 | 4.21 | −123.359 | −120.129 | −3.230 |  |
| O 29 | 4.24 | −123.373 | −120.133 | −3.240 |  |
| O 30 | 4.30 | −123.138 | −119.911 | −3.227 |  |
| O 32 | 4.31 | −123.172 | −119.934 | −3.238 |  |
| O 31 | 4.32 | −123.162 | −119.926 | −3.237 |  |
| O 33 | 4.34 | −123.046 | −119.799 | −3.248 |  |
| O 34 | 4.39 | −123.173 | −119.920 | −3.253 |  |
| O 35 | 4.39 | −123.071 | −119.823 | −3.247 |  |
| O 36 | 4.39 | −123.197 | −119.944 | −3.253 |  |
| K 42 | 5.57 | −85.311 | −81.465 | −3.847 |  |
| K 43 | 5.57 | −85.340 | −81.395 | −3.944 |  |
| K 44 | 5.61 | −85.320 | −81.406 | −3.913 |  |

The 24 inner atoms' mean shift is −3.243 eV, with a scatter of 0.008 about a slope that, if it went on, would drop 0.02 eV from the middle to a side.

So the crystal's valence top lies at 3.047 + (−3.243) = −0.196 eV on the slab's zero. The ionisation energy is 2.714 − (−0.196) = 2.910 eV, as the mean of 2.89 below and 2.93 above. The electron affinity is that less the gap, 2.910 − 2.412 = 0.498 eV.

To test the mesh, the slab's starting geometry is run on 3×3×1 and on 4×4×1. The cores' potentials and the planar averages, on each in turn:

```
 average (electrostatic) potential at core
       1-123.0300       2-123.1277       3-123.1686       4-122.9303       5-123.0882
       6-123.0998       7-123.1366       8-123.3172       9-123.2789      10-123.1783
      11-123.0861      12-123.3734      13-122.9761      14-123.9575      15-123.9737
      16-123.1292      17-123.0044      18-122.8318      19-123.9997      20-123.9906
      21-122.9922      22-122.9945      23-123.0062      24-123.0066      25-123.0354
      26-123.1189      27-122.9787      28-123.2483      29-123.2597      30-123.0315
      31-123.0546      32-123.0600      33-122.9374      34-123.0671      35-122.9641
      36-123.0950      37 -85.4479      38 -85.4426      39 -85.4733      40 -84.3196
      41 -84.2170      42 -85.3612      43 -85.3853      44 -85.3750      45 -92.3142
      46 -92.3556      47 -92.1270      48 -92.4119      49 -92.3390      50 -92.1799
      51 -92.2982      52 -92.3975      53 -92.3156      54 -92.1592      55 -92.1046
      56 -92.1767      57 -98.2898      58 -97.9764      59 -57.0282      60 -56.9145

−12.03 2.575; −10.53 2.579; −9.03 2.584; −7.53 2.578; −6.03 −0.383; −4.53 −4.500; −3.03 −9.412; −1.53 3.140; −0.03 −5.137; 1.47 3.712; 2.97 −8.972; 4.47 −5.583; 5.97 −0.634; 7.47 2.675; 8.97 2.681; 10.47 2.677; 11.97 2.673

 average (electrostatic) potential at core
       1-123.0250       2-123.1221       3-123.1634       4-122.9263       5-123.0835
       6-123.0948       7-123.1321       8-123.3123       9-123.2745      10-123.1713
      11-123.0786      12-123.3668      13-122.9689      14-123.9493      15-123.9658
      16-123.1222      17-122.9976      18-122.8244      19-123.9916      20-123.9827
      21-122.9854      22-122.9876      23-122.9994      24-122.9994      25-123.0300
      26-123.1118      27-122.9721      28-123.2433      29-123.2546      30-123.0272
      31-123.0499      32-123.0555      33-122.9331      34-123.0622      35-122.9599
      36-123.0909      37 -85.4388      38 -85.4334      39 -85.4641      40 -84.3131
      41 -84.2105      42 -85.3522      43 -85.3762      44 -85.3658      45 -92.3054
      46 -92.3472      47 -92.1188      48 -92.4033      49 -92.3307      50 -92.1715
      51 -92.2894      52 -92.3893      53 -92.3070      54 -92.1505      55 -92.0958
      56 -92.1680      57 -98.2813      58 -97.9699      59 -57.0218      60 -56.9083

−12.03 2.561; −10.53 2.569; −9.03 2.581; −7.53 2.584; −6.03 −0.376; −4.53 −4.493; −3.03 −9.405; −1.53 3.147; −0.03 −5.131; 1.47 3.719; 2.97 −8.965; 4.47 −5.576; 5.97 −0.627; 7.47 2.680; 8.97 2.679; 10.47 2.666; 11.97 2.657
```

The vacuum level less the inner cores' mean is 2.623 − (−112.391) = 115.014 eV on the first, and 2.609 − (−112.384) = 114.993 on the second.

At each point of the relaxation the driver returned the mean vacuum level and the held cores' mean potential, in eV.

| Point | Vacuum | Cores | Difference |
| --- | --- | --- | --- |
| 1 | 2.624 | −112.391 | 115.015 |
| 2 | 2.714 | −112.516 | 115.230 |

For both energies the error in eV is 0.008 for the inner cores' scatter, 0.015 for the field inside, 0.215 for the last step of the relaxation and 0.021 for the mesh, which combine as √(0.008² + 0.015² + 0.215² + 0.021²) = 0.217. The slab's highest filled level lies 0.00 eV below the crystal's valence top. Within the atoms' spheres it is 36% O p, 26% Tl s and 26% Au d, with 12% on the 60% of the atoms that lie within 2.5 Å of the outermost. The slab's lowest empty level lies 0.03 eV below the crystal's conduction bottom. Within the atoms' spheres it is 31% Sb s, 30% O p and 18% O s, with 65% on the 60% of the atoms that lie within 2.5 Å of the outermost.

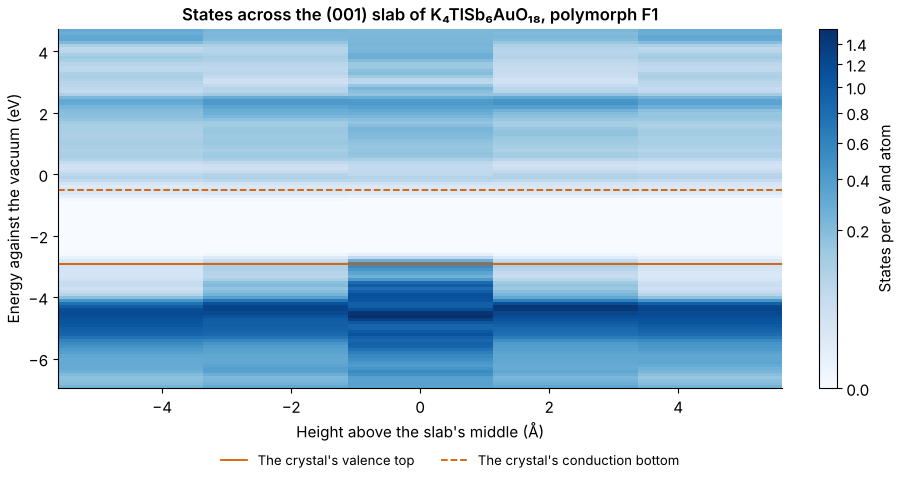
The density of states in slices across the (001) slab in r²SCAN+rVV10, counting only what lies within the atoms' spheres, with each atom shared between its two nearest slices. It comes from a 3×3×1 mesh with each level broadened by a Gaussian of 0.1 eV, so edges are blurred and a wide band can show false dips. The colour scale is stretched at its low end, so that faint states show.

These are the states per eV and atom near the edges, by slices of height in Å. Energies are in eV from the crystal's valence top.

| Energy | −5.6 to −3.4 | −3.4 to −1.1 | −1.1 to 1.1 | 1.1 to 3.4 | 3.4 to 5.6 |
| --- | --- | --- | --- | --- | --- |
| −2.40 | 0.756 | 0.732 | 0.968 | 0.668 | 0.690 |
| −2.20 | 0.918 | 0.884 | 1.018 | 0.817 | 0.873 |
| −2.00 | 1.038 | 0.943 | 0.878 | 0.921 | 1.002 |
| −1.80 | 1.094 | 0.977 | 1.338 | 1.079 | 1.100 |
| −1.60 | 1.210 | 1.207 | 1.457 | 1.265 | 1.197 |
| −1.40 | 0.962 | 1.272 | 0.949 | 1.475 | 1.235 |
| −1.20 | 0.437 | 0.715 | 1.080 | 0.620 | 0.454 |
| −1.00 | 0.078 | 0.244 | 1.145 | 0.231 | 0.077 |
| −0.80 | 0.035 | 0.158 | 0.792 | 0.142 | 0.031 |
| −0.60 | 0.045 | 0.180 | 0.812 | 0.133 | 0.033 |
| −0.40 | 0.021 | 0.072 | 0.262 | 0.045 | 0.014 |
| −0.20 | 0.022 | 0.094 | 0.446 | 0.077 | 0.020 |
| 0.00 | 0.021 | 0.088 | 0.541 | 0.102 | 0.026 |
| 0.20 | 0.002 | 0.009 | 0.055 | 0.010 | 0.002 |
| 0.40 | 0.000 | 0.000 | 0.000 | 0.000 | 0.000 |
| 0.60 | 0.000 | 0.000 | 0.000 | 0.000 | 0.000 |
| 0.80 | 0.000 | 0.000 | 0.000 | 0.000 | 0.000 |
| 1.00 | 0.000 | 0.000 | 0.000 | 0.000 | 0.000 |
| 1.20 | 0.000 | 0.000 | 0.000 | 0.000 | 0.000 |
| 1.40 | 0.000 | 0.000 | 0.000 | 0.000 | 0.000 |
| 1.60 | 0.000 | 0.000 | 0.000 | 0.000 | 0.000 |
| 1.80 | 0.000 | 0.000 | 0.000 | 0.000 | 0.000 |
| 2.00 | 0.000 | 0.000 | 0.000 | 0.000 | 0.000 |
| 2.20 | 0.003 | 0.004 | 0.003 | 0.002 | 0.002 |
| 2.40 | 0.016 | 0.020 | 0.016 | 0.020 | 0.016 |
| 2.60 | 0.021 | 0.025 | 0.030 | 0.023 | 0.019 |
| 2.80 | 0.079 | 0.095 | 0.085 | 0.095 | 0.080 |
| 3.00 | 0.038 | 0.046 | 0.058 | 0.055 | 0.046 |
| 3.20 | 0.030 | 0.034 | 0.051 | 0.028 | 0.024 |
| 3.40 | 0.083 | 0.102 | 0.107 | 0.074 | 0.061 |
| 3.60 | 0.101 | 0.125 | 0.166 | 0.115 | 0.095 |
| 3.80 | 0.104 | 0.126 | 0.152 | 0.109 | 0.093 |
| 4.00 | 0.111 | 0.143 | 0.178 | 0.134 | 0.108 |
| 4.20 | 0.096 | 0.139 | 0.209 | 0.164 | 0.119 |
| 4.40 | 0.105 | 0.142 | 0.230 | 0.145 | 0.106 |
| 4.60 | 0.122 | 0.124 | 0.157 | 0.115 | 0.110 |
| 4.80 | 0.183 | 0.226 | 0.233 | 0.172 | 0.156 |

### The hybrid's correction

A semilocal functional usually puts a crystal's filled levels too high and its gap too narrow. The effect of the hybrid HSE06 is found on a thin slab of 60 atoms cut on (001) and relaxed in PET-MAD, and on the crystal. Each is run in both functionals at one geometry, cutoff (500 eV) and mesh, so that those errors cancel. The slab gives the move of the valence top against the vacuum, and the crystal the change of the gap.

The thin slab in r²SCAN+rVV10, with its cycles, its levels at the two edges and its planar average:

```
       N       E                     dE             d eps       ncg     rms          rms(c)
DAV:   1    -0.874036672946E+03   -0.87404E+03   -0.96954E-03  1095   0.136E+00    0.194E-01
DAV:   2    -0.874036157589E+03    0.51536E-03   -0.20456E-03  1125   0.478E-01    0.141E-01
DAV:   3    -0.874035839314E+03    0.31828E-03   -0.11865E-03   990   0.377E-01    0.441E-02
DAV:   4    -0.874035878830E+03   -0.39517E-04   -0.56547E-04  1050   0.141E-01    0.132E-02
DAV:   5    -0.874035882580E+03   -0.37500E-05   -0.43742E-05   660   0.705E-02
   1 F= -.87403588E+03 E0= -.87403588E+03  d E =-.736617E-75

 k-point     1 :       0.0000    0.0000    0.0000
  band No.  band energies     occupation 
    266      -0.6710      2.00000
    267      -0.5532      2.00000
    268      -0.1363      2.00000
    269       2.2281      0.00000
    270       2.2727      0.00000
    271       2.6833      0.00000

−13.03 2.591; −12.53 2.591; −12.03 2.591; −11.53 2.591; −11.03 2.591; −10.53 2.591; −10.03 2.591; −9.53 2.590; −9.03 2.590; −8.53 2.590; −8.03 2.589; −7.53 2.582; −7.03 2.537; −6.53 2.156; −6.03 −0.379; −5.53 −1.365; −5.03 2.255; −4.53 −4.485; −4.03 −6.509; −3.53 −7.851; −3.03 −9.412; −2.53 −5.365; −2.03 −6.957; −1.53 3.131; −1.03 3.389; −0.53 −0.853; −0.03 −5.163; 0.47 −2.800; 0.97 2.831; 1.47 3.697; 1.97 −6.115; 2.47 −5.540; 2.97 −8.981; 3.47 −8.395; 3.97 −5.941; 4.47 −5.578; 4.97 2.321; 5.47 −1.030; 5.97 −0.640; 6.47 2.145; 6.97 2.612; 7.47 2.667; 7.97 2.675; 8.47 2.677; 8.97 2.677; 9.47 2.677; 9.97 2.677; 10.47 2.677; 10.97 2.677; 11.47 2.677; 11.97 2.677; 12.47 2.677; 12.97 2.677
```

The crystal in r²SCAN+rVV10:

```
       N       E                     dE             d eps       ncg     rms          rms(c)
DAV:   1    -0.878010021907E+03   -0.87801E+03   -0.11617E+01  4740   0.316E+01    0.842E+00
DAV:   2    -0.878008746633E+03    0.12753E-02   -0.17004E+00  5070   0.174E+01    0.366E+00
DAV:   3    -0.878001228492E+03    0.75181E-02   -0.37219E-01  5265   0.770E+00    0.153E+00
DAV:   4    -0.878011498331E+03   -0.10270E-01   -0.11014E-01  5250   0.248E+00    0.114E+00
DAV:   5    -0.878011945289E+03   -0.44696E-03   -0.16389E-02  5220   0.117E+00    0.980E-01
DAV:   6    -0.878011930717E+03    0.14572E-04   -0.97958E-03  5280   0.117E+00    0.191E-01
DAV:   7    -0.878012043032E+03   -0.11231E-03   -0.32587E-03  5235   0.520E-01    0.880E-02
DAV:   8    -0.878012119554E+03   -0.76523E-04   -0.68502E-04  4110   0.252E-01    0.706E-02
DAV:   9    -0.878012163150E+03   -0.43596E-04   -0.20482E-04  3765   0.123E-01    0.415E-02
DAV:  10    -0.878012180735E+03   -0.17584E-04   -0.47808E-05  2535   0.133E-01
   1 F= -.87801218E+03 E0= -.87801218E+03  d E =-.389427E-17

 k-point     4 :       0.5000    0.5000    0.0000
  band No.  band energies     occupation 
    266       2.3670      2.00000
    267       2.8600      2.00000
    268       3.0601      2.00000
    269       6.1393      0.00000
    270       6.3364      0.00000
    271       6.5580      0.00000

 k-point     1 :       0.0000    0.0000    0.0000
  band No.  band energies     occupation 
    266       2.4631      2.00000
    267       2.5715      2.00000
    268       2.9974      2.00000
    269       5.4608      0.00000
    270       5.7690      0.00000
    271       6.7239      0.00000
```

The thin slab in HSE06, with its cycles, its levels at the two edges and its planar average:

```
       N       E                     dE             d eps       ncg     rms          rms(c)
DAV:   1    -0.433646549022E+03   -0.43365E+03   -0.12539E+01  1140   0.265E+01    0.545E+00
DAV:   2    -0.433947616490E+03   -0.30107E+00   -0.19671E+00  1320   0.102E+01    0.454E+00
DAV:   3    -0.433827957124E+03    0.11966E+00   -0.50702E-01  1260   0.107E+01    0.169E+00
DAV:   4    -0.433843630233E+03   -0.15673E-01   -0.13097E-01  1320   0.188E+00    0.204E+00
DAV:   5    -0.433851672459E+03   -0.80422E-02   -0.22130E-02  1320   0.118E+00    0.252E+00
DAV:   6    -0.433828882484E+03    0.22790E-01   -0.35537E-02  1140   0.314E+00    0.915E-01
DAV:   7    -0.433830601683E+03   -0.17192E-02   -0.12336E-02  1290   0.488E-01    0.567E-01
DAV:   8    -0.433830805925E+03   -0.20424E-03   -0.14109E-03  1320   0.252E-01    0.536E-01
DAV:   9    -0.433830767621E+03    0.38304E-04   -0.35747E-04  1080   0.156E-01    0.489E-01
DAV:  10    -0.433830296299E+03    0.47132E-03   -0.88869E-04  1170   0.492E-01    0.307E-01
DAV:  11    -0.433829954793E+03    0.34151E-03   -0.12618E-03  1170   0.350E-01    0.170E-01
DAV:  12    -0.433830013986E+03   -0.59193E-04   -0.37047E-04  1230   0.853E-02    0.135E-01
DAV:  13    -0.433830028896E+03   -0.14910E-04   -0.83198E-05   840   0.786E-02    0.133E-01
DAV:  14    -0.433830222274E+03   -0.19338E-03   -0.16373E-04   900   0.155E-01    0.100E-01
DAV:  15    -0.433830279482E+03   -0.57208E-04   -0.11443E-04   900   0.118E-01    0.592E-02
DAV:  16    -0.433830308777E+03   -0.29295E-04   -0.89474E-05  1080   0.609E-02    0.377E-02
DAV:  17    -0.433830369780E+03   -0.61004E-04   -0.49109E-05   690   0.574E-02    0.231E-02
DAV:  18    -0.433830506696E+03   -0.13692E-03   -0.12311E-04   990   0.615E-02    0.335E-02
DAV:  19    -0.433830549594E+03   -0.42898E-04   -0.28370E-05   630   0.426E-02    0.286E-02
DAV:  20    -0.433830565523E+03   -0.15929E-04   -0.72035E-06   570   0.311E-02    0.196E-02
DAV:  21    -0.433830599382E+03   -0.33859E-04   -0.25078E-05   690   0.316E-02    0.176E-02
DAV:  22    -0.433830707694E+03   -0.10831E-03   -0.19068E-05   600   0.518E-02    0.229E-02
DAV:  23    -0.433830725965E+03   -0.18271E-04   -0.77977E-06   600   0.247E-02    0.275E-02
DAV:  24    -0.433830738676E+03   -0.12711E-04   -0.47119E-06   600   0.248E-02    0.324E-02
DAV:  25    -0.433830757068E+03   -0.18392E-04   -0.36498E-06   570   0.240E-02    0.323E-02
DAV:  26    -0.433830769562E+03   -0.12494E-04   -0.31317E-06   570   0.223E-02    0.244E-02
DAV:  27    -0.433830773150E+03   -0.35878E-05   -0.23393E-06   600   0.226E-02
   1 F= -.43383077E+03 E0= -.43383077E+03  d E =-.105228E-28

 k-point     1 :       0.0000    0.0000    0.0000
  band No.  band energies     occupation 
    266      -1.1911      2.00000
    267      -1.0146      2.00000
    268      -0.5423      2.00000
    269       2.1606      0.00000
    270       2.2579      0.00000
    271       2.6741      0.00000

−13.03 2.578; −12.53 2.578; −12.03 2.578; −11.53 2.578; −11.03 2.578; −10.53 2.577; −10.03 2.577; −9.53 2.576; −9.03 2.576; −8.53 2.575; −8.03 2.573; −7.53 2.567; −7.03 2.521; −6.53 2.141; −6.03 −0.384; −5.53 −1.349; −5.03 2.294; −4.53 −4.435; −4.03 −6.464; −3.53 −7.794; −3.03 −9.351; −2.53 −5.319; −2.03 −6.930; −1.53 3.137; −1.03 3.347; −0.53 −0.928; −0.03 −5.237; 0.47 −2.875; 0.97 2.784; 1.47 3.698; 1.97 −6.088; 2.47 −5.497; 2.97 −8.922; 3.47 −8.336; 3.97 −5.894; 4.47 −5.529; 4.97 2.364; 5.47 −1.011; 5.97 −0.642; 6.47 2.132; 6.97 2.599; 7.47 2.654; 7.97 2.662; 8.47 2.663; 8.97 2.664; 9.47 2.665; 9.97 2.665; 10.47 2.666; 10.97 2.666; 11.47 2.666; 11.97 2.667; 12.47 2.667; 12.97 2.667
```

The crystal in HSE06:

```
       N       E                     dE             d eps       ncg     rms          rms(c)
DAV:   1    -0.435674050289E+03   -0.43567E+03   -0.41259E-01  4680   0.947E+00    0.249E+00
DAV:   2    -0.435655326967E+03    0.18723E-01   -0.87030E-02  4980   0.319E+00    0.170E+00
DAV:   3    -0.435630965655E+03    0.24361E-01   -0.86792E-02  4740   0.459E+00    0.661E-01
DAV:   4    -0.435635354442E+03   -0.43888E-02   -0.15563E-02  4920   0.154E+00    0.180E-01
DAV:   5    -0.435635442181E+03   -0.87739E-04   -0.13967E-03  5010   0.319E-01    0.229E-01
DAV:   6    -0.435634985805E+03    0.45638E-03   -0.26048E-03  4830   0.620E-01    0.530E-02
DAV:   7    -0.435635105937E+03   -0.12013E-03   -0.74842E-04  4380   0.153E-01    0.791E-02
DAV:   8    -0.435635117754E+03   -0.11817E-04   -0.13263E-04  3615   0.797E-02    0.601E-02
DAV:   9    -0.435635105683E+03    0.12070E-04   -0.20081E-05  2520   0.861E-02    0.539E-02
DAV:  10    -0.435635100353E+03    0.53303E-05   -0.47561E-05  2790   0.716E-02
   1 F= -.43563510E+03 E0= -.43563510E+03  d E =-.134011E-11

 k-point     4 :       0.5000    0.5000    0.0000
  band No.  band energies     occupation 
    266       1.8144      2.00000
    267       2.4399      2.00000
    268       2.6568      2.00000
    269       6.5226      0.00000
    270       6.7018      0.00000
    271       6.9122      0.00000

 k-point     1 :       0.0000    0.0000    0.0000
  band No.  band energies     occupation 
    266       1.9506      2.00000
    267       2.1088      2.00000
    268       2.5980      2.00000
    269       5.7830      0.00000
    270       6.0758      0.00000
    271       7.0671      0.00000
```

| eV | r²SCAN+rVV10 | HSE06 |
| --- | --- | --- |
| Slab (1×1×1): vacuum level | 2.633 | 2.622 |
| Slab: highest filled level | −0.136 | −0.542 |
| Slab: their difference | 2.769 | 3.164 |
| Crystal (2×2×1): highest filled level | 3.060 | 2.657 |
| Crystal: lowest empty level | 5.461 | 5.783 |
| Crystal: gap on that mesh | 2.401 | 3.126 |

HSE06 changes the ionisation energy by 3.164 − 2.769 = +0.395 eV, and the gap by +0.725 eV, to 3.14. The electron affinity therefore changes by −0.330 eV. These changes are applied to every face, which assumes that the thin slab's levels respond as the crystal's do. As a test, the thin slab's own gap goes from 2.364 to 2.703 eV, a change that differs from the crystal's by 0.386 eV. That is taken as the error of the shift, though it tests the gap and not the valence top alone.

### The alignment

| Face | Ionisation energy, r²SCAN+rVV10 (eV) | Electron affinity (eV) | Ionisation energy, shifted by HSE06 (eV) | Electron affinity (eV) |
| --- | --- | --- | --- | --- |
| (001) | 2.91 | 0.50 | 3.30 | 0.17 |

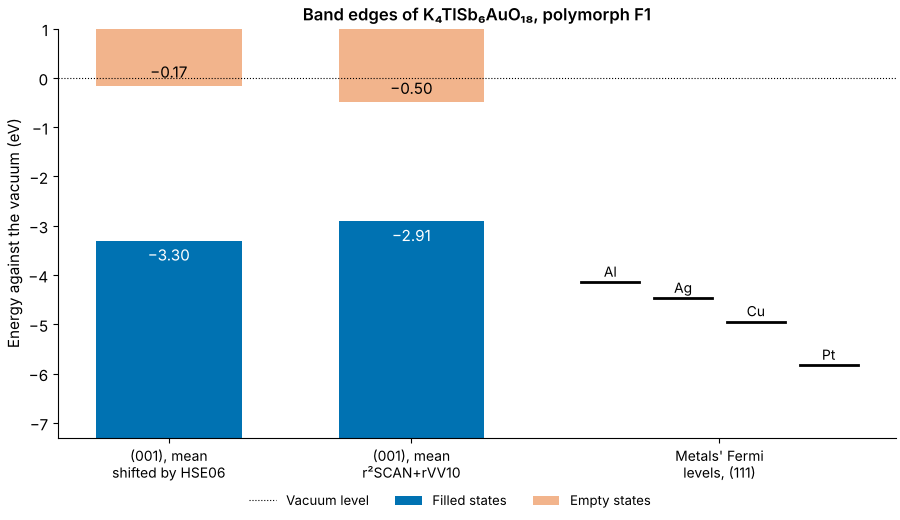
The band edges against the vacuum, face by face, beside the Fermi levels of metals as calculated in r²SCAN+rVV10. A mean is that of a slab's two unlike sides.

In r²SCAN+rVV10 the (001) slab has no state as much as 0.15 eV inside the crystal's gap, on its k-mesh.

By the Schottky–Mott rule a metal of work function Φ has a barrier of Φ less the affinity for electrons, and of the ionisation energy less Φ for holes. A negative barrier means that carriers spill in. Real interfaces have states of their own, which draw the barriers toward a common value. The metals' work functions come from (111) slabs, calculated in r²SCAN+rVV10 by the same method. For each, the Fermi level and the planar average were:

```
Al, 9 layers, 20×20×1 mesh

 E-fermi :   4.0038     XC(G=0):  -7.6679     alpha+bet : -9.9940

−14.64 8.146; −13.14 8.146; −11.64 8.032; −10.14 3.371; −8.64 −3.695; −7.14 −11.490; −5.64 3.044; −4.14 −6.661; −2.64 −9.401; −1.14 3.188; 0.36 −9.142; 1.86 −6.858; 3.36 3.047; 4.86 −11.383; 6.36 −4.547; 7.86 2.814; 9.36 −13.411; 10.86 7.278; 12.36 8.130; 13.86 8.147; 15.36 8.145
```

So Al has 8.146 − (4.004) = 4.14 eV.

```
Ag, 9 layers, 20×20×1 mesh

 E-fermi :   3.0705     XC(G=0):  -8.9833     alpha+bet : -6.3007

−15.12 7.538; −13.62 7.537; −12.12 7.489; −10.62 5.384; −9.12 −10.134; −7.62 −4.396; −6.12 2.654; −4.62 −13.264; −3.12 0.235; −1.62 −0.237; −0.12 −13.071; 1.38 2.918; 2.88 −5.026; 4.38 −9.917; 5.88 3.656; 7.38 −9.875; 8.88 −4.741; 10.38 3.585; 11.88 7.450; 13.38 7.536; 14.88 7.538
```

So Ag has 7.538 − (3.070) = 4.47 eV.

```
Cu, 10 layers, 22×22×1 mesh

 E-fermi :   1.7365     XC(G=0):  -9.4817     alpha+bet : -7.3724

−14.81 6.679; −13.31 6.674; −11.81 6.627; −10.31 4.255; −8.81 −5.879; −7.31 −8.695; −5.81 −1.137; −4.31 0.255; −2.81 −7.567; −1.31 −7.301; 0.19 0.661; 1.69 −1.623; 3.19 −9.003; 4.69 −5.147; 6.19 1.355; 7.69 −3.765; 9.19 −9.046; 10.69 5.743; 12.19 6.656; 13.69 6.675; 15.19 6.680
```

So Cu has 6.679 − (1.736) = 4.94 eV.

```
Pt, 9 layers, 20×20×1 mesh

 E-fermi :   4.3449     XC(G=0): -10.1580     alpha+bet : -9.2344

−14.69 10.172; −13.19 10.170; −11.69 10.127; −10.19 6.765; −8.69 −10.223; −7.19 −10.721; −5.69 3.965; −4.19 −12.144; −2.69 −10.215; −1.19 3.995; 0.31 −12.902; 1.81 −9.117; 3.31 3.831; 4.81 −13.684; 6.31 −8.427; 7.81 4.113; 9.31 −14.334; 10.81 9.616; 12.31 10.164; 13.81 10.171; 15.31 10.172
```

So Pt has 10.172 − (4.345) = 5.83 eV.

The barriers are those on (001), as the mean of its two sides, in the HSE06-shifted levels, whose ionisation energy is 3.30 eV and affinity 0.17 eV.

| Metal | Φ on (111) (eV) | Barrier for electrons (eV) | Barrier for holes (eV) |
| --- | --- | --- | --- |
| Al | 4.14 | 3.97 | −0.84 |
| Ag | 4.47 | 4.30 | −1.16 |
| Cu | 4.94 | 4.78 | −1.64 |
| Pt | 5.83 | 5.66 | −2.52 |

### Other orderings of this polymorph

#### F1-3

It stands for 26% of the weight at 300 K. For its crystal VASP printed:

```
 average (electrostatic) potential at core
       1-120.8140       2-119.8488       3-120.1767       4-119.9599       5-119.8244
       6-119.8696       7-119.9364       8-120.0579       9-119.9624      10-119.8141
      11-120.0871      12-119.8494      13-119.8367      14-119.9860      15-119.7324
      16-119.9140      17-120.1520      18-119.8741      19-119.8634      20-119.9161
      21-119.7330      22-120.8888      23-119.8379      24-119.9778      25-120.0555
      26-120.8155      27-119.8985      28-119.9637      29-119.9459      30-120.1656
      31-120.1466      32-119.8777      33-119.9577      34-120.0676      35-119.8958
      36-120.8823      37 -81.1475      38 -81.4075      39 -81.3273      40 -81.5256
      41 -81.4679      42 -81.4033      43 -81.3027      44 -81.4005      45 -89.0855
      46 -89.2232      47 -89.0398      48 -89.1943      49 -89.0436      50 -89.0040
      51 -89.1532      52 -89.0071      53 -89.3616      54 -89.2038      55 -89.2043
      56 -89.1411      57 -94.8300      58 -95.0305      59 -53.8308      60 -53.6988

 k-point     4 :       0.3333    0.3333    0.0000
  band No.  band energies     occupation 
    266       2.4315      2.00000
    267       2.6813      2.00000
    268       3.1412      2.00000
    269       5.8518      0.00000
    270       6.2190      0.00000
    271       6.6620      0.00000

 k-point     1 :       0.0000    0.0000    0.0000
  band No.  band energies     occupation 
    266       2.4542      2.00000
    267       2.5986      2.00000
    268       2.9757      2.00000
    269       5.4553      0.00000
    270       5.7849      0.00000
    271       6.8681      0.00000
```

With the k-points of its band structure as well, its valence top is 3.141 eV, and its gap is 2.314 eV.

##### The (001) face of F1-3

The slab has 60 atoms in 1 repeat of the crystal, and as cut is 11.5 Å thick. No thicker one was run in DFT.

This is VASP's electrostatic energy of an electron, averaged over planes, on the slab's own zero. Each pair is a height above the slab's middle in Å and the energy in eV.

```
−13.03 2.688; −12.53 2.688; −12.03 2.689; −11.53 2.689; −11.03 2.690; −10.53 2.691; −10.03 2.693; −9.53 2.694; −9.03 2.695; −8.53 2.695; −8.03 2.695; −7.53 2.691; −7.03 2.655; −6.53 2.357; −6.03 0.122; −5.53 −1.573; −5.03 1.725; −4.53 −4.708; −4.03 −6.585; −3.53 −8.007; −3.03 −9.560; −2.53 −5.497; −2.03 −7.102; −1.53 2.893; −1.03 3.164; −0.53 −1.822; −0.03 −5.727; 0.47 −1.578; 0.97 3.035; 1.47 3.632; 1.97 −6.340; 2.47 −5.625; 2.97 −9.146; 3.47 −8.479; 3.97 −6.032; 4.47 −5.820; 4.97 1.968; 5.47 −1.283; 5.97 −0.206; 6.47 2.331; 6.97 2.709; 7.47 2.754; 7.97 2.760; 8.47 2.761; 8.97 2.761; 9.47 2.760; 9.97 2.760; 10.47 2.759; 10.97 2.758; 11.47 2.758; 11.97 2.757; 12.47 2.756; 12.97 2.756
```

The vacuum level, read 1.5 Å from the cell's edge, is 2.689 eV below the slab and 2.757 above it. It changes by 0.001 eV over the next 0.7 Å inward.

VASP printed the potential at each atom's core, and the levels at the k-points of the slab's highest filled one and its lowest empty one:

```
 average (electrostatic) potential at core
       1-123.2363       2-123.1978       3-123.1470       4-123.0980       5-123.2310
       6-123.2300       7-123.1321       8-123.4395       9-123.4165      10-123.3379
      11-123.1170      12-123.1040      13-123.1574      14-123.2396      15-123.0661
      16-123.3401      17-124.1337      18-124.1317      19-124.0322      20-124.0356
      21-123.2781      22-123.1223      23-122.9525      24-123.0644      25-123.0724
      26-123.2141      27-123.4021      28-123.3771      29-123.2828      30-122.9637
      31-123.1598      32-123.1052      33-123.1799      34-123.1119      35-123.1569
      36-123.2025      37 -85.4052      38 -85.3693      39 -85.3907      40 -84.3962
      41 -84.5519      42 -85.3358      43 -85.3051      44 -85.3178      45 -92.3228
      46 -92.2641      47 -92.4912      48 -92.5843      49 -92.3277      50 -92.4315
      51 -92.2503      52 -92.3857      53 -92.4445      54 -92.1966      55 -92.3866
      56 -92.4124      57 -98.0617      58 -98.2660      59 -56.9590      60 -57.0827

 k-point     4 :       0.3333    0.3333    0.0000
  band No.  band energies     occupation 
    266      -0.8063      2.00000
    267      -0.5595      2.00000
    268      -0.1037      2.00000
    269       2.5506      0.00000
    270       2.6737      0.00000
    271       2.9864      0.00000

 k-point     1 :       0.0000    0.0000    0.0000
  band No.  band energies     occupation 
    266      -0.7740      2.00000
    267      -0.6370      2.00000
    268      -0.2675      2.00000
    269       2.1617      0.00000
    270       2.2143      0.00000
    271       2.7397      0.00000
```

The potential at each atom's core, in eV, is compared with that at the same site of the crystal. The atoms marked as inner give the shift between the two zeros, and the others show how far the face's influence reaches.

| Atom | Height (Å) | In the slab | In the crystal | Shift | Inner |
| --- | --- | --- | --- | --- | --- |
| K 38 | −5.61 | −85.369 | −81.400 | −3.969 |  |
| K 39 | −5.58 | −85.391 | −81.468 | −3.923 |  |
| K 37 | −5.58 | −85.405 | −81.407 | −3.998 |  |
| O 1 | −4.39 | −123.236 | −119.946 | −3.290 |  |
| O 3 | −4.38 | −123.147 | −119.870 | −3.277 |  |
| O 2 | −4.38 | −123.198 | −119.914 | −3.284 |  |
| O 4 | −4.33 | −123.098 | −119.824 | −3.274 |  |
| O 5 | −4.32 | −123.231 | −119.964 | −3.267 |  |
| O 6 | −4.30 | −123.230 | −119.960 | −3.270 |  |
| O 7 | −4.29 | −123.132 | −119.874 | −3.258 |  |
| O 8 | −4.26 | −123.439 | −120.166 | −3.274 |  |
| O 9 | −4.21 | −123.416 | −120.152 | −3.264 |  |
| Sb 45 | −3.26 | −92.323 | −89.085 | −3.237 |  |
| Sb 47 | −3.19 | −92.491 | −89.204 | −3.287 |  |
| Sb 46 | −3.18 | −92.264 | −89.044 | −3.221 |  |
| Sb 49 | −3.18 | −92.328 | −89.040 | −3.288 |  |
| Sb 50 | −3.15 | −92.431 | −89.153 | −3.278 |  |
| Sb 48 | −3.13 | −92.584 | −89.362 | −3.223 |  |
| O 10 | −2.11 | −123.338 | −120.068 | −3.270 | yes |
| O 11 | −2.09 | −123.117 | −119.849 | −3.268 | yes |
| O 12 | −2.09 | −123.104 | −119.838 | −3.266 | yes |
| O 13 | −2.08 | −123.157 | −119.896 | −3.262 | yes |
| O 14 | −2.08 | −123.240 | −119.978 | −3.262 | yes |
| O 15 | −2.07 | −123.066 | −119.814 | −3.252 | yes |
| O 16 | −2.05 | −123.340 | −120.087 | −3.253 | yes |
| O 17 | −1.99 | −124.134 | −120.889 | −3.245 | yes |
| O 18 | −1.98 | −124.132 | −120.882 | −3.249 | yes |
| Tl 59 | −0.43 | −56.959 | −53.699 | −3.260 | yes |
| K 40 | −0.14 | −84.396 | −81.147 | −3.249 | yes |
| K 41 | −0.09 | −84.552 | −81.303 | −3.249 | yes |
| Au 57 | 0.03 | −98.062 | −94.830 | −3.232 | yes |
| Au 58 | 0.05 | −98.266 | −95.031 | −3.236 | yes |
| Tl 60 | 0.48 | −57.083 | −53.831 | −3.252 | yes |
| O 19 | 2.04 | −124.032 | −120.814 | −3.218 | yes |
| O 20 | 2.04 | −124.036 | −120.816 | −3.220 | yes |
| O 21 | 2.05 | −123.278 | −120.055 | −3.223 | yes |
| O 22 | 2.06 | −123.122 | −119.898 | −3.224 | yes |
| O 23 | 2.06 | −122.953 | −119.732 | −3.220 | yes |
| O 24 | 2.06 | −123.064 | −119.849 | −3.216 | yes |
| O 25 | 2.08 | −123.072 | −119.837 | −3.236 | yes |
| O 26 | 2.08 | −123.214 | −119.986 | −3.228 | yes |
| O 27 | 2.11 | −123.402 | −120.177 | −3.225 | yes |
| Sb 51 | 3.15 | −92.250 | −89.007 | −3.243 |  |
| Sb 52 | 3.16 | −92.386 | −89.141 | −3.245 |  |
| Sb 54 | 3.19 | −92.197 | −89.004 | −3.193 |  |
| Sb 53 | 3.19 | −92.445 | −89.194 | −3.250 |  |
| Sb 55 | 3.19 | −92.387 | −89.204 | −3.183 |  |
| Sb 56 | 3.20 | −92.412 | −89.223 | −3.189 |  |
| O 28 | 4.27 | −123.377 | −120.147 | −3.230 |  |
| O 29 | 4.27 | −123.283 | −120.058 | −3.225 |  |
| O 33 | 4.32 | −123.180 | −119.958 | −3.222 |  |
| O 32 | 4.32 | −123.105 | −119.878 | −3.227 |  |
| O 30 | 4.32 | −122.964 | −119.733 | −3.231 |  |
| O 31 | 4.32 | −123.160 | −119.936 | −3.223 |  |
| O 34 | 4.33 | −123.112 | −119.863 | −3.249 |  |
| O 35 | 4.34 | −123.157 | −119.916 | −3.241 |  |
| O 36 | 4.36 | −123.203 | −119.962 | −3.240 |  |
| K 42 | 5.54 | −85.336 | −81.526 | −3.810 |  |
| K 44 | 5.61 | −85.318 | −81.327 | −3.991 |  |
| K 43 | 5.61 | −85.305 | −81.403 | −3.902 |  |

The 24 inner atoms' mean shift is −3.242 eV, with a scatter of 0.008 about a slope that, if it went on, would drop 0.05 eV from the middle to a side.

So the crystal's valence top lies at 3.141 + (−3.242) = −0.101 eV on the slab's zero. The ionisation energy is 2.723 − (−0.101) = 2.824 eV, as the mean of 2.79 below and 2.86 above. The electron affinity is that less the gap, 2.824 − 2.314 = 0.510 eV.

At each point of the relaxation the driver returned the mean vacuum level and the held cores' mean potential, in eV.

| Point | Vacuum | Cores | Difference |
| --- | --- | --- | --- |
| 1 | 2.637 | −112.390 | 115.027 |
| 2 | 2.724 | −112.519 | 115.243 |
| 3 | 2.723 | −112.505 | 115.228 |

For both energies the error in eV is 0.008 for the inner cores' scatter, 0.049 for the field inside and 0.015 for the last step of the relaxation, which combine as √(0.008² + 0.049² + 0.015²) = 0.052. The slab's highest filled level lies 0.00 eV below the crystal's valence top. Within the atoms' spheres it is 32% Tl s, 29% O p and 28% Au d, with 9% on the 60% of the atoms that lie within 2.5 Å of the outermost. The slab's lowest empty level lies 0.05 eV below the crystal's conduction bottom. Within the atoms' spheres it is 30% O p, 28% Sb s and 17% O s, with 62% on the 60% of the atoms that lie within 2.5 Å of the outermost.

These are the states per eV and atom near the edges, by slices of height in Å. Energies are in eV from the crystal's valence top.

| Energy | −5.6 to −3.4 | −3.4 to −1.1 | −1.1 to 1.1 | 1.1 to 3.4 | 3.4 to 5.6 |
| --- | --- | --- | --- | --- | --- |
| −2.40 | 0.853 | 0.820 | 1.056 | 0.801 | 0.829 |
| −2.20 | 0.961 | 0.893 | 1.033 | 0.882 | 0.930 |
| −2.00 | 1.091 | 1.054 | 0.919 | 0.951 | 1.043 |
| −1.80 | 1.137 | 1.155 | 1.555 | 1.086 | 1.157 |
| −1.60 | 1.260 | 1.427 | 1.505 | 1.240 | 1.193 |
| −1.40 | 0.715 | 0.955 | 0.791 | 1.151 | 0.853 |
| −1.20 | 0.112 | 0.234 | 1.214 | 0.536 | 0.292 |
| −1.00 | 0.041 | 0.171 | 1.046 | 0.207 | 0.060 |
| −0.80 | 0.039 | 0.164 | 0.971 | 0.223 | 0.049 |
| −0.60 | 0.030 | 0.104 | 0.531 | 0.141 | 0.038 |
| −0.40 | 0.025 | 0.092 | 0.420 | 0.074 | 0.021 |
| −0.20 | 0.016 | 0.076 | 0.368 | 0.076 | 0.017 |
| 0.00 | 0.010 | 0.050 | 0.352 | 0.065 | 0.014 |
| 0.20 | 0.001 | 0.003 | 0.026 | 0.004 | 0.001 |
| 0.40 | 0.000 | 0.000 | 0.000 | 0.000 | 0.000 |
| 0.60 | 0.000 | 0.000 | 0.000 | 0.000 | 0.000 |
| 0.80 | 0.000 | 0.000 | 0.000 | 0.000 | 0.000 |
| 1.00 | 0.000 | 0.000 | 0.000 | 0.000 | 0.000 |
| 1.20 | 0.000 | 0.000 | 0.000 | 0.000 | 0.000 |
| 1.40 | 0.000 | 0.000 | 0.000 | 0.000 | 0.000 |
| 1.60 | 0.000 | 0.000 | 0.000 | 0.000 | 0.000 |
| 1.80 | 0.000 | 0.000 | 0.000 | 0.000 | 0.000 |
| 2.00 | 0.000 | 0.000 | 0.000 | 0.000 | 0.000 |
| 2.20 | 0.013 | 0.015 | 0.011 | 0.010 | 0.008 |
| 2.40 | 0.011 | 0.013 | 0.013 | 0.016 | 0.013 |
| 2.60 | 0.067 | 0.077 | 0.070 | 0.047 | 0.038 |
| 2.80 | 0.051 | 0.060 | 0.051 | 0.086 | 0.074 |
| 3.00 | 0.041 | 0.048 | 0.062 | 0.034 | 0.028 |
| 3.20 | 0.040 | 0.046 | 0.058 | 0.053 | 0.045 |
| 3.40 | 0.091 | 0.104 | 0.100 | 0.113 | 0.096 |
| 3.60 | 0.086 | 0.100 | 0.121 | 0.101 | 0.084 |
| 3.80 | 0.125 | 0.153 | 0.170 | 0.149 | 0.122 |
| 4.00 | 0.107 | 0.148 | 0.166 | 0.145 | 0.103 |
| 4.20 | 0.106 | 0.148 | 0.189 | 0.126 | 0.086 |
| 4.40 | 0.106 | 0.116 | 0.197 | 0.124 | 0.096 |
| 4.60 | 0.161 | 0.177 | 0.218 | 0.184 | 0.166 |
| 4.80 | 0.181 | 0.253 | 0.275 | 0.212 | 0.148 |

Over the lowest such faces of the orderings F1-14 and F1-3, which stand for 90% of the weight at 300 K, the ionisation energy averages 3.28 eV with a spread of 0.04, and the affinity 0.17 eV with a spread of 0.01, with the same correction from HSE06 for each. The weighted means are (0.640 × 3.305 + 0.264 × 3.219)/0.904 = 3.280 and (0.640 × 0.168 + 0.264 × 0.180)/0.904 = 0.172 eV.

### Wall times

VASP, r²SCAN+rVV10: the crystal of 60 atoms on a 3×3×2 mesh took 39 minutes on a machine with 16 CPU cores. VASP, HSE06 and r²SCAN+rVV10 together: the crystal of 60 atoms on a 2×2×1 mesh took 77 minutes on a machine with 60 CPU cores. VASP, HSE06 and r²SCAN+rVV10 together: the thin slab of 60 atoms on a 1×1×1 mesh took 38 minutes on half of a machine with 60 CPU cores.

### Result

On (001), the lowest of the faces that give band edges in DFT, the ionisation energy is 3.30 ± 0.44 eV and the electron affinity 0.17 ± 0.44 eV in the HSE06-shifted levels, with a gap of 3.14 eV. These are the means of its two unlike sides. The error in eV is 0.008 for the inner cores' scatter, 0.015 for the field inside, 0.215 for the last step of the relaxation, 0.021 for the mesh and 0.386 for the hybrid's shift, which combine as √(0.008² + 0.015² + 0.215² + 0.021² + 0.386²) = 0.443, and leaves out the functional's own. In r²SCAN+rVV10 they are 2.91 and 0.50 eV, which shows how much the functional matters.

By the Schottky–Mott rule, which ignores the interface's own states, the barrier for electrons from Al is 3.97 eV, and that for holes from Pt is none. Water's redox levels weren't simulated, so nothing is claimed about splitting it.

### Limits

The faces are clean and in vacuum. Water, adsorbates or another termination add dipoles, which would move these levels. Spin–orbit coupling is left out, and would move an edge that lies on a heavy element. The (001) slab's highest filled level is 26% Au d, so spin–orbit coupling could move that edge, and the gap and barriers that rest on it.
